# Simulated properties of In2Ni3Si3, polymorph S9

The nominal charges in In2Ni3Si3 are In +3, Ni +2 and Si -4. A structure search gave the polymorphs and their orderings their names. “The learned potential” is the interatomic potential of that search. PET-MAD and PET-OMat are open learned potentials, and are named wherever they're used. Our DFT code, like VASP, is a plane-wave DFT code. These logs supplement a report on the compound, whose other calculations supply the inputs that aren't derived here.

S9, an ordered state, as relaxed in r²SCAN+rVV10 with no U, in fractional coordinates:
P1; a 3.762, b 4.719, c 13.744, α 95.0, β 97.8, γ 90.0
In 0.238 0.936 0.926
In 0.818 0.255 0.082
In 0.348 0.767 0.140
In 0.709 0.464 0.868
Si 0.002 0.804 0.453
Si 0.055 0.333 0.560
Si 0.604 0.820 0.657
Si 0.452 0.242 0.351
Si 0.914 0.515 0.274
Si 0.146 0.127 0.742
Ni 0.448 0.742 0.341
Ni 0.611 0.316 0.672
Ni 0.528 0.053 0.506
Ni 0.527 0.551 0.504
Ni 0.139 0.641 0.729
Ni 0.912 0.031 0.269
In has 1 or 3 Si at 2.74–3.48 Å; Ni has 4 to 6 Si at 2.28–2.60 Å; Si–Si contacts of 2.56 Å; Ni–Ni contacts of 2.35 Å.
By those neighbours, the In polyhedra share corners with one another and form chains; the Ni polyhedra share corners, edges and faces with one another and form sheets. All the bonds between cations and anions together form sheets.

A calculation below may use another cell or other axes, or relax the structure again.

## Magnetism of In2Ni3Si3, polymorph S9

These runs look for the magnetic ground state. They fix a Hubbard U, try several fillings of the open shells, and go on to compare spin orders where there are any to compare.

Starting structure, polymorph S9, as r²SCAN+rVV10 relaxed it
atoms  volume (Å³ an atom)
16     15.050

Our DFT code, linear response in r²SCAN+U, polymorph S9, in a first state, with U in = Ni 4.0 eV, cell repeated 2×2×1
Crystal: 64 atoms, lattice volume = 963.172 Å³
Ni (atom 6 and its equivalents): n₀ = 9.0147, χ₀ = -0.3197 eV⁻¹, χ = -0.0728 eV⁻¹, U = 10.600 eV
Ni (atom 7 and its equivalents): n₀ = 9.0133, χ₀ = -0.3158 eV⁻¹, χ = -0.0726 eV⁻¹, U = 10.613 eV
Ni (atom 8 and its equivalents): n₀ = 9.0086, χ₀ = -0.3567 eV⁻¹, χ = -0.0760 eV⁻¹, U = 10.340 eV
Ni (atom 9 and its equivalents): n₀ = 9.0108, χ₀ = -0.3660 eV⁻¹, χ = -0.0766 eV⁻¹, U = 10.304 eV
Ni (atom 10 and its equivalents): n₀ = 9.0562, χ₀ = -0.3238 eV⁻¹, χ = -0.0748 eV⁻¹, U = 10.266 eV
Ni (atom 11 and its equivalents): n₀ = 9.0467, χ₀ = -0.3344 eV⁻¹, χ = -0.0760 eV⁻¹, U = 10.167 eV

Our DFT code, linear response in r²SCAN+U, polymorph S9, in the lowest state of the search below, with U in = Ni 10.38 eV, cell repeated 2×2×1
Crystal: 64 atoms, lattice volume = 963.172 Å³
The response gave no U.



Occupation-matrix control in r²SCAN+U, polymorph S9, Ni with 9 electrons: 5 of 5 starts converged (the shell has 5 high-spin fillings), and the lowest 5 are listed
start                                  above lowest (eV an ion)  gap (eV)  moments (μB)
↑ z2 xz yz x2-y2 xy, ↓ z2 xz x2-y2 xy  0.0000                    0.00      Ni |m| 0.79 to 0.94
↑ z2 xz yz x2-y2 xy, ↓ xz yz x2-y2 xy  0.0000                    0.00      Ni |m| 0.79 to 0.94
↑ z2 xz yz x2-y2 xy, ↓ z2 xz yz xy     0.0000                    0.00      Ni |m| 0.79 to 0.94
↑ z2 xz yz x2-y2 xy, ↓ z2 yz x2-y2 xy  0.0032                    0.00      Si |m| 0.02 to 0.10 Ni |m| 0.78 to 0.95
↑ z2 xz yz x2-y2 xy, ↓ z2 xz yz x2-y2  0.0114                    0.00      Si |m| 0.01 to 0.14 Ni |m| 0.78 to 0.93

Our DFT code, U-ramping in r²SCAN+U, polymorph S9 (some columns)
ramp step   1: up U = 0.0000 eV  F+E_penalty+E_count = -61358.27829072 eV  (n_scf = 29, accepted)
ramp step   2: up U = 0.2500 eV  F+E_penalty+E_count = -61357.56304747 eV  (n_scf = 14, accepted)
ramp step   3: up U = 0.5000 eV  F+E_penalty+E_count = -61356.85208683 eV  (n_scf = 14, accepted)
ramp step   4: up U = 1.0000 eV  F+E_penalty+E_count = -61355.44298451 eV  (n_scf = 14, accepted)
ramp step   5: up U = 1.5000 eV  F+E_penalty+E_count = -61354.05092286 eV  (n_scf = 15, accepted)
ramp step   6: up U = 2.2500 eV  F+E_penalty+E_count = -61351.99463630 eV  (n_scf = 15, accepted)
ramp step   7: up U = 3.0000 eV  F+E_penalty+E_count = -61349.97629998 eV  (n_scf = 15, accepted)
ramp step   8: up U = 3.7500 eV  F+E_penalty+E_count = -61347.99564979 eV  (n_scf = 15, accepted)
ramp step   9: up U = 4.5000 eV  F+E_penalty+E_count = -61346.05240155 eV  (n_scf = 14, accepted)
ramp step  10: up U = 5.2500 eV  F+E_penalty+E_count = -61344.14625303 eV  (n_scf = 14, accepted)
ramp step  11: up U = 6.0000 eV  F+E_penalty+E_count = -61342.27688599 eV  (n_scf = 14, accepted)
ramp step  12: up U = 6.7500 eV  F+E_penalty+E_count = -61340.44396789 eV  (n_scf = 13, accepted)
ramp step  13: up U = 7.5000 eV  F+E_penalty+E_count = -61338.64715344 eV  (n_scf = 14, accepted)
ramp step  14: up U = 8.2500 eV  F+E_penalty+E_count = -61336.88608555 eV  (n_scf = 13, accepted)
(the later steps, up to the full U, are left out; the next table has where the ramp ended)

The routes to the ground state at that U, polymorph S9. Each is named for its start, which the run is free to leave. The fillings tried have the nominal charge's count of electrons, or one within an electron of it. Where none of them beat the state that the search began with, an element's lowest filling is that state's
route                          E (eV)        gap (eV)  moments (μB)
lowest of all                  -61332.26979  0.0       Ni +0.89,+0.84,+0.79,+0.81,+0.92,+0.94
each element's lowest filling  -61332.26979  0.0       Ni +0.89,+0.84,+0.79,+0.81,+0.92,+0.94
Our code's search              -61332.07617  0.0       Ni -0.00,-0.00,-0.00,+0.00,-0.00,+0.00
U-ramping                      -61332.07617  0.0       Ni +0.00,-0.00,-0.00,-0.00,-0.00,+0.00

Unlike fillings after relaxation of the cell and atoms in r²SCAN+U+D4, polymorph S9. The spin orders are calculated on filling 1
state                      atoms  volume (Å³ an atom)  space group  E (eV)        gap (eV)  moments (μB)
filling 1                  16     17.918               P1           -61338.52594  0.0       Ni +0.97,+0.98,+0.96,+0.95,+0.98,+0.97
filling 2 (stopped short)  16     17.902               P1           -61338.4993   0.0       Ni +0.96,+0.97,+0.95,+0.95,+0.98,+0.98

The primitive cell to which the supercells and wavevectors below refer, and its spins, polymorph S9
a =   4.0415   0.0307   0.3186  (Å; length 4.054)
b =   0.0279   4.8152  -0.0401  (Å; length 4.815)
c =  -0.8307  -1.2592  14.6775  (Å; length 14.755)
element  fractional position   moment (μB)
Ni       0.4546 0.7806 0.3457  +0.97
Ni       0.5414 0.3751 0.6614  +0.97
Ni       0.4979 0.0751 0.5087  +0.96
Ni       0.4979 0.5719 0.4993  +0.95
Ni       0.0407 0.6305 0.7389  +0.98
Ni       0.9456 0.9876 0.2679  +0.97

Collinear spin orders in r²SCAN+U, polymorph S9: the lowest 14 of 46, each against parallel spins in its own supercell (rows of the matrix on the primitive cell)
supercell    spins         above parallel (meV a primitive cell)  gap (eV)
101/010/002  uudduudduudd  -18.401                                0.00
200/010/001  uudduudduudd  -1.560                                 0.00
100/010/001  uddddu        -0.564                                 0.00
101/010/002  uudddddduuuu  0.292                                  0.00
101/010/002  uuuudddddduu  0.914                                  0.00
100/010/001  uuuudu        8.773                                  0.00
101/010/002  udddduduuuud  10.159                                 0.00
101/010/002  uduuuddudddu  11.249                                 0.00
100/010/002  uuuuuudddddd  11.617                                 0.00
101/010/002  uuuuuudddddd  12.836                                 0.00
110/020/001  uuuuuddddddu  18.214                                 0.00
200/010/001  uuuuuudddddd  19.397                                 0.00
110/020/001  udddduduuuud  20.808                                 0.00
100/010/001  uudduu        21.155                                 0.00

The order that is called the lowest from here on, polymorph S9
uudduudduudd in 101/010/002

The lowest order after its own relaxation in r²SCAN+U+D4, polymorph S9. A supercell has its own k-mesh, so this energy doesn't compare with the primitive cell's
state         atoms  volume (Å³ an atom)  space group  E (eV)         gap (eV)  moments (μB)
lowest order  32     18.007               P1           -122676.88086  0.0       Ni |m| 0.97 to 0.98



Our DFT code, the lowest of the runs with spin–orbit coupling, polymorph S9. Fully relativistic potentials give this energy a zero of its own.
r²SCAN+U gives a shell that isn't half full too little orbital moment, in an f shell by several times, so its orbital and total moments here are unreliable
Magnetization: |M| = 0.0000 μB,  M = (-0.0000, -0.0000, +0.0000) μB
E sigma→0 (E₀):  -122564.678683 eV
--- Hubbard shell moments (per corrected site; Tr N in electrons; μ in μ_B) ---
  shell 0 (Ni): Tr N=8.7306  μ_S=(+0.7202, +0.7202, +0.0002)  μ_L=(+0.0563, +0.0685, +0.0168)  μ=(+0.7764, +0.7887, +0.0170)
  shell 1 (Ni): Tr N=8.7362  μ_S=(+0.7214, +0.7215, -0.0002)  μ_L=(+0.0641, +0.0757, -0.0114)  μ=(+0.7855, +0.7972, -0.0115)
  shell 2 (Ni): Tr N=9.2093  μ_S=(-0.0026, -0.0028, -0.0003)  μ_L=(-0.0014, -0.0015, +0.0012)  μ=(-0.0040, -0.0043, +0.0009)
  shell 3 (Ni): Tr N=9.2092  μ_S=(-0.0026, -0.0026, -0.0001)  μ_L=(-0.0007, -0.0018, -0.0006)  μ=(-0.0034, -0.0043, -0.0007)
  shell 4 (Ni): Tr N=9.2817  μ_S=(-0.0016, -0.0016, -0.0001)  μ_L=(-0.0004, -0.0003, -0.0003)  μ=(-0.0021, -0.0020, -0.0005)
  (the other shells' lines are left out)

On the structure relaxed in HSE06+D4, polymorph S9 (32 atoms, P1, 14.848 Å³ an atom). The gaps are between the points of a coarse k-mesh, and so are upper limits
method and order        E (eV)         gap (eV)  net moment (μB)  moments (μB)
HSE06+D4, lowest order  -122524.85889  0.0       0.0              Ni |m| 0.00 to 0.00
runs in which some moments turned over or changed size, to under a third, and which so ended in another state than they started in: that relaxation

Our DFT code, HSE06+D4, polymorph S9: the lowest order once more, with slower mixing, since none of the final hybrid runs ended in it. It is on the structure that r²SCAN+U+D4 relaxed, at 500 eV and on a 3×2×1 k-mesh
Crystal: 32 atoms, lattice volume = 576.221 Å³
Magnetization: 0.0000 μB (184.0000 up, 184.0000 down)
Absolute magnetization: 8.2504 μB (∫|ρ↑−ρ↓|, with the PAW one-centre terms)
E sigma→0 (E₀):  -122514.527484 eV
gap on that mesh (eV): 0.000
element  moment in r²SCAN+U (μB)  in HSE06 (μB)
Ni       +0.98                    -0.25
Ni       +0.98                    -0.40
Ni       -0.97                    -0.48
Ni       -0.97                    -0.30
Ni       +0.98                    +0.96
Ni       +0.98                    +0.92
Ni       -0.98                    +0.25
Ni       -0.98                    +0.40
Ni       +0.97                    +0.48
Ni       +0.97                    +0.30
Ni       -0.98                    -0.96
Ni       -0.98                    -0.92
runs in which some moments turned over or changed size, to under a third, and which so ended in another state than they started in: this one

### Limits

An order is the lowest only among the collinear ones that were tried, and on the one state of the open shells that they started from. Any temperature is for classical spins with fitted couplings. For an open f shell that isn't half filled, those leave out the shell's large anisotropy, and the temperature is no prediction.

## Charges and bonding of In2Ni3Si3 in polymorph S9

It is one ordered structure, in space group Cm.

Bader's analysis divides space at the surfaces across which the electron density has no gradient, so that each nucleus has a basin. The basins were found in the density of all electrons, rebuilt from the projector-augmented waves, with the weights of Yu and Trinkle in critic2. The smooth valence density was then added up in them, since a grid can't resolve the cusps at the nuclei.

The cell has 16 atoms, and these vectors in Å, which fix the axes x, y and z and all fractional coordinates: a₁ = (3.7618, 0.0032, -0.0046); a₂ = (-0.0047, 4.7194, -0.0163); a₃ = (-1.8518, -1.1593, 13.5695). The density is that of r²SCAN+rVV10 in VASP at 600 eV, on a 9×7×3 mesh of k-points, and is tabulated on a grid of 64×80×240 points.

```
       N       E                     dE             d eps       ncg     rms          rms(c)
DAV:   1    -0.223101118061E+03   -0.22310E+03   -0.14527E+01 40540   0.106E+02    0.107E+01
DAV:   2    -0.230525161787E+03   -0.74240E+01   -0.52524E+01 33228   0.345E+02    0.342E+01
DAV:   3    -0.220389319843E+03    0.10136E+02   -0.43035E+01 31972   0.251E+02    0.101E+01
DAV:   4    -0.220121065490E+03    0.26825E+00   -0.49739E+00 36956   0.979E+01    0.485E+00
DAV:   5    -0.220021717411E+03    0.99348E-01   -0.11463E+00 37596   0.408E+01    0.306E+00
DAV:   6    -0.220003393265E+03    0.18324E-01   -0.32270E-01 34548   0.234E+01    0.232E+00
DAV:   7    -0.220031303351E+03   -0.27910E-01   -0.42796E-01 39508   0.297E+01    0.199E+00
DAV:   8    -0.220026852927E+03    0.44504E-02   -0.24155E-01 37684   0.268E+01    0.195E+00
DAV:   9    -0.219990970314E+03    0.35883E-01   -0.97073E-02 33828   0.193E+01    0.465E-01
DAV:  10    -0.219992938247E+03   -0.19679E-02   -0.23436E-02 38732   0.308E+00    0.320E-01
DAV:  11    -0.219993091736E+03   -0.15349E-03   -0.33673E-03 35660   0.222E+00    0.309E-01
DAV:  12    -0.219993416970E+03   -0.32523E-03   -0.25345E-03 30500   0.216E+00    0.319E-01
DAV:  13    -0.219992894198E+03    0.52277E-03   -0.17496E-03 39156   0.188E+00    0.221E-01
DAV:  14    -0.219992683779E+03    0.21042E-03   -0.80353E-04 39484   0.103E+00    0.147E-01
DAV:  15    -0.219992550886E+03    0.13289E-03   -0.53127E-04 35524   0.767E-01    0.593E-02
DAV:  16    -0.219992544995E+03    0.58914E-05   -0.23554E-04 33644   0.429E-01    0.166E-02
DAV:  17    -0.219992544958E+03    0.37318E-07   -0.27079E-05 22196   0.203E-01
   1 F= -.21999254E+03 E0= -.21998147E+03  d E =-.221542E-01
```

This is critic2's table, with the atoms in order of atomic number. Volumes are in bohr³, each of 0.14818 Å³. The last column has the valence electrons in each basin, and the columns cp, ncp and mult, which label the sites, aren't used. Nor are Pop and Lap, the sums of the whole density and its Laplacian, which the cusps spoil.

```
* Integrated atomic properties
# Integrable properties 1 to 4
# Id   cp   ncp   Name  Z   mult     Volume            Pop             Lap          electrons
  1    1    1      Si   14  --   8.21637840E+01  1.34196295E+01  3.34401688E-02  3.50373199E+00
  2    2    2      Si   14  --   8.14028822E+01  1.32664355E+01  3.67398613E-01  3.50666083E+00
  3    3    3      Si   14  --   8.20619176E+01  1.32270335E+01 -2.65803762E-02  3.44554546E+00
  4    4    4      Si   14  --   8.55480050E+01  1.35538790E+01  3.32524902E-02  3.53417546E+00
  5    5    5      Si   14  --   9.39067063E+01  1.36942119E+01 -6.18438199E-02  3.84524519E+00
  6    6    6      Si   14  --   9.67975278E+01  1.39052862E+01  6.00648008E-01  3.87905235E+00
  7    7    7      Ni   28  --   7.77667512E+01  2.77868122E+01 -4.47722498E-01  1.85167624E+01
  8    8    8      Ni   28  --   7.78713575E+01  2.92030056E+01 -3.13784466E-01  1.85453009E+01
  9    9    9      Ni   28  --   7.68412697E+01  2.80955812E+01  8.82504037E-02  1.84788493E+01
  10   10   10     Ni   28  --   7.71650151E+01  3.00520345E+01  3.21402208E-01  1.84911105E+01
  11   11   11     Ni   28  --   8.87189105E+01  2.93717419E+01 -9.26110521E-01  1.85115663E+01
  12   12   12     Ni   28  --   9.06814450E+01  2.72325754E+01 -2.25048453E-02  1.84541795E+01
  13   13   13     In   49  --   1.57562757E+02  4.78967804E+01  2.40700684E-01  1.28818105E+01
  14   14   14     In   49  --   1.60170618E+02  4.71933901E+01 -2.49938956E-02  1.29038122E+01
  15   15   15     In   49  --   1.48381108E+02  4.71421800E+01 -7.17990778E-02  1.27656114E+01
  16   16   16     In   49  --   1.47912118E+02  4.77225520E+01  2.10246924E-01  1.27365869E+01
------------------------------------------------------------------------------------------------
  Sum                            1.62495217E+03  4.42763129E+02 -9.42185219E-12  1.84000001E+02
```

critic2 took 5.1 s, reading the grids included, with 16 threads (AMD EPYC).

The basins hold 184.000 of the cell's 184 valence electrons, and fill 240.79 of its 240.79 Å³. An atom's charge is the valence count that the calculation gives it, less the electrons N in its basin. Its radius is that of a sphere of the basin's volume.

| Site | Atoms | Fractional position | Valence | N | Charge (e) | Volume (Å³) | Radius (Å) |
| --- | --- | --- | --- | --- | --- | --- | --- |
| In1 | 1 | 0.238 0.936 0.926 | 13 | 12.882 | +0.118 | 23.35 | 1.77 |
| In2 | 1 | 0.818 0.255 0.082 | 13 | 12.904 | +0.096 | 23.73 | 1.78 |
| In3 | 1 | 0.348 0.767 0.140 | 13 | 12.766 | +0.234 | 21.99 | 1.74 |
| In4 | 1 | 0.709 0.464 0.868 | 13 | 12.737 | +0.263 | 21.92 | 1.74 |
| Si1 | 1 | 0.002 0.804 0.453 | 4 | 3.504 | +0.496 | 12.18 | 1.43 |
| Si2 | 1 | 0.055 0.333 0.560 | 4 | 3.507 | +0.493 | 12.06 | 1.42 |
| Si3 | 1 | 0.604 0.820 0.657 | 4 | 3.446 | +0.554 | 12.16 | 1.43 |
| Si4 | 1 | 0.452 0.242 0.351 | 4 | 3.534 | +0.466 | 12.68 | 1.45 |
| Si5 | 1 | 0.914 0.515 0.274 | 4 | 3.845 | +0.155 | 13.92 | 1.49 |
| Si6 | 1 | 0.146 0.127 0.742 | 4 | 3.879 | +0.121 | 14.34 | 1.51 |
| Ni1 | 1 | 0.448 0.742 0.341 | 18 | 18.517 | -0.517 | 11.52 | 1.40 |
| Ni2 | 1 | 0.611 0.316 0.672 | 18 | 18.545 | -0.545 | 11.54 | 1.40 |
| Ni3 | 1 | 0.528 0.053 0.506 | 18 | 18.479 | -0.479 | 11.39 | 1.40 |
| Ni4 | 1 | 0.527 0.551 0.504 | 18 | 18.491 | -0.491 | 11.43 | 1.40 |
| Ni5 | 1 | 0.139 0.641 0.729 | 18 | 18.512 | -0.512 | 13.15 | 1.46 |
| Ni6 | 1 | 0.912 0.031 0.269 | 18 | 18.454 | -0.454 | 13.44 | 1.47 |

For an error bar the charges were found again in r²SCAN with lighter settings: 500 eV, a 6×5×2 mesh, a grid of 54×72×192 points and no rVV10.

```
* Integrated atomic properties
# Integrable properties 1 to 4
# Id   cp   ncp   Name  Z   mult     Volume            Pop             Lap          electrons
  1    1    1      Si   14  --   8.25404565E+01  1.46880681E+01  2.07282308E-02  3.53017720E+00
  2    2    2      Si   14  --   8.18582503E+01  1.36057176E+01 -9.11454351E-01  3.53413765E+00
  3    3    3      Si   14  --   8.31817127E+01  1.35320514E+01  5.31836838E-01  3.49356688E+00
  4    4    4      Si   14  --   8.65893715E+01  1.32132400E+01  3.43044771E-01  3.57732986E+00
  5    5    5      Si   14  --   9.47376810E+01  1.36175304E+01  1.61332693E-01  3.88076472E+00
  6    6    6      Si   14  --   9.76356468E+01  1.38009399E+01  2.26938162E-01  3.91396618E+00
  7    7    7      Ni   28  --   7.69270908E+01  2.72454981E+01 -3.48216947E-01  1.84749447E+01
  8    8    8      Ni   28  --   7.71184584E+01  3.25314595E+01  1.41473829E+00  1.85065086E+01
  9    9    9      Ni   28  --   7.62414079E+01  2.75714748E+01 -3.17880183E-01  1.84462839E+01
  10   10   10     Ni   28  --   7.64523087E+01  2.72644752E+01 -6.76701656E-02  1.84554571E+01
  11   11   11     Ni   28  --   8.83796735E+01  2.77420160E+01 -1.02627277E-01  1.84887014E+01
  12   12   12     Ni   28  --   9.05016905E+01  2.75514073E+01  9.25991271E-02  1.84379669E+01
  13   13   13     In   49  --   1.57015397E+02  4.76513071E+01 -7.14639827E-01  1.28716869E+01
  14   14   14     In   49  --   1.59846447E+02  4.71022901E+01 -4.84885328E-01  1.28991453E+01
  15   15   15     In   49  --   1.48184664E+02  4.93921783E+01  4.03739161E-01  1.27589345E+01
  16   16   16     In   49  --   1.47741916E+02  4.67410555E+01 -2.47583195E-01  1.27304298E+01
------------------------------------------------------------------------------------------------
  Sum                            1.62495217E+03  4.43250709E+02  4.80859796E-12  1.84000002E+02
```

critic2 took 2.4 s, reading the grids included, with 16 threads (Intel(R) Xeon(R) Processor @ 2.80GHz).

The error bar is the size of the change in each element's mean. It covers the settings, but neither the functional nor the choice of how to divide space.

| Element | First run (e) | Lighter settings (e) | ± |
| --- | --- | --- | --- |
| In | +0.178 | +0.185 | 0.007 |
| Si | +0.381 | +0.345 | 0.036 |
| Ni | -0.500 | -0.468 | 0.031 |

Hirshfeld's rule divides space otherwise. It shares the density at each point among the atoms in proportion to their free, neutral densities, and usually gives smaller charges. Here it was applied to the smooth valence density of the first run.

```
* Integrated atomic properties
# Integrable properties 1 to 4
# Id   cp   ncp   Name  Z   mult     Volume            Pop             Lap          electrons
  1    1    1      Si   14  --   8.61448450E+01  1.37501372E+01  1.96020854E+00  3.90069278E+00
  2    2    2      Si   14  --   8.54966483E+01  1.35961631E+01  2.00207453E+00  3.90384498E+00
  3    3    3      Si   14  --   8.87002433E+01  1.36492866E+01  1.96162420E+00  3.93266298E+00
  4    4    4      Si   14  --   9.03600824E+01  1.38838530E+01  1.84275892E+00  3.92546717E+00
  5    5    5      Si   14  --   9.41008702E+01  1.38027736E+01  1.55421716E+00  4.00052127E+00
  6    6    6      Si   14  --   9.53340775E+01  1.39916285E+01  1.56191223E+00  4.01095353E+00
  7    7    7      Ni   28  --   7.42081338E+01  2.74358018E+01 -1.85539923E+00  1.80984855E+01
  8    8    8      Ni   28  --   7.37333884E+01  2.88246726E+01 -1.87420670E+00  1.80999210E+01
  9    9    9      Ni   28  --   7.30263947E+01  2.77739018E+01 -1.88946326E+00  1.80923397E+01
  10   10   10     Ni   28  --   7.29249411E+01  2.97160635E+01 -1.96970412E+00  1.80899920E+01
  11   11   11     Ni   28  --   8.36869625E+01  2.90549234E+01 -1.68919240E+00  1.81336212E+01
  12   12   12     Ni   28  --   8.62752099E+01  2.69779093E+01 -1.53346532E+00  1.81412456E+01
  13   13   13     In   49  --   1.59821643E+02  4.79580185E+01 -5.29885080E-02  1.29459816E+01
  14   14   14     In   49  --   1.61185184E+02  4.72329050E+01 -4.49452626E-02  1.29469141E+01
  15   15   15     In   49  --   1.49799173E+02  4.72570351E+01  1.37483986E-02  1.28931754E+01
  16   16   16     In   49  --   1.50154377E+02  4.78580560E+01  1.28208158E-02  1.28841822E+01
------------------------------------------------------------------------------------------------
  Sum                            1.62495217E+03  4.42763129E+02  8.26967644E-11  1.84000001E+02
```

critic2 took 16.6 s, reading the grids included, with 16 threads (AMD EPYC).

| Element | Valence | Mean N | Hirshfeld charge (e) | Bader charge (e) |
| --- | --- | --- | --- | --- |
| In | 13 | 12.918 | +0.082 | +0.178 |
| Si | 4 | 3.946 | +0.054 | +0.381 |
| Ni | 18 | 18.109 | -0.109 | -0.500 |

The nominal charges are oxidation states that were assumed with the composition, and not calculated, so they need not be this structure's. Against them the mean Bader charges are In +0.18 for +3 (6%), Si +0.38 for -4 (the opposite sign) and Ni -0.50 for +2 (the opposite sign).

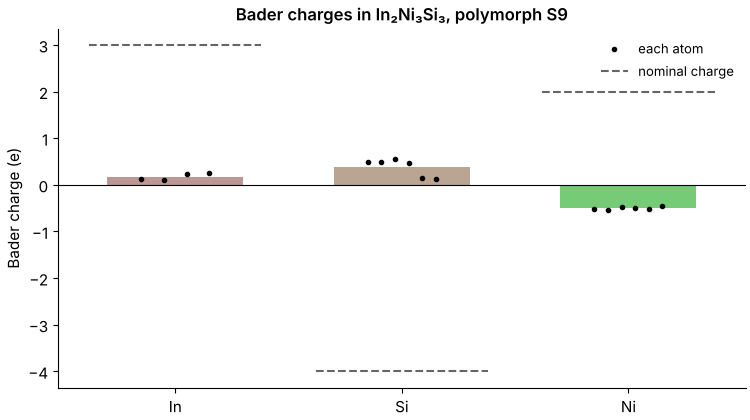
The Bader charge of each atom (dots) and each element's mean (bars), with the assumed nominal charges (dashed).

Neighbours are pairs with no third atom in the sphere that they span, and within 1.2 times either atom's nearest distance, with each distance scaled by the two covalent radii. A contact with under a fifth of the density of the densest one between the same elements is left out, as is one whose line dips twice. Along each pair's straight line the density of all electrons was interpolated, and its least value found. That lies close to the bond critical point of an unbent bond. It is low where closed shells touch, and higher where electrons are shared. Its place divides the distance into two radii.

| Pair | Distance (Å) | In the cell | Least density (e/Å³) | First radius (Å) | Second radius (Å) |
| --- | --- | --- | --- | --- | --- |
| Si5–Ni6 | 2.281 | 1 | 0.508 | 1.09 | 1.19 |
| Si6–Ni5 | 2.287 | 1 | 0.505 | 1.07 | 1.21 |
| Si1–Ni3 | 2.297 | 1 | 0.488 | 1.08 | 1.22 |
| Si1–Ni3 | 2.298 | 1 | 0.487 | 1.08 | 1.22 |
| Si2–Ni4 | 2.305 | 1 | 0.480 | 1.08 | 1.22 |
| Si2–Ni4 | 2.309 | 1 | 0.477 | 1.09 | 1.22 |
| Si5–Ni1 | 2.312 | 2 | 0.480 | 1.09 | 1.23 |
| Si3–Ni5 | 2.313 | 1 | 0.491 | 1.09 | 1.23 |
| Si3–Ni5 | 2.314 | 1 | 0.491 | 1.09 | 1.23 |
| Si6–Ni2 | 2.324 | 2 | 0.474 | 1.09 | 1.23 |
| Si3–Ni2 | 2.334 | 1 | 0.467 | 1.10 | 1.24 |
| Si3–Ni4 | 2.335 | 1 | 0.457 | 1.10 | 1.24 |
| Si4–Ni1 | 2.352 | 1 | 0.429 | 1.13 | 1.22 |
| Si4–Ni3 | 2.358 | 1 | 0.448 | 1.13 | 1.23 |
| Si4–Ni6 | 2.360 | 1 | 0.458 | 1.13 | 1.23 |
| Si4–Ni6 | 2.362 | 1 | 0.457 | 1.13 | 1.23 |
| Si1–Ni4 | 2.365 | 1 | 0.442 | 1.16 | 1.21 |
| Si1–Ni4 | 2.369 | 1 | 0.439 | 1.16 | 1.21 |
| Si4–Ni1 | 2.375 | 1 | 0.440 | 1.14 | 1.24 |
| Si2–Ni3 | 2.381 | 2 | 0.434 | 1.17 | 1.21 |
| Si3–Ni2 | 2.403 | 1 | 0.398 | 1.18 | 1.23 |
| Si2–Ni2 | 2.417 | 1 | 0.402 | 1.16 | 1.26 |
| Si3–Ni3 | 2.417 | 1 | 0.417 | 1.18 | 1.23 |
| Si1–Ni1 | 2.419 | 1 | 0.403 | 1.19 | 1.23 |
| Si2–Ni2 | 2.422 | 1 | 0.399 | 1.19 | 1.24 |
| Si1–Ni1 | 2.425 | 1 | 0.399 | 1.19 | 1.24 |
| Si4–Ni4 | 2.438 | 1 | 0.403 | 1.22 | 1.22 |
| Si5–Ni6 | 2.441 | 1 | 0.381 | 1.22 | 1.22 |
| Si6–Ni5 | 2.446 | 1 | 0.379 | 1.22 | 1.22 |
| Si2–Ni5 | 2.601 | 1 | 0.301 | 1.27 | 1.33 |
| Si4–Si5 | 2.559 | 1 | 0.387 | 1.25 | 1.31 |
| Si4–Si5 | 2.560 | 1 | 0.387 | 1.25 | 1.31 |
| Si3–Si6 | 2.587 | 1 | 0.376 | 1.29 | 1.29 |
| Si3–Si6 | 2.588 | 1 | 0.376 | 1.29 | 1.29 |
| Ni3–Ni4 | 2.353 | 1 | 0.414 | 1.18 | 1.18 |
| Ni3–Ni4 | 2.366 | 1 | 0.409 | 1.18 | 1.18 |
| Ni1–Ni4 | 2.471 | 1 | 0.341 | 1.24 | 1.24 |
| Ni2–Ni3 | 2.481 | 1 | 0.339 | 1.24 | 1.24 |
| Ni2–Ni5 | 2.505 | 1 | 0.332 | 1.25 | 1.25 |
| Ni2–Ni5 | 2.507 | 1 | 0.331 | 1.25 | 1.25 |
| Ni1–Ni6 | 2.567 | 1 | 0.306 | 1.28 | 1.28 |
| Ni1–Ni6 | 2.569 | 1 | 0.305 | 1.28 | 1.28 |
| Ni1–Ni3 | 2.569 | 1 | 0.312 | 1.26 | 1.31 |
| Ni2–Ni4 | 2.620 | 1 | 0.293 | 1.28 | 1.34 |
| In1–Si6 | 2.743 | 1 | 0.312 | 1.40 | 1.34 |
| In2–Si5 | 2.790 | 1 | 0.281 | 1.42 | 1.37 |
| In4–Si6 | 2.917 | 1 | 0.234 | 1.46 | 1.46 |
| In4–Si6 | 2.919 | 1 | 0.234 | 1.46 | 1.46 |
| In3–Si5 | 2.938 | 1 | 0.226 | 1.47 | 1.47 |
| In3–Si5 | 2.939 | 1 | 0.226 | 1.47 | 1.47 |
| In4–Ni2 | 2.700 | 1 | 0.274 | 1.38 | 1.32 |
| In3–Ni1 | 2.746 | 1 | 0.252 | 1.40 | 1.35 |
| In3–Ni6 | 2.790 | 1 | 0.234 | 1.42 | 1.37 |
| In3–Ni6 | 2.791 | 1 | 0.234 | 1.42 | 1.37 |
| In4–Ni5 | 2.846 | 1 | 0.213 | 1.45 | 1.39 |
| In4–Ni5 | 2.847 | 1 | 0.213 | 1.45 | 1.40 |
| In2–Ni6 | 2.851 | 1 | 0.227 | 1.45 | 1.40 |
| In1–Ni5 | 2.922 | 1 | 0.204 | 1.52 | 1.40 |
| In1–In4 | 2.970 | 1 | 0.230 | 1.49 | 1.49 |
| In1–In4 | 2.972 | 1 | 0.229 | 1.49 | 1.49 |
| In1–In3 | 3.087 | 1 | 0.196 | 1.54 | 1.54 |
| In2–In3 | 3.108 | 2 | 0.192 | 1.55 | 1.55 |
| In1–In2 | 3.109 | 1 | 0.183 | 1.55 | 1.55 |
| In1–In2 | 3.121 | 1 | 0.180 | 1.56 | 1.56 |
| In2–In3 | 3.133 | 1 | 0.177 | 1.57 | 1.57 |
| In2–In3 | 3.135 | 1 | 0.176 | 1.57 | 1.57 |
| In2–In4 | 3.155 | 1 | 0.178 | 1.58 | 1.58 |
| In1–In4 | 3.275 | 1 | 0.147 | 1.64 | 1.64 |
| In1–In4 | 3.278 | 1 | 0.146 | 1.64 | 1.64 |

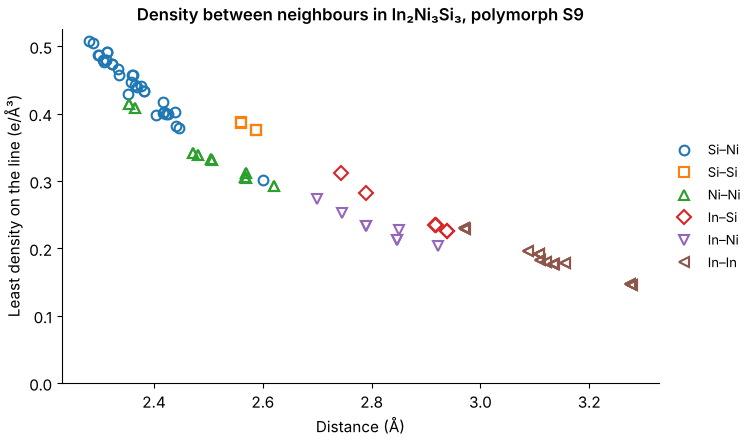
The least electron density on the straight line between each pair of neighbours, against their distance.

This is the density in e/Å³ along the densest contact of each pair of elements, against the share of the way from the first atom to the second.

| Share | Si–Ni, 2.28 Å | Si–Si, 2.56 Å | Ni–Ni, 2.35 Å | In–Si, 2.74 Å | In–Ni, 2.70 Å | In–In, 2.97 Å |
| --- | --- | --- | --- | --- | --- | --- |
| 0.15 | 11.9 | 7.27 | 24.5 | 19.6 | 20.1 | 16.6 |
| 0.20 | 3.18 | 1.74 | 10.1 | 8.95 | 9.5 | 6.56 |
| 0.25 | 1.09 | 0.669 | 3.91 | 3.43 | 3.7 | 2.33 |
| 0.30 | 0.643 | 0.48 | 1.67 | 1.39 | 1.49 | 0.937 |
| 0.35 | 0.554 | 0.435 | 0.862 | 0.679 | 0.697 | 0.474 |
| 0.40 | 0.527 | 0.408 | 0.558 | 0.426 | 0.409 | 0.307 |
| 0.45 | 0.511 | 0.392 | 0.444 | 0.336 | 0.303 | 0.245 |
| 0.50 | 0.511 | 0.388 | 0.414 | 0.312 | 0.274 | 0.23 |
| 0.55 | 0.55 | 0.396 | 0.444 | 0.322 | 0.287 | 0.249 |
| 0.60 | 0.68 | 0.415 | 0.558 | 0.351 | 0.345 | 0.315 |
| 0.65 | 1.03 | 0.445 | 0.863 | 0.393 | 0.5 | 0.484 |
| 0.70 | 1.96 | 0.491 | 1.67 | 0.445 | 0.908 | 0.945 |
| 0.75 | 4.5 | 0.678 | 3.92 | 0.563 | 2.09 | 2.33 |
| 0.80 | 11.3 | 1.74 | 10.1 | 1.23 | 5.83 | 6.55 |
| 0.85 | 26.1 | 7.26 | 24.6 | 5.25 | 17 | 16.6 |

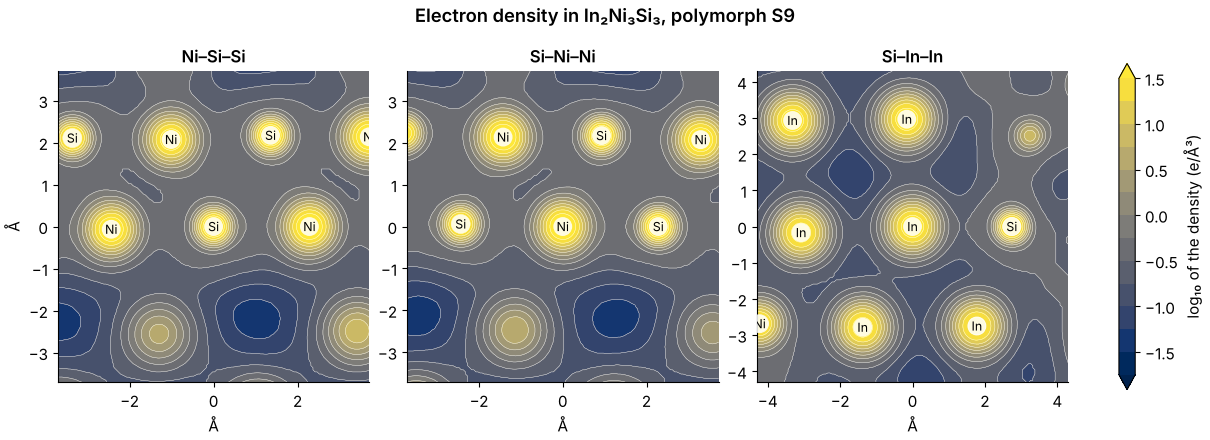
The density of all electrons in planes through Ni–Si–Si, Si–Ni–Ni and Si–In–In, with contours a quarter of a decade apart. Atoms within 0.35 Å of a plane are labelled.

The electron localisation function, ELF, is near 1 where electrons pair, 0.5 in a uniform gas, and near 0 between closed shells. It was found from the smooth valence orbitals on a grid of 24×28×84 points, so it is only qualitative near a nucleus, and means nothing inside the cores. These are its values along the same lines.

| Share | Si–Ni | Si–Si | Ni–Ni | In–Si | In–Ni | In–In |
| --- | --- | --- | --- | --- | --- | --- |
| 0.25 | 0.59 | 0.54 | 0.36 | 0.18 | 0.16 | 0.22 |
| 0.30 | 0.71 | 0.65 | 0.25 | 0.25 | 0.24 | 0.27 |
| 0.35 | 0.75 | 0.71 | 0.18 | 0.25 | 0.23 | 0.24 |
| 0.40 | 0.74 | 0.72 | 0.18 | 0.25 | 0.19 | 0.26 |
| 0.45 | 0.66 | 0.71 | 0.23 | 0.35 | 0.21 | 0.35 |
| 0.50 | 0.51 | 0.71 | 0.26 | 0.53 | 0.26 | 0.41 |
| 0.55 | 0.33 | 0.71 | 0.23 | 0.67 | 0.26 | 0.38 |
| 0.60 | 0.22 | 0.72 | 0.18 | 0.76 | 0.21 | 0.29 |
| 0.65 | 0.20 | 0.70 | 0.18 | 0.79 | 0.18 | 0.26 |
| 0.70 | 0.26 | 0.65 | 0.25 | 0.77 | 0.21 | 0.28 |
| 0.75 | 0.37 | 0.54 | 0.36 | 0.69 | 0.29 | 0.23 |

| Pair | Mean ELF where the density is least |
| --- | --- |
| Si–Ni | 0.55 |
| Si–Si | 0.70 |
| Ni–Ni | 0.25 |
| In–Si | 0.44 |
| In–Ni | 0.26 |
| In–In | 0.37 |

Only the outer shell of Si counts in this ELF, which raises it beside that element even where a bond is ionic. A high value there doesn't show covalent bonding.

Its maxima above 0.6 that lie over 0.45 Å from every nucleus mark bonding pairs, lone pairs, or the closed outer shell of an anion or a cation. One this close to a heavy atom can lie inside its core. In a void with almost no density the function is unreliable. Those over 0.5 Å beyond the nearest atom's covalent radius aren't listed. This is the highest beside each site.

| Nearest site | ELF | Fractional position | Distance (Å) | Next nearest | Its distance (Å) |
| --- | --- | --- | --- | --- | --- |
| Si6 | 0.80 | 0.167 0.107 0.810 | 0.94 | In1 | 1.85 |
| Si4 | 0.79 | 0.500 0.250 0.417 | 0.89 | Ni3 | 1.59 |
| Si3 | 0.79 | 0.583 0.821 0.595 | 0.84 | Ni4 | 1.70 |
| Si5 | 0.76 | 0.917 0.357 0.238 | 0.86 | Ni6 | 1.63 |
| Si1 | 0.74 | 0.167 0.929 0.476 | 0.86 | Ni3 | 1.47 |
| Si2 | 0.74 | 0.208 0.429 0.536 | 0.86 | Ni4 | 1.46 |

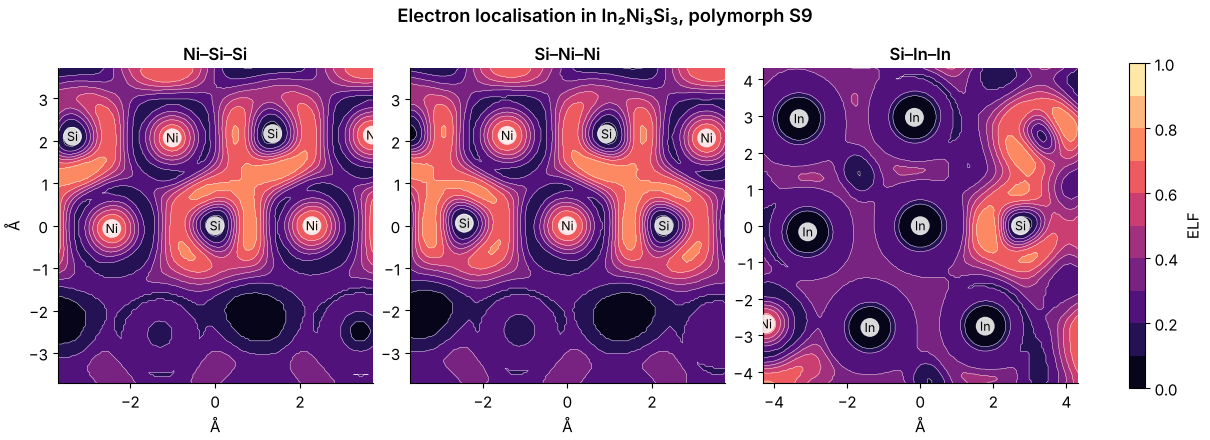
The electron localisation function of the valence electrons in planes through Ni–Si–Si, Si–Ni–Ni and Si–In–In. Atoms within 0.35 Å of a plane are labelled, and values inside their cores mean nothing. Any specks or ragged edges where the density is low are numerical noise.

VASP averages an electron's electrostatic energy in the smooth density over a small sphere round each nucleus. Between atoms of one element, a lower energy tends to bind the core electrons more tightly. It isn't a core level, which also feels exchange and correlation, and the true shape of the atom's own shells inside its sphere. So calculated core levels can split by more or less. These are VASP's values in eV, with the atoms in order of atomic number.

```
 average (electrostatic) potential at core
       1 -84.6961       2 -84.6828       3 -84.4922       4 -84.5574       5 -84.6359
       6 -84.5599       7 -85.7031       8 -85.6966       9 -85.5712      10 -85.5572
      11 -85.2987      12 -85.3157      13 -76.0927      14 -76.0430      15 -75.9784
      16 -76.0561
```

| Site | Energy at the core (eV) | Below the element's mean (eV) | Madelung potential of the Bader charges (V) | Of the nominal charges (V) |
| --- | --- | --- | --- | --- |
| In1 | -76.093 | +0.05 | +2.50 | +57.31 |
| In2 | -76.043 | 0.00 | +2.59 | +58.03 |
| In3 | -75.978 | -0.06 | +0.07 | +37.92 |
| In4 | -76.056 | +0.01 | -0.13 | +36.33 |
| Si1 | -84.696 | +0.09 | -8.04 | -46.20 |
| Si2 | -84.683 | +0.08 | -8.18 | -45.13 |
| Si3 | -84.492 | -0.11 | -7.89 | -19.40 |
| Si4 | -84.557 | -0.05 | -6.95 | -19.19 |
| Si5 | -84.636 | +0.03 | -2.54 | +17.43 |
| Si6 | -84.560 | -0.04 | -2.26 | +20.87 |
| Ni1 | -85.703 | +0.18 | +2.43 | -72.18 |
| Ni2 | -85.697 | +0.17 | +2.56 | -70.40 |
| Ni3 | -85.571 | +0.05 | +1.50 | -109.18 |
| Ni4 | -85.557 | +0.03 | +1.63 | -109.32 |
| Ni5 | -85.299 | -0.23 | +3.47 | -40.21 |
| Ni6 | -85.316 | -0.21 | +3.22 | -32.63 |

The Madelung potentials are Ewald sums over point charges at the other nuclei. A higher one binds electrons more tightly, but it leaves out the atom's own charge and the shapes of its neighbours, so it need not follow small shifts. Their energy, E = ½ Σ qV, is -0.72 eV per atom with the Bader charges and 2.11 with the nominal ones.

## Vibrations at the zone centre, in DFT: polymorph S9 of In2Ni3Si3

### The relaxed cell

Frequencies are curvatures of the energy at its minimum, and a low one moves a lot with a small error in the structure. So the cell and the atoms were relaxed again with the settings that give the forces: r²SCAN+rVV10 in our DFT code, with projector-augmented waves up to 500 eV and a mesh of 10×8×3 k-points through Γ. All the runs here are without spin polarisation or spin–orbit coupling, so what follows holds for the unpolarised crystal only. Our DFT code's steps follow, between which the energy can also shift slightly as the basis follows the cell. The aim was forces under 0.004 eV/Å and stresses under 0.01 GPa.

| Step | Energy above the lowest (meV/atom) | Largest force component (eV/Å) | Pressure (GPa) |
| --- | --- | --- | --- |
| 1 | 0.040 | 0.0285 | 0.003 |
| 2 | 0.010 | 0.0141 | -0.006 |
| 3 | 0.001 | 0.0042 | -0.007 |
| 4 | 0.000 | 0.0012 | 0.006 |
| 5 | 0.000 | 0.0005 | 0.001 |

The volume went from 15.050 to 15.043 Å³ per atom. The total energy at rest is -3833.8709 eV per atom, which compares only with runs of the same build and settings. The space group is P1 and the point group 1. The primitive cell that it returned, averaged over that symmetry, has these vectors, as rows in Å. They fix the Cartesian axes x, y and z of every tensor below:

```
 3.7627  -0.0001   0.0004
-0.0009   4.7180  -0.0028
-1.8682  -1.2123  13.5584
```

| Atom | Fractional coordinates in the primitive cell |
| --- | --- |
| Si1 | 0.00237 0.80516 0.45258 |
| Si2 | 0.05606 0.33414 0.56078 |
| Si3 | 0.60379 0.81961 0.65684 |
| Si4 | 0.45162 0.24183 0.35080 |
| Si5 | 0.91341 0.51492 0.27369 |
| Si6 | 0.14612 0.12690 0.74191 |
| Ni1 | 0.44665 0.74160 0.34062 |
| Ni2 | 0.61128 0.31566 0.67197 |
| Ni3 | 0.52868 0.05368 0.50535 |
| Ni4 | 0.52802 0.55206 0.50451 |
| Ni5 | 0.13958 0.64064 0.72899 |
| Ni6 | 0.91094 0.03087 0.26870 |
| In1 | 0.23873 0.93542 0.92646 |
| In2 | 0.81766 0.25369 0.08134 |
| In3 | 0.34720 0.76555 0.14005 |
| In4 | 0.70889 0.46401 0.86802 |

Within 0.02 Å the structure has the symmetry Cm, so a line or a tensor's entry that only P1 allows may be a remnant of the relaxation.

On the 10×8×3 k-mesh, r²SCAN+rVV10 gives this structure no gap. The levels are filled as a metal's, with a Gaussian smearing of 0.1 eV, and the frequencies can depend on both that width and the mesh. The response to an electric field wasn't calculated, as that is done here only for gaps above 0.3 eV.

### Displaced cells and force constants

Each atom that symmetry doesn't relate to an earlier one was moved by 0.015 Å, in as many directions as its site's symmetry needs, and in both senses unless symmetry turns one into the other. That takes 96 cells, where there would be 96 without symmetry. Our DFT code returned these energies in eV (at zero smearing) and forces along x, y and z in eV/Å, with the shifts in Å:

```
at rest; energy -61341.934287
Si1 0.00001 0.00008 0.00014
Si2 0.00002 0.00000 -0.00011
Si3 0.00000 -0.00013 0.00002
Si4 -0.00004 -0.00010 0.00002
Si5 -0.00003 0.00008 -0.00022
Si6 0.00003 -0.00014 0.00000
Ni1 0.00006 -0.00001 -0.00032
Ni2 0.00002 0.00013 0.00014
Ni3 0.00002 -0.00009 -0.00001
Ni4 -0.00004 -0.00006 -0.00016
Ni5 -0.00004 -0.00001 0.00048
Ni6 -0.00008 0.00006 0.00018
In1 0.00005 -0.00001 -0.00005
In2 0.00016 -0.00001 -0.00012
In3 -0.00009 0.00004 -0.00012
In4 -0.00005 0.00017 0.00013

Si1 moved by 0.01500 0.00000 0.00000; energy -61341.932700
Si1 -0.21226 -0.00024 -0.00054
Si2 0.01964 0.00008 0.00007
Si3 0.00109 -0.00012 0.00004
Si4 0.00513 -0.00007 -0.00005
Si5 0.00324 0.00002 -0.00015
Si6 0.00133 -0.00017 0.00004
Ni1 0.03624 -0.00013 -0.00188
Ni2 0.00165 0.00010 0.00012
Ni3 0.08645 0.00179 0.00138
Ni4 0.05528 -0.00159 0.00061
Ni5 0.00038 0.00002 0.00044
Ni6 0.00077 0.00009 0.00009
In1 0.00015 0.00001 -0.00007
In2 0.00013 -0.00008 -0.00012
In3 0.00057 0.00010 -0.00011
In4 0.00023 0.00020 0.00013

Si1 moved by -0.01500 0.00000 0.00000; energy -61341.932691
Si1 0.21228 -0.00035 -0.00061
Si2 -0.01959 0.00000 -0.00005
Si3 -0.00108 -0.00016 0.00007
Si4 -0.00520 -0.00007 -0.00005
Si5 -0.00330 0.00006 -0.00028
Si6 -0.00127 -0.00012 -0.00005
Ni1 -0.03611 -0.00009 -0.00157
Ni2 -0.00161 0.00013 0.00016
Ni3 -0.08641 0.00190 0.00121
Ni4 -0.05536 -0.00156 0.00072
Ni5 -0.00047 0.00000 0.00045
Ni6 -0.00094 0.00007 0.00014
In1 -0.00004 -0.00003 -0.00002
In2 0.00018 0.00007 -0.00011
In3 -0.00075 0.00000 -0.00016
In4 -0.00034 0.00015 0.00015

Si1 moved by 0.00000 0.01500 -0.00001; energy -61341.933684
Si1 0.00010 -0.09080 -0.02709
Si2 0.00004 0.02262 0.00210
Si3 0.00000 -0.00172 -0.00027
Si4 -0.00003 0.00945 0.00078
Si5 -0.00007 0.00273 0.00739
Si6 0.00009 -0.00052 -0.00019
Ni1 0.00001 0.00267 -0.00103
Ni2 0.00007 0.00027 0.00025
Ni3 -0.00008 0.03159 0.01841
Ni4 -0.00007 0.02538 -0.00973
Ni5 -0.00002 0.00028 -0.00003
Ni6 -0.00009 -0.00239 0.00887
In1 0.00003 -0.00007 0.00038
In2 0.00019 0.00011 -0.00014
In3 -0.00009 0.00032 -0.00012
In4 -0.00009 0.00008 0.00041

Si1 moved by 0.00000 -0.01500 0.00001; energy -61341.933517
Si1 -0.00008 0.09116 0.02494
Si2 0.00001 -0.02262 -0.00111
Si3 0.00000 0.00147 0.00036
Si4 -0.00004 -0.00962 -0.00098
Si5 0.00001 -0.00253 -0.00796
Si6 -0.00002 0.00021 0.00021
Ni1 0.00011 -0.00274 0.00049
Ni2 -0.00003 -0.00003 0.00009
Ni3 0.00012 -0.03128 -0.01765
Ni4 -0.00001 -0.02622 0.01008
Ni5 -0.00006 -0.00031 0.00091
Ni6 -0.00007 0.00255 -0.00849
In1 0.00007 0.00003 -0.00051
In2 0.00012 -0.00015 -0.00008
In3 -0.00009 -0.00022 -0.00008
In4 -0.00002 0.00029 -0.00021

Si1 moved by -0.00204 -0.00132 0.01480; energy -61341.933636
Si1 0.02909 -0.01705 -0.08802
Si2 -0.00264 -0.00351 0.00730
Si3 -0.00018 -0.00024 0.01118
Si4 -0.00074 0.00027 -0.00663
Si5 -0.00037 0.01122 0.02309
Si6 -0.00010 0.00062 0.00331
Ni1 -0.00454 0.00244 0.02261
Ni2 -0.00022 0.00187 0.00267
Ni3 -0.01197 0.01194 0.01395
Ni4 -0.00780 -0.00987 0.01120
Ni5 -0.00012 0.00029 -0.00006
Ni6 -0.00025 0.00173 -0.00542
In1 -0.00002 0.00000 0.00023
In2 0.00011 -0.00002 -0.00010
In3 -0.00019 0.00015 0.00267
In4 -0.00004 0.00016 0.00203

Si1 moved by 0.00204 0.00132 -0.01480; energy -61341.933560
Si1 -0.02871 0.01837 0.09059
Si2 0.00266 0.00323 -0.00726
Si3 0.00019 0.00003 -0.01100
Si4 0.00068 -0.00052 0.00696
Si5 0.00032 -0.01160 -0.02448
Si6 0.00016 -0.00082 -0.00329
Ni1 0.00543 -0.00281 -0.02449
Ni2 0.00025 -0.00159 -0.00233
Ni3 0.01141 -0.01200 -0.01417
Ni4 0.00718 0.00938 -0.01161
Ni5 0.00004 -0.00033 0.00096
Ni6 0.00011 -0.00142 0.00545
In1 0.00013 -0.00005 -0.00030
In2 0.00020 0.00002 -0.00018
In3 0.00001 -0.00007 -0.00306
In4 -0.00006 0.00018 -0.00178

Si2 moved by 0.01500 0.00000 0.00000; energy -61341.932756
Si1 0.01963 0.00016 0.00006
Si2 -0.20534 -0.00062 0.00071
Si3 0.00487 -0.00014 0.00007
Si4 0.00135 -0.00010 -0.00004
Si5 0.00095 0.00010 -0.00019
Si6 0.00351 -0.00017 0.00002
Ni1 0.00111 -0.00001 -0.00031
Ni2 0.03798 -0.00003 0.00147
Ni3 0.05034 -0.00138 -0.00072
Ni4 0.08246 0.00194 -0.00165
Ni5 0.00109 0.00000 0.00054
Ni6 0.00070 0.00008 0.00020
In1 0.00045 -0.00005 -0.00007
In2 0.00031 -0.00008 -0.00013
In3 0.00031 0.00009 -0.00010
In4 0.00028 0.00020 0.00013

Si2 moved by -0.01500 0.00000 0.00000; energy -61341.932740
Si1 -0.01960 0.00012 0.00002
Si2 0.20538 0.00009 0.00057
Si3 -0.00486 -0.00008 0.00010
Si4 -0.00142 -0.00010 0.00004
Si5 -0.00101 0.00004 -0.00021
Si6 -0.00345 -0.00020 0.00002
Ni1 -0.00099 -0.00006 -0.00033
Ni2 -0.03794 -0.00003 0.00162
Ni3 -0.05030 -0.00162 -0.00091
Ni4 -0.08253 0.00158 -0.00139
Ni5 -0.00118 -0.00002 0.00043
Ni6 -0.00087 0.00006 0.00019
In1 -0.00034 0.00003 -0.00005
In2 0.00000 0.00005 -0.00011
In3 -0.00049 0.00000 -0.00017
In4 -0.00039 0.00014 0.00017

Si2 moved by 0.00000 0.01500 -0.00001; energy -61341.933604
Si1 0.00005 0.02265 -0.00182
Si2 -0.00030 -0.08879 0.02384
Si3 0.00000 0.01049 -0.00044
Si4 -0.00005 -0.00118 0.00037
Si5 0.00002 0.00038 0.00005
Si6 0.00000 0.00401 -0.00700
Ni1 0.00009 0.00003 -0.00051
Ni2 0.00006 0.00232 0.00163
Ni3 0.00016 0.02340 0.00729
Ni4 0.00009 0.02894 -0.02007
Ni5 -0.00007 -0.00207 -0.00229
Ni6 -0.00010 0.00011 -0.00107
In1 0.00005 0.00029 -0.00013
In2 0.00014 0.00014 -0.00019
In3 -0.00010 -0.00061 -0.00034
In4 -0.00003 -0.00011 0.00066

Si2 moved by 0.00000 -0.01500 0.00001; energy -61341.933626
Si1 -0.00003 -0.02258 0.00096
Si2 0.00034 0.08909 -0.02179
Si3 0.00001 -0.01080 0.00070
Si4 -0.00002 0.00104 -0.00037
Si5 -0.00007 -0.00023 -0.00048
Si6 0.00006 -0.00425 0.00712
Ni1 0.00003 -0.00008 -0.00015
Ni2 -0.00001 -0.00210 -0.00142
Ni3 -0.00012 -0.02426 -0.00799
Ni4 -0.00017 -0.02866 0.01899
Ni5 -0.00002 0.00216 0.00334
Ni6 -0.00007 0.00000 0.00142
In1 0.00005 -0.00034 0.00000
In2 0.00017 -0.00018 -0.00004
In3 -0.00009 0.00071 0.00014
In4 -0.00007 0.00047 -0.00045

Si2 moved by -0.00204 -0.00132 0.01480; energy -61341.933457
Si1 -0.00259 -0.00025 0.00758
Si2 0.02785 0.03024 -0.10035
Si3 -0.00064 -0.00325 -0.00718
Si4 -0.00026 0.00077 0.01047
Si5 -0.00021 -0.00005 0.00401
Si6 -0.00046 -0.00979 0.02227
Ni1 -0.00011 -0.00124 0.00139
Ni2 -0.00561 -0.00473 0.02441
Ni3 -0.00662 0.00565 0.01111
Ni4 -0.01092 -0.01841 0.01597
Ni5 -0.00022 0.00217 0.00680
Ni6 -0.00019 -0.00061 -0.00019
In1 0.00005 -0.00021 0.00135
In2 0.00016 0.00017 -0.00121
In3 -0.00010 -0.00016 0.00111
In4 -0.00013 -0.00028 0.00246

Si2 moved by 0.00204 0.00132 -0.01480; energy -61341.933540
Si1 0.00263 0.00057 -0.00752
Si2 -0.02822 -0.03048 0.09734
Si3 0.00065 0.00288 0.00694
Si4 0.00020 -0.00090 -0.01055
Si5 0.00016 0.00027 -0.00438
Si6 0.00050 0.00907 -0.02131
Ni1 0.00024 0.00126 -0.00215
Ni2 0.00486 0.00478 -0.02290
Ni3 0.00704 -0.00598 -0.01107
Ni4 0.01165 0.01870 -0.01618
Ni5 0.00013 -0.00169 -0.00490
Ni6 0.00002 0.00068 0.00056
In1 0.00005 0.00018 -0.00138
In2 0.00015 -0.00018 0.00095
In3 -0.00009 0.00026 -0.00133
In4 0.00003 0.00059 -0.00212

Si3 moved by 0.01500 0.00000 0.00000; energy -61341.933339
Si1 0.00109 0.00008 0.00008
Si2 0.00489 -0.00005 -0.00005
Si3 -0.12445 0.00050 -0.00247
Si4 -0.00043 -0.00008 0.00004
Si5 -0.00021 -0.00002 -0.00018
Si6 0.03634 0.00072 0.00069
Ni1 0.00215 -0.00002 -0.00027
Ni2 -0.00583 0.00003 0.00011
Ni3 0.00599 -0.00008 0.00009
Ni4 0.00195 -0.00005 0.00001
Ni5 0.07553 -0.00127 0.00196
Ni6 0.00012 0.00006 0.00014
In1 0.00009 0.00003 -0.00004
In2 -0.00027 -0.00004 -0.00010
In3 -0.00019 0.00007 -0.00006
In4 0.00321 0.00012 0.00005

Si3 moved by -0.01500 0.00000 0.00000; energy -61341.933367
Si1 -0.00107 0.00009 0.00016
Si2 -0.00484 -0.00004 -0.00009
Si3 0.12447 0.00054 -0.00250
Si4 0.00036 -0.00009 0.00005
Si5 0.00016 0.00016 -0.00025
Si6 -0.03629 0.00071 0.00061
Ni1 -0.00202 -0.00002 -0.00027
Ni2 0.00587 -0.00005 0.00020
Ni3 -0.00595 -0.00014 0.00005
Ni4 -0.00204 -0.00001 -0.00002
Ni5 -0.07562 -0.00136 0.00199
Ni6 -0.00029 0.00007 0.00021
In1 0.00001 -0.00003 -0.00001
In2 0.00057 0.00002 -0.00013
In3 0.00000 0.00001 -0.00019
In4 -0.00332 0.00014 0.00018

Si3 moved by 0.00000 0.01500 -0.00001; energy -61341.932930
Si1 0.00003 -0.00153 -0.00010
Si2 0.00000 0.01063 -0.00232
Si3 0.00000 -0.17798 0.00026
Si4 -0.00003 0.00332 0.00011
Si5 -0.00002 -0.00041 0.00040
Si6 0.00002 0.02145 0.01978
Ni1 0.00004 0.00075 -0.00122
Ni2 0.00002 0.08670 0.00049
Ni3 0.00002 0.01210 -0.01082
Ni4 -0.00004 0.01169 0.02101
Ni5 0.00003 0.02694 -0.02491
Ni6 -0.00008 0.00044 -0.00051
In1 0.00005 0.00001 -0.00091
In2 0.00010 -0.00005 -0.00042
In3 -0.00009 0.00022 0.00010
In4 -0.00006 0.00572 -0.00094

Si3 moved by 0.00000 -0.01500 0.00001; energy -61341.932987
Si1 -0.00001 0.00166 0.00047
Si2 0.00005 -0.01066 0.00200
Si3 0.00000 0.17576 -0.00085
Si4 -0.00005 -0.00348 -0.00010
Si5 -0.00004 0.00058 -0.00079
Si6 0.00004 -0.02147 -0.01920
Ni1 0.00009 -0.00076 0.00062
Ni2 0.00001 -0.08478 0.00053
Ni3 0.00003 -0.01204 0.01008
Ni4 -0.00005 -0.01186 -0.02213
Ni5 -0.00012 -0.02713 0.02660
Ni6 -0.00008 -0.00033 0.00087
In1 0.00005 -0.00002 0.00078
In2 0.00021 0.00004 0.00020
In3 -0.00010 -0.00013 -0.00033
In4 -0.00005 -0.00539 0.00125

Si3 moved by -0.00204 -0.00132 0.01480; energy -61341.933192
Si1 -0.00015 -0.00010 0.01116
Si2 -0.00065 -0.00153 -0.00700
Si3 0.01764 0.01643 -0.14158
Si4 0.00004 0.00036 0.00925
Si5 -0.00006 0.00039 -0.00018
Si6 -0.00511 0.01356 0.01208
Ni1 -0.00016 -0.00010 0.00195
Ni2 0.00080 -0.00754 0.00547
Ni3 -0.00084 -0.01095 0.01978
Ni4 -0.00032 0.01570 0.04184
Ni5 -0.01079 -0.02435 0.02962
Ni6 -0.00009 -0.00025 0.00162
In1 0.00002 0.00040 0.00564
In2 0.00022 -0.00017 0.00181
In3 -0.00007 -0.00021 0.00079
In4 -0.00047 -0.00163 0.00775

Si3 moved by 0.00204 0.00132 -0.01480; energy -61341.933196
Si1 0.00018 0.00023 -0.01102
Si2 0.00070 0.00147 0.00686
Si3 -0.01626 -0.01569 0.14640
Si4 -0.00011 -0.00052 -0.00947
Si5 0.00000 -0.00024 -0.00022
Si6 0.00483 -0.01341 -0.01217
Ni1 0.00029 0.00007 -0.00256
Ni2 -0.00077 0.00761 -0.00551
Ni3 0.00086 0.01217 -0.02187
Ni4 0.00016 -0.01750 -0.04491
Ni5 0.00977 0.02354 -0.02836
Ni6 -0.00008 0.00037 -0.00123
In1 0.00008 -0.00039 -0.00558
In2 0.00009 0.00015 -0.00202
In3 -0.00012 0.00030 -0.00100
In4 0.00036 0.00182 -0.00735

Si4 moved by 0.01500 0.00000 0.00000; energy -61341.933432
Si1 0.00518 0.00004 0.00006
Si2 0.00141 0.00000 -0.00014
Si3 -0.00039 -0.00012 0.00001
Si4 -0.11299 -0.00006 0.00210
Si5 0.04310 0.00116 -0.00087
Si6 -0.00008 -0.00015 0.00000
Ni1 -0.00484 -0.00009 -0.00029
Ni2 0.00150 0.00012 0.00012
Ni3 0.00419 -0.00010 -0.00017
Ni4 0.00598 -0.00004 -0.00011
Ni5 0.00018 -0.00002 0.00047
Ni6 0.05377 -0.00087 -0.00105
In1 0.00054 -0.00002 -0.00001
In2 0.00040 0.00005 -0.00014
In3 0.00194 -0.00003 -0.00012
In4 0.00012 0.00014 0.00012

Si4 moved by -0.01500 0.00000 0.00000; energy -61341.933447
Si1 -0.00515 0.00002 0.00007
Si2 -0.00136 0.00003 -0.00005
Si3 0.00040 -0.00014 -0.00003
Si4 0.11293 -0.00002 0.00259
Si5 -0.04316 0.00104 -0.00085
Si6 0.00014 -0.00015 0.00002
Ni1 0.00496 -0.00008 -0.00047
Ni2 -0.00146 0.00014 0.00008
Ni3 -0.00414 -0.00002 -0.00015
Ni4 -0.00606 -0.00011 -0.00031
Ni5 -0.00027 0.00001 0.00046
Ni6 -0.05394 -0.00095 -0.00119
In1 -0.00044 0.00001 -0.00008
In2 -0.00009 -0.00004 -0.00013
In3 -0.00212 0.00005 -0.00009
In4 -0.00023 0.00019 0.00013

Si4 moved by 0.00000 0.01500 -0.00001; energy -61341.932944
Si1 0.00001 0.00957 0.00142
Si2 0.00002 -0.00109 0.00061
Si3 0.00001 0.00328 0.00079
Si4 -0.00004 -0.17360 0.00191
Si5 0.00001 0.02840 -0.02107
Si6 0.00001 -0.00006 -0.00057
Ni1 0.00008 0.08502 0.00148
Ni2 -0.00003 0.00127 0.00063
Ni3 0.00005 0.01085 -0.01682
Ni4 -0.00002 0.01039 0.01073
Ni5 -0.00008 -0.00006 0.00024
Ni6 -0.00007 0.02041 0.01895
In1 0.00010 0.00010 0.00020
In2 0.00013 0.00054 0.00003
In3 -0.00014 0.00468 0.00094
In4 -0.00005 0.00030 0.00052

Si4 moved by 0.00000 -0.01500 0.00001; energy -61341.933025
Si1 0.00001 -0.00950 -0.00108
Si2 0.00002 0.00113 -0.00087
Si3 0.00000 -0.00352 -0.00069
Si4 -0.00003 0.17310 -0.00140
Si5 -0.00007 -0.02789 0.01999
Si6 0.00005 -0.00022 0.00054
Ni1 0.00004 -0.08509 -0.00256
Ni2 0.00007 -0.00099 -0.00042
Ni3 -0.00001 -0.01108 0.01749
Ni4 -0.00006 -0.01034 -0.01045
Ni5 0.00000 0.00003 0.00072
Ni6 -0.00010 -0.02044 -0.01915
In1 0.00001 -0.00013 -0.00031
In2 0.00018 -0.00057 -0.00025
In3 -0.00005 -0.00455 -0.00128
In4 -0.00006 0.00004 -0.00028

Si4 moved by -0.00204 -0.00132 0.01480; energy -61341.933273
Si1 -0.00069 0.00005 -0.00675
Si2 -0.00021 0.00049 0.01044
Si3 0.00005 -0.00033 0.00945
Si4 0.01448 0.01704 -0.13175
Si5 -0.00563 -0.01911 0.01274
Si6 0.00011 -0.00089 0.00173
Ni1 0.00063 -0.00469 0.00484
Ni2 -0.00014 -0.00096 0.00181
Ni3 -0.00045 -0.01591 0.04309
Ni4 -0.00086 0.00896 0.01569
Ni5 -0.00006 0.00019 -0.00026
Ni6 -0.00688 0.01392 0.02467
In1 -0.00003 -0.00063 0.00170
In2 0.00011 -0.00046 0.00544
In3 -0.00033 0.00151 0.00651
In4 -0.00008 0.00081 0.00064

Si4 moved by 0.00204 0.00132 -0.01480; energy -61341.933330
Si1 0.00071 0.00001 0.00691
Si2 0.00025 -0.00046 -0.01051
Si3 -0.00004 0.00005 -0.00915
Si4 -0.01580 -0.01666 0.12722
Si5 0.00602 0.01991 -0.01306
Si6 -0.00005 0.00063 -0.00180
Ni1 -0.00049 0.00478 -0.00526
Ni2 0.00017 0.00124 -0.00154
Ni3 0.00056 0.01400 -0.03989
Ni4 0.00080 -0.00801 -0.01454
Ni5 -0.00002 -0.00023 0.00119
Ni6 0.00741 -0.01440 -0.02466
In1 0.00014 0.00058 -0.00178
In2 0.00021 0.00046 -0.00584
In3 0.00015 -0.00144 -0.00684
In4 -0.00003 -0.00048 -0.00043

Si5 moved by 0.01500 0.00000 0.00000; energy -61341.933229
Si1 0.00328 0.00004 0.00025
Si2 0.00101 0.00006 -0.00017
Si3 -0.00018 -0.00012 -0.00003
Si4 0.04310 -0.00098 0.00074
Si5 -0.14143 -0.00117 -0.00221
Si6 0.00081 -0.00021 0.00009
Ni1 0.08082 0.00168 0.00115
Ni2 0.00073 0.00014 0.00015
Ni3 -0.00117 -0.00007 -0.00007
Ni4 0.00102 -0.00005 -0.00017
Ni5 -0.00055 -0.00004 0.00047
Ni6 -0.00035 0.00020 0.00023
In1 -0.00175 0.00000 -0.00016
In2 -0.00312 0.00005 -0.00002
In3 0.01766 0.00025 -0.00043
In4 0.00013 0.00022 0.00018

Si5 moved by -0.01500 0.00000 0.00000; energy -61341.933225
Si1 -0.00326 0.00011 0.00004
Si2 -0.00096 -0.00003 -0.00007
Si3 0.00019 -0.00014 0.00008
Si4 -0.04317 -0.00107 0.00065
Si5 0.14137 -0.00093 -0.00219
Si6 -0.00075 -0.00011 -0.00006
Ni1 -0.08070 0.00150 0.00115
Ni2 -0.00069 0.00012 0.00012
Ni3 0.00122 -0.00009 0.00003
Ni4 -0.00111 -0.00004 -0.00018
Ni5 0.00047 0.00003 0.00048
Ni6 0.00019 0.00030 0.00030
In1 0.00185 -0.00004 0.00003
In2 0.00343 -0.00002 0.00000
In3 -0.01784 0.00030 -0.00046
In4 -0.00024 0.00013 0.00010

Si5 moved by 0.00000 0.01500 -0.00001; energy -61341.932968
Si1 -0.00001 0.00269 0.01201
Si2 0.00006 0.00029 -0.00025
Si3 -0.00009 -0.00062 0.00028
Si4 0.00002 0.02790 -0.01685
Si5 -0.00013 -0.16910 -0.01774
Si6 0.00009 0.00017 -0.00180
Ni1 0.00007 0.03140 0.02232
Ni2 0.00001 -0.00008 -0.00012
Ni3 0.00002 0.00261 0.00192
Ni4 -0.00001 0.00181 -0.00153
Ni5 -0.00005 -0.00025 0.00231
Ni6 -0.00005 0.09100 -0.00015
In1 0.00004 -0.00009 -0.00137
In2 0.00014 0.00315 0.01381
In3 -0.00008 0.00938 -0.01323
In4 -0.00003 -0.00026 0.00040

Si5 moved by 0.00000 -0.01500 0.00001; energy -61341.933040
Si1 0.00003 -0.00258 -0.01154
Si2 -0.00001 -0.00032 0.00001
Si3 0.00010 0.00036 -0.00024
Si4 -0.00009 -0.02839 0.01766
Si5 0.00007 0.17236 0.01659
Si6 -0.00003 -0.00046 0.00177
Ni1 0.00005 -0.03121 -0.02222
Ni2 0.00002 0.00035 0.00037
Ni3 0.00003 -0.00279 -0.00181
Ni4 -0.00007 -0.00193 0.00114
Ni5 -0.00004 0.00022 -0.00133
Ni6 -0.00011 -0.09387 0.00005
In1 0.00006 0.00005 0.00130
In2 0.00018 -0.00298 -0.01427
In3 -0.00011 -0.00940 0.01268
In4 -0.00008 0.00058 -0.00016

Si5 moved by -0.00204 -0.00132 0.01480; energy -61341.933490
Si1 -0.00036 0.00772 0.02401
Si2 -0.00010 0.00023 0.00421
Si3 0.00007 0.00051 0.00006
Si4 -0.00614 -0.02321 0.01255
Si5 0.01972 -0.00200 -0.09287
Si6 -0.00010 -0.00114 0.00060
Ni1 -0.01136 0.01542 0.01706
Ni2 -0.00015 -0.00112 -0.00013
Ni3 0.00020 0.00077 -0.00286
Ni4 -0.00016 0.00048 0.00562
Ni5 0.00002 0.00027 0.00091
Ni6 -0.00005 0.00137 -0.00009
In1 0.00028 0.00174 -0.00246
In2 0.00065 0.01375 0.02508
In3 -0.00241 -0.01368 0.00943
In4 -0.00010 -0.00113 -0.00111

Si5 moved by 0.00204 0.00132 -0.01480; energy -61341.933666
Si1 0.00041 -0.00701 -0.02283
Si2 0.00015 -0.00023 -0.00427
Si3 -0.00006 -0.00075 -0.00007
Si4 0.00562 0.02227 -0.01266
Si5 -0.01876 0.00187 0.09332
Si6 0.00016 0.00082 -0.00061
Ni1 0.01074 -0.01485 -0.01771
Ni2 0.00019 0.00135 0.00041
Ni3 -0.00017 -0.00103 0.00290
Ni4 0.00010 -0.00060 -0.00602
Ni5 -0.00011 -0.00033 0.00015
Ni6 -0.00011 -0.00094 0.00043
In1 -0.00019 -0.00174 0.00241
In2 -0.00039 -0.01455 -0.02695
In3 0.00242 0.01430 -0.00991
In4 -0.00001 0.00142 0.00140

Si6 moved by 0.01500 0.00000 0.00000; energy -61341.933309
Si1 0.00131 0.00013 0.00019
Si2 0.00350 -0.00001 -0.00012
Si3 0.03632 -0.00092 -0.00068
Si4 -0.00015 -0.00011 0.00007
Si5 0.00075 0.00015 -0.00023
Si6 -0.13282 -0.00143 0.00193
Ni1 -0.00021 -0.00002 -0.00041
Ni2 0.07924 0.00171 -0.00140
Ni3 0.00206 -0.00009 -0.00003
Ni4 -0.00234 -0.00002 -0.00016
Ni5 -0.00252 0.00016 0.00050
Ni6 -0.00006 0.00004 0.00022
In1 -0.00055 -0.00009 -0.00006
In2 0.00173 0.00004 -0.00016
In3 -0.00011 0.00000 -0.00020
In4 0.01385 0.00048 0.00053

Si6 moved by -0.01500 0.00000 0.00000; energy -61341.933272
Si1 -0.00128 0.00001 0.00009
Si2 -0.00346 0.00005 -0.00011
Si3 -0.03631 -0.00091 -0.00061
Si4 0.00007 -0.00007 -0.00006
Si5 -0.00081 0.00002 -0.00019
Si6 0.13286 -0.00121 0.00180
Ni1 0.00033 -0.00001 -0.00022
Ni2 -0.07919 0.00147 -0.00128
Ni3 -0.00201 -0.00006 0.00005
Ni4 0.00225 -0.00005 -0.00018
Ni5 0.00244 0.00017 0.00048
Ni6 -0.00010 0.00010 0.00017
In1 0.00065 0.00013 -0.00026
In2 -0.00142 -0.00004 -0.00010
In3 -0.00008 0.00009 -0.00002
In4 -0.01395 0.00033 0.00043

Si6 moved by 0.00000 0.01500 -0.00001; energy -61341.932996
Si1 -0.00002 -0.00032 0.00087
Si2 0.00004 0.00409 -0.00938
Si3 0.00000 0.02123 0.01527
Si4 -0.00003 -0.00001 -0.00074
Si5 -0.00008 0.00041 -0.00118
Si6 -0.00007 -0.17046 0.01540
Ni1 0.00006 0.00039 -0.00040
Ni2 0.00016 0.02928 -0.02367
Ni3 0.00003 0.00160 0.00027
Ni4 -0.00005 0.00157 -0.00150
Ni5 -0.00001 0.09402 0.00631
Ni6 -0.00008 -0.00035 0.00235
In1 0.00001 0.00648 -0.01742
In2 0.00021 -0.00009 0.00084
In3 -0.00009 0.00092 0.00080
In4 -0.00009 0.01125 0.01218

Si6 moved by 0.00000 -0.01500 0.00001; energy -61341.932997
Si1 0.00004 0.00042 -0.00052
Si2 0.00001 -0.00416 0.00901
Si3 0.00001 -0.02169 -0.01588
Si4 -0.00004 -0.00017 0.00079
Si5 0.00002 -0.00023 0.00077
Si6 0.00012 0.17320 -0.01404
Ni1 0.00006 -0.00041 -0.00024
Ni2 -0.00012 -0.02886 0.02328
Ni3 0.00002 -0.00175 -0.00029
Ni4 -0.00003 -0.00170 0.00108
Ni5 -0.00007 -0.09701 -0.00596
Ni6 -0.00009 0.00045 -0.00199
In1 0.00009 -0.00639 0.01767
In2 0.00011 0.00009 -0.00106
In3 -0.00010 -0.00085 -0.00103
In4 -0.00002 -0.01094 -0.01158

Si6 moved by -0.00204 -0.00132 0.01480; energy -61341.933534
Si1 -0.00012 -0.00012 0.00328
Si2 -0.00046 -0.00705 0.02139
Si3 -0.00472 0.01692 0.01258
Si4 -0.00003 -0.00064 0.00181
Si5 -0.00005 -0.00169 0.00032
Si6 0.01765 0.02938 -0.10857
Ni1 0.00011 0.00195 0.00199
Ni2 -0.01046 -0.01941 0.02238
Ni3 -0.00031 -0.00127 0.00683
Ni4 0.00020 -0.00071 -0.00275
Ni5 0.00038 -0.01385 0.00068
Ni6 -0.00006 0.00108 -0.00450
In1 0.00021 -0.01729 0.03476
In2 -0.00019 0.00074 -0.00052
In3 -0.00014 -0.00007 0.00012
In4 -0.00200 0.01205 0.01019

Si6 moved by 0.00204 0.00132 -0.01480; energy -61341.933364
Si1 0.00014 0.00022 -0.00316
Si2 0.00049 0.00759 -0.02257
Si3 0.00509 -0.01777 -0.01238
Si4 -0.00004 0.00045 -0.00174
Si5 -0.00001 0.00191 -0.00077
Si6 -0.01866 -0.02993 0.10697
Ni1 0.00001 -0.00198 -0.00260
Ni2 0.01136 0.02037 -0.02236
Ni3 0.00035 0.00114 -0.00672
Ni4 -0.00027 0.00057 0.00234
Ni5 -0.00048 0.01426 0.00063
Ni6 -0.00010 -0.00100 0.00485
In1 -0.00005 0.01615 -0.03261
In2 0.00049 -0.00076 0.00036
In3 -0.00004 0.00018 -0.00045
In4 0.00172 -0.01139 -0.00979

Ni1 moved by 0.01500 0.00000 0.00000; energy -61341.933341
Si1 0.03619 0.00013 0.00136
Si2 0.00107 0.00003 -0.00016
Si3 0.00209 -0.00015 0.00004
Si4 -0.00494 0.00004 -0.00012
Si5 0.08074 -0.00152 -0.00172
Si6 -0.00024 -0.00015 0.00002
Ni1 -0.12549 0.00024 0.00115
Ni2 -0.00057 0.00017 0.00005
Ni3 -0.01099 -0.00017 -0.00018
Ni4 -0.01416 0.00002 -0.00042
Ni5 0.00037 -0.00001 0.00048
Ni6 0.03907 0.00114 -0.00045
In1 -0.00015 -0.00001 -0.00001
In2 -0.00035 0.00007 -0.00017
In3 -0.00253 -0.00001 -0.00010
In4 -0.00010 0.00017 0.00020

Ni1 moved by -0.01500 0.00000 0.00000; energy -61341.933354
Si1 -0.03617 0.00022 0.00148
Si2 -0.00103 -0.00002 -0.00010
Si3 -0.00208 -0.00010 -0.00007
Si4 0.00487 0.00001 0.00009
Si5 -0.08080 -0.00157 -0.00158
Si6 0.00030 -0.00015 -0.00001
Ni1 0.12563 0.00044 0.00057
Ni2 0.00061 0.00009 0.00025
Ni3 0.01103 -0.00015 -0.00006
Ni4 0.01408 0.00011 -0.00038
Ni5 -0.00045 0.00001 0.00051
Ni6 -0.03924 0.00095 -0.00059
In1 0.00025 -0.00001 -0.00008
In2 0.00065 -0.00009 -0.00008
In3 0.00235 0.00010 -0.00005
In4 0.00000 0.00017 0.00010

Ni1 moved by 0.00000 0.01500 -0.00001; energy -61341.933054
Si1 -0.00001 0.00279 0.00284
Si2 0.00005 0.00008 -0.00130
Si3 0.00001 0.00063 -0.00001
Si4 -0.00004 0.08510 0.00297
Si5 0.00004 0.03131 0.01769
Si6 0.00002 0.00025 0.00201
Ni1 -0.00003 -0.16224 0.00818
Ni2 0.00003 -0.00174 0.00069
Ni3 0.00011 0.00822 0.01820
Ni4 -0.00012 0.00785 -0.02869
Ni5 -0.00008 -0.00031 -0.00155
Ni6 0.00000 0.02652 -0.01789
In1 0.00006 -0.00006 -0.00061
In2 0.00013 0.00045 -0.00031
In3 -0.00013 0.00102 -0.00311
In4 -0.00003 0.00015 0.00090

Ni1 moved by 0.00000 -0.01500 0.00001; energy -61341.933087
Si1 0.00004 -0.00263 -0.00292
Si2 0.00000 -0.00002 0.00122
Si3 0.00000 -0.00088 0.00003
Si4 -0.00003 -0.08502 -0.00261
Si5 -0.00010 -0.03129 -0.01858
Si6 0.00003 -0.00055 -0.00204
Ni1 0.00015 0.16169 -0.00858
Ni2 0.00001 0.00202 -0.00043
Ni3 -0.00006 -0.00824 -0.01762
Ni4 0.00004 -0.00784 0.02887
Ni5 -0.00001 0.00029 0.00250
Ni6 -0.00017 -0.02636 0.01729
In1 0.00004 0.00005 0.00050
In2 0.00018 -0.00045 0.00000
In3 -0.00006 -0.00094 0.00302
In4 -0.00007 0.00017 -0.00064

Ni1 moved by -0.00204 -0.00132 0.01480; energy -61341.933083
Si1 -0.00542 -0.00077 0.02385
Si2 -0.00013 -0.00020 0.00184
Si3 -0.00028 -0.00109 0.00227
Si4 0.00072 -0.00561 0.00489
Si5 -0.01063 0.01905 0.01758
Si6 -0.00003 -0.00027 0.00204
Ni1 0.01715 0.02254 -0.15046
Ni2 0.00013 0.00083 -0.00994
Ni3 0.00154 0.01255 0.02787
Ni4 0.00190 -0.02523 0.05181
Ni5 -0.00005 -0.00033 0.00238
Ni6 -0.00538 -0.02021 0.00281
In1 0.00009 0.00135 -0.00294
In2 0.00019 -0.00139 0.00332
In3 0.00024 -0.00117 0.02369
In4 -0.00002 -0.00005 -0.00100

Ni1 moved by 0.00204 0.00132 -0.01480; energy -61341.933211
Si1 0.00474 0.00115 -0.02259
Si2 0.00014 0.00017 -0.00190
Si3 0.00029 0.00085 -0.00207
Si4 -0.00079 0.00539 -0.00512
Si5 0.01134 -0.01939 -0.01795
Si6 0.00008 -0.00003 -0.00214
Ni1 -0.01763 -0.02242 0.14661
Ni2 -0.00010 -0.00058 0.00999
Ni3 -0.00139 -0.01162 -0.02640
Ni4 -0.00187 0.02344 -0.04928
Ni5 -0.00005 0.00043 -0.00151
Ni6 0.00561 0.02084 -0.00230
In1 0.00002 -0.00147 0.00292
In2 0.00014 0.00132 -0.00366
In3 -0.00046 0.00157 -0.02589
In4 -0.00008 0.00035 0.00128

Ni2 moved by 0.01500 0.00000 0.00000; energy -61341.933238
Si1 0.00164 0.00013 0.00015
Si2 0.03799 0.00017 -0.00148
Si3 -0.00585 0.00004 0.00004
Si4 0.00144 -0.00015 0.00008
Si5 0.00068 0.00007 -0.00030
Si6 0.07925 -0.00151 0.00131
Ni1 -0.00053 -0.00001 -0.00029
Ni2 -0.14047 -0.00033 -0.00087
Ni3 -0.01377 0.00006 0.00019
Ni4 -0.01039 -0.00014 -0.00004
Ni5 0.05476 0.00145 0.00126
Ni6 -0.00023 0.00005 0.00017
In1 -0.00008 -0.00003 -0.00008
In2 -0.00024 0.00004 -0.00008
In3 0.00004 0.00003 -0.00017
In4 -0.00425 0.00015 0.00014

Ni2 moved by -0.01500 0.00000 0.00000; energy -61341.933232
Si1 -0.00162 0.00003 0.00017
Si2 -0.03794 0.00009 -0.00136
Si3 0.00585 0.00003 0.00007
Si4 -0.00151 -0.00004 -0.00001
Si5 -0.00074 0.00008 -0.00015
Si6 -0.07920 -0.00181 0.00156
Ni1 0.00066 -0.00003 -0.00035
Ni2 0.14052 0.00027 -0.00125
Ni3 0.01382 -0.00004 0.00022
Ni4 0.01031 -0.00007 -0.00010
Ni5 -0.05485 0.00126 0.00122
Ni6 0.00007 0.00010 0.00022
In1 0.00018 0.00001 -0.00003
In2 0.00055 -0.00005 -0.00016
In3 -0.00023 0.00006 -0.00008
In4 0.00414 0.00011 0.00003

Ni2 moved by 0.00000 0.01500 -0.00001; energy -61341.932968
Si1 -0.00001 0.00024 0.00185
Si2 0.00002 0.00221 -0.00466
Si3 0.00005 0.08488 -0.00034
Si4 -0.00005 0.00104 -0.00099
Si5 -0.00002 -0.00015 -0.00149
Si6 0.00014 0.02889 -0.01725
Ni1 0.00010 -0.00190 0.00025
Ni2 -0.00026 -0.17072 -0.02015
Ni3 0.00004 0.00547 0.02629
Ni4 -0.00003 0.00620 -0.01290
Ni5 0.00005 0.04213 0.01919
Ni6 -0.00010 0.00007 0.00229
In1 0.00005 -0.00049 0.00087
In2 0.00016 0.00037 -0.00020
In3 -0.00008 0.00000 0.00131
In4 -0.00006 0.00177 0.00594

Ni2 moved by 0.00000 -0.01500 0.00001; energy -61341.933032
Si1 0.00003 -0.00007 -0.00168
Si2 0.00002 -0.00220 0.00460
Si3 -0.00004 -0.08661 -0.00031
Si4 -0.00002 -0.00122 0.00104
Si5 -0.00004 0.00028 0.00105
Si6 -0.00008 -0.02926 0.01787
Ni1 0.00002 0.00186 -0.00086
Ni2 0.00030 0.17204 0.02020
Ni3 0.00001 -0.00551 -0.02660
Ni4 -0.00005 -0.00612 0.01204
Ni5 -0.00013 -0.04195 -0.01719
Ni6 -0.00006 0.00007 -0.00191
In1 0.00005 0.00051 -0.00087
In2 0.00015 -0.00039 -0.00002
In3 -0.00010 0.00010 -0.00154
In4 -0.00004 -0.00156 -0.00580

Ni2 moved by -0.00204 -0.00132 0.01480; energy -61341.933317
Si1 -0.00022 0.00010 0.00241
Si2 -0.00486 0.00149 0.02356
Si3 0.00075 -0.00766 0.00564
Si4 -0.00022 0.00031 0.00175
Si5 -0.00011 -0.00011 -0.00039
Si6 -0.01127 -0.02627 0.02206
Ni1 0.00005 0.00070 -0.01019
Ni2 0.01967 -0.00446 -0.13763
Ni3 0.00192 0.02156 0.04524
Ni4 0.00135 -0.00794 0.02000
Ni5 -0.00762 0.01539 -0.00544
Ni6 -0.00008 0.00019 0.00336
In1 0.00007 -0.00184 0.00221
In2 0.00020 0.00104 -0.00176
In3 -0.00013 0.00039 -0.00170
In4 0.00050 0.00710 0.03090

Ni2 moved by 0.00204 0.00132 -0.01480; energy -61341.933155
Si1 0.00027 -0.00002 -0.00229
Si2 0.00563 -0.00114 -0.02485
Si3 -0.00074 0.00749 -0.00533
Si4 0.00014 -0.00053 -0.00187
Si5 0.00005 0.00034 -0.00005
Si6 0.01042 0.02521 -0.02166
Ni1 0.00009 -0.00073 0.00978
Ni2 -0.01899 0.00521 0.14008
Ni3 -0.00200 -0.02312 -0.04762
Ni4 -0.00151 0.00889 -0.02190
Ni5 0.00723 -0.01558 0.00616
Ni6 -0.00009 -0.00001 -0.00277
In1 0.00001 0.00173 -0.00213
In2 0.00011 -0.00103 0.00141
In3 -0.00006 -0.00029 0.00147
In4 -0.00057 -0.00643 -0.02843

Ni3 moved by 0.01500 0.00000 0.00000; energy -61341.933594
Si1 0.08645 -0.00192 -0.00095
Si2 0.05035 0.00142 0.00061
Si3 0.00597 -0.00011 -0.00017
Si4 0.00413 -0.00010 0.00025
Si5 -0.00123 0.00011 -0.00022
Si6 0.00206 -0.00013 -0.00013
Ni1 -0.01094 0.00011 -0.00016
Ni2 -0.01378 0.00013 0.00000
Ni3 -0.09285 0.00046 0.00034
Ni4 -0.03243 -0.00010 -0.00015
Ni5 -0.00022 -0.00006 0.00055
Ni6 0.00232 0.00001 0.00020
In1 0.00053 -0.00002 -0.00002
In2 0.00013 0.00001 -0.00015
In3 0.00018 0.00001 -0.00011
In4 -0.00067 0.00017 0.00011

Ni3 moved by -0.01500 0.00000 0.00000; energy -61341.933587
Si1 -0.08642 -0.00176 -0.00105
Si2 -0.05030 0.00111 0.00057
Si3 -0.00596 -0.00009 -0.00009
Si4 -0.00420 -0.00016 0.00012
Si5 0.00117 0.00012 -0.00027
Si6 -0.00200 -0.00014 -0.00002
Ni1 0.01107 -0.00007 -0.00011
Ni2 0.01382 0.00009 -0.00017
Ni3 0.09288 0.00070 0.00063
Ni4 0.03235 -0.00002 -0.00016
Ni5 0.00014 -0.00009 0.00050
Ni6 -0.00249 0.00009 0.00016
In1 -0.00042 -0.00003 -0.00003
In2 0.00018 -0.00002 -0.00011
In3 -0.00036 0.00007 -0.00014
In4 0.00056 0.00019 0.00019

Ni3 moved by 0.00000 0.01500 -0.00001; energy -61341.932073
Si1 -0.00006 0.03122 0.01454
Si2 0.00013 0.02418 0.00838
Si3 0.00003 0.01183 -0.01019
Si4 -0.00008 0.01094 -0.01464
Si5 -0.00002 0.00278 0.00089
Si6 0.00002 0.00153 -0.00111
Ni1 0.00006 0.00813 0.01233
Ni2 0.00007 0.00561 0.02353
Ni3 -0.00008 -0.29721 -0.03635
Ni4 -0.00003 0.19811 0.00653
Ni5 -0.00003 0.00278 -0.00071
Ni6 -0.00009 -0.00034 -0.00218
In1 0.00005 0.00029 -0.00043
In2 0.00017 -0.00006 0.00013
In3 -0.00009 0.00022 -0.00030
In4 -0.00005 -0.00002 -0.00043

Ni3 moved by 0.00000 -0.01500 0.00001; energy -61341.932045
Si1 0.00009 -0.03165 -0.01533
Si2 -0.00008 -0.02348 -0.00770
Si3 -0.00002 -0.01231 0.01109
Si4 0.00001 -0.01099 0.01375
Si5 -0.00004 -0.00262 -0.00142
Si6 0.00004 -0.00182 0.00103
Ni1 0.00007 -0.00833 -0.01358
Ni2 -0.00002 -0.00537 -0.02267
Ni3 0.00013 0.29704 0.03668
Ni4 -0.00005 -0.19802 -0.00694
Ni5 -0.00006 -0.00280 0.00169
Ni6 -0.00008 0.00041 0.00266
In1 0.00005 -0.00034 0.00036
In2 0.00014 0.00005 -0.00037
In3 -0.00010 -0.00013 0.00006
In4 -0.00005 0.00037 0.00068

Ni3 moved by -0.00204 -0.00132 0.01480; energy -61341.933220
Si1 -0.01134 0.01494 0.01453
Si2 -0.00692 0.00554 0.01093
Si3 -0.00080 -0.01225 0.02187
Si4 -0.00063 -0.01704 0.03968
Si5 0.00009 0.00171 -0.00311
Si6 -0.00029 0.00003 0.00677
Ni1 0.00146 0.01636 0.02655
Ni2 0.00193 0.02662 0.04802
Ni3 0.01240 -0.01031 -0.14282
Ni4 0.00435 -0.02509 -0.03219
Ni5 0.00002 0.00125 0.00458
Ni6 -0.00038 -0.00092 0.00638
In1 -0.00005 0.00087 0.00042
In2 0.00023 -0.00045 0.00069
In3 -0.00011 0.00023 -0.00112
In4 0.00004 -0.00145 -0.00119

Ni3 moved by 0.00204 0.00132 -0.01480; energy -61341.933224
Si1 0.01198 -0.01513 -0.01415
Si2 0.00659 -0.00531 -0.01119
Si3 0.00080 0.01050 -0.01983
Si4 0.00052 0.01875 -0.04276
Si5 -0.00014 -0.00149 0.00255
Si6 0.00034 -0.00024 -0.00703
Ni1 -0.00141 -0.01756 -0.02859
Ni2 -0.00178 -0.02469 -0.04540
Ni3 -0.01258 0.00945 0.14290
Ni4 -0.00443 0.02492 0.03182
Ni5 -0.00012 -0.00129 -0.00343
Ni6 0.00023 0.00095 -0.00589
In1 0.00015 -0.00097 -0.00038
In2 0.00009 0.00046 -0.00095
In3 -0.00007 -0.00017 0.00085
In4 -0.00015 0.00182 0.00149

Ni4 moved by 0.01500 0.00000 0.00000; energy -61341.933605
Si1 0.05534 0.00146 -0.00055
Si2 0.08252 -0.00168 0.00100
Si3 0.00200 -0.00018 -0.00015
Si4 0.00598 -0.00005 0.00014
Si5 0.00104 0.00009 -0.00012
Si6 -0.00227 -0.00011 -0.00004
Ni1 -0.01406 -0.00013 -0.00016
Ni2 -0.01033 0.00016 0.00001
Ni3 -0.03237 -0.00006 -0.00002
Ni4 -0.09034 0.00028 -0.00057
Ni5 0.00263 0.00000 0.00045
Ni6 -0.00048 0.00005 0.00018
In1 0.00018 -0.00005 -0.00001
In2 0.00028 0.00000 -0.00015
In3 -0.00054 0.00005 -0.00017
In4 0.00041 0.00019 0.00015

Ni4 moved by -0.01500 0.00000 0.00000; energy -61341.933615
Si1 -0.05532 0.00151 -0.00061
Si2 -0.08248 -0.00197 0.00111
Si3 -0.00199 -0.00019 -0.00021
Si4 -0.00606 -0.00009 0.00016
Si5 -0.00110 0.00004 -0.00015
Si6 0.00233 -0.00010 0.00012
Ni1 0.01418 0.00004 -0.00009
Ni2 0.01037 0.00013 -0.00004
Ni3 0.03241 -0.00007 0.00001
Ni4 0.09027 0.00050 -0.00070
Ni5 -0.00272 0.00001 0.00048
Ni6 0.00031 -0.00003 0.00011
In1 -0.00008 0.00002 -0.00006
In2 0.00003 -0.00002 -0.00010
In3 0.00036 0.00007 -0.00012
In4 -0.00052 0.00013 0.00010

Ni4 moved by 0.00000 0.01500 -0.00001; energy -61341.932108
Si1 -0.00001 0.02622 -0.00777
Si2 0.00019 0.02859 -0.01576
Si3 -0.00002 0.01169 0.01834
Si4 0.00000 0.01024 0.00915
Si5 -0.00003 0.00196 0.00053
Si6 0.00005 0.00150 -0.00045
Ni1 0.00002 0.00786 -0.02465
Ni2 -0.00001 0.00616 -0.00757
Ni3 0.00000 0.19789 -0.00761
Ni4 -0.00014 -0.29402 0.03297
Ni5 -0.00003 -0.00061 0.00186
Ni6 -0.00007 0.00217 0.00141
In1 0.00003 0.00028 0.00030
In2 0.00017 -0.00012 -0.00043
In3 -0.00008 0.00012 -0.00002
In4 -0.00006 0.00010 -0.00029

Ni4 moved by 0.00000 -0.01500 0.00001; energy -61341.932054
Si1 0.00003 -0.02538 0.00716
Si2 -0.00015 -0.02901 0.01667
Si3 0.00003 -0.01186 -0.01733
Si4 -0.00007 -0.01050 -0.00988
Si5 -0.00003 -0.00179 -0.00090
Si6 0.00001 -0.00178 0.00054
Ni1 0.00010 -0.00783 0.02332
Ni2 0.00005 -0.00616 0.00840
Ni3 0.00005 -0.19823 0.00767
Ni4 0.00007 0.29401 -0.03360
Ni5 -0.00006 0.00058 -0.00105
Ni6 -0.00010 -0.00206 -0.00109
In1 0.00008 -0.00032 -0.00039
In2 0.00014 0.00011 0.00020
In3 -0.00010 -0.00002 -0.00023
In4 -0.00005 0.00023 0.00052

Ni4 moved by -0.00204 -0.00132 0.01480; energy -61341.933228
Si1 -0.00730 -0.01176 0.01130
Si2 -0.01175 -0.02215 0.01566
Si3 -0.00022 0.02107 0.04505
Si4 -0.00075 0.00889 0.01457
Si5 -0.00017 -0.00137 0.00554
Si6 0.00034 -0.00157 -0.00252
Ni1 0.00190 -0.02808 0.04835
Ni2 0.00150 -0.01330 0.02143
Ni3 0.00444 -0.01095 -0.03071
Ni4 0.01246 0.05801 -0.14067
Ni5 -0.00045 0.00012 0.00837
Ni6 0.00000 -0.00120 0.00249
In1 0.00006 -0.00058 0.00007
In2 0.00013 0.00071 0.00145
In3 -0.00007 0.00087 -0.00057
In4 -0.00012 0.00128 0.00018

Ni4 moved by 0.00204 0.00132 -0.01480; energy -61341.933160
Si1 0.00785 0.01233 -0.01106
Si2 0.01098 0.02149 -0.01589
Si3 0.00029 -0.01950 -0.04237
Si4 0.00069 -0.01021 -0.01589
Si5 0.00011 0.00159 -0.00573
Si6 -0.00030 0.00125 0.00269
Ni1 -0.00191 0.03006 -0.05190
Ni2 -0.00139 0.01240 -0.01968
Ni3 -0.00440 0.01074 0.03076
Ni4 -0.01226 -0.05940 0.14051
Ni5 0.00035 -0.00016 -0.00754
Ni6 -0.00015 0.00134 -0.00232
In1 0.00004 0.00056 -0.00020
In2 0.00018 -0.00073 -0.00171
In3 -0.00012 -0.00078 0.00025
In4 0.00002 -0.00099 0.00007

Ni5 moved by 0.01500 0.00000 0.00000; energy -61341.933204
Si1 0.00044 0.00012 0.00011
Si2 0.00116 -0.00011 -0.00014
Si3 0.07559 0.00146 -0.00148
Si4 0.00019 -0.00013 0.00002
Si5 -0.00054 0.00007 -0.00023
Si6 -0.00246 -0.00029 0.00002
Ni1 0.00047 -0.00006 -0.00025
Ni2 0.05482 -0.00111 -0.00052
Ni3 -0.00015 -0.00009 0.00002
Ni4 0.00264 -0.00005 -0.00016
Ni5 -0.14496 0.00010 0.00231
Ni6 0.00046 0.00008 0.00015
In1 -0.00122 0.00008 -0.00002
In2 -0.00093 -0.00003 -0.00012
In3 0.00008 0.00006 -0.00009
In4 0.01442 -0.00011 0.00040

Ni5 moved by -0.01500 0.00000 0.00000; energy -61341.933196
Si1 -0.00041 0.00008 0.00016
Si2 -0.00111 -0.00006 -0.00009
Si3 -0.07557 0.00128 -0.00149
Si4 -0.00026 -0.00005 0.00000
Si5 0.00048 0.00007 -0.00022
Si6 0.00251 -0.00034 -0.00017
Ni1 -0.00035 0.00001 -0.00036
Ni2 -0.05479 -0.00131 -0.00059
Ni3 0.00020 -0.00012 -0.00007
Ni4 -0.00272 -0.00008 -0.00009
Ni5 0.14488 0.00042 0.00241
Ni6 -0.00063 0.00004 0.00024
In1 0.00133 -0.00007 -0.00006
In2 0.00124 0.00004 -0.00011
In3 -0.00026 0.00003 -0.00014
In4 -0.01453 0.00005 0.00061

Ni5 moved by 0.00000 0.01500 -0.00001; energy -61341.933083
Si1 0.00002 0.00038 0.00049
Si2 0.00003 -0.00221 0.00148
Si3 0.00004 0.02707 -0.02228
Si4 -0.00005 -0.00014 0.00021
Si5 -0.00006 -0.00016 0.00005
Si6 0.00003 0.09680 -0.00546
Ni1 0.00005 -0.00032 -0.00073
Ni2 0.00010 0.04213 0.01911
Ni3 0.00004 0.00270 0.00149
Ni4 -0.00005 -0.00065 -0.00006
Ni5 -0.00018 -0.16524 0.00936
Ni6 -0.00008 0.00015 -0.00045
In1 0.00002 0.00136 0.00486
In2 0.00014 -0.00035 0.00009
In3 -0.00006 -0.00027 -0.00021
In4 0.00000 -0.00126 -0.00795

Ni5 moved by 0.00000 -0.01500 0.00001; energy -61341.933034
Si1 0.00000 -0.00020 -0.00018
Si2 0.00002 0.00201 -0.00205
Si3 -0.00003 -0.02699 0.02144
Si4 -0.00002 -0.00005 -0.00020
Si5 0.00001 0.00031 -0.00050
Si6 0.00003 -0.09422 0.00596
Ni1 0.00007 0.00028 0.00010
Ni2 -0.00007 -0.04195 -0.01984
Ni3 0.00001 -0.00289 -0.00159
Ni4 -0.00004 0.00055 -0.00023
Ni5 0.00009 0.16225 -0.00692
Ni6 -0.00009 -0.00002 0.00082
In1 0.00008 -0.00140 -0.00477
In2 0.00017 0.00035 -0.00034
In3 -0.00013 0.00036 -0.00004
In4 -0.00011 0.00162 0.00833

Ni5 moved by -0.00204 -0.00132 0.01480; energy -61341.933844
Si1 -0.00006 -0.00036 -0.00050
Si2 -0.00009 -0.00297 0.00477
Si3 -0.00982 -0.02739 0.02852
Si4 -0.00006 -0.00030 -0.00075
Si5 0.00004 0.00189 0.00027
Si6 0.00037 -0.00262 0.00089
Ni1 0.00000 -0.00200 0.00150
Ni2 -0.00728 0.01440 -0.00572
Ni3 0.00008 -0.00144 0.00371
Ni4 -0.00042 0.00141 0.00794
Ni5 0.01914 0.02231 -0.05342
Ni6 -0.00011 -0.00004 -0.00196
In1 0.00020 0.00184 0.00752
In2 0.00036 -0.00143 -0.00472
In3 -0.00015 0.00152 -0.00224
In4 -0.00219 -0.00482 0.01419

Ni5 moved by 0.00204 0.00132 -0.01480; energy -61341.933852
Si1 0.00007 0.00062 0.00067
Si2 0.00011 0.00219 -0.00615
Si3 0.01079 0.02821 -0.02875
Si4 -0.00002 0.00015 0.00077
Si5 -0.00010 -0.00174 -0.00077
Si6 -0.00033 0.00213 -0.00121
Ni1 0.00013 0.00192 -0.00209
Ni2 0.00760 -0.01404 0.00613
Ni3 -0.00002 0.00141 -0.00381
Ni4 0.00033 -0.00157 -0.00822
Ni5 -0.02021 -0.02261 0.05509
Ni6 -0.00006 0.00016 0.00229
In1 -0.00008 -0.00164 -0.00695
In2 -0.00004 0.00141 0.00439
In3 -0.00004 -0.00140 0.00197
In4 0.00185 0.00481 -0.01336

Ni6 moved by 0.01500 0.00000 0.00000; energy -61341.933414
Si1 0.00086 -0.00002 0.00006
Si2 0.00081 0.00002 -0.00010
Si3 0.00021 -0.00013 0.00006
Si4 0.05382 0.00104 0.00147
Si5 -0.00030 0.00000 -0.00015
Si6 0.00005 -0.00013 0.00002
Ni1 0.03921 -0.00092 0.00017
Ni2 -0.00013 0.00010 0.00008
Ni3 0.00243 -0.00010 -0.00001
Ni4 -0.00044 -0.00007 -0.00010
Ni5 0.00050 0.00000 0.00053
Ni6 -0.11454 0.00028 -0.00141
In1 0.00082 0.00001 -0.00007
In2 0.00059 -0.00004 -0.00008
In3 0.01617 -0.00016 -0.00054
In4 -0.00006 0.00012 0.00007

Ni6 moved by -0.01500 0.00000 0.00000; energy -61341.933442
Si1 -0.00084 -0.00001 0.00019
Si2 -0.00076 0.00004 -0.00010
Si3 -0.00020 -0.00013 0.00001
Si4 -0.05389 0.00099 0.00110
Si5 0.00024 -0.00005 -0.00015
Si6 0.00001 -0.00014 -0.00003
Ni1 -0.03910 -0.00110 0.00050
Ni2 0.00017 0.00014 0.00012
Ni3 -0.00238 -0.00008 -0.00005
Ni4 0.00035 -0.00010 -0.00015
Ni5 -0.00059 -0.00001 0.00042
Ni6 0.11438 0.00055 -0.00122
In1 -0.00071 -0.00004 -0.00004
In2 -0.00028 0.00007 -0.00015
In3 -0.01636 -0.00033 -0.00065
In4 -0.00004 0.00020 0.00017

Ni6 moved by 0.00000 0.01500 -0.00001; energy -61341.933194
Si1 0.00002 -0.00245 0.00158
Si2 0.00003 0.00006 -0.00077
Si3 0.00000 0.00026 -0.00026
Si4 -0.00001 0.02048 0.01652
Si5 -0.00008 0.09396 0.00949
Si6 0.00000 -0.00054 0.00102
Ni1 0.00015 0.02645 -0.01830
Ni2 -0.00001 0.00013 0.00022
Ni3 -0.00002 -0.00046 -0.00102
Ni4 0.00000 0.00204 -0.00122
Ni5 -0.00002 0.00007 0.00041
Ni6 -0.00020 -0.14803 -0.01197
In1 0.00008 0.00150 -0.00062
In2 0.00016 0.00333 -0.00563
In3 -0.00005 0.00311 0.01018
In4 -0.00006 0.00008 0.00037

Ni6 moved by 0.00000 -0.01500 0.00001; energy -61341.933185
Si1 0.00000 0.00250 -0.00119
Si2 0.00001 -0.00004 0.00053
Si3 0.00001 -0.00051 0.00030
Si4 -0.00006 -0.02037 -0.01581
Si5 0.00001 -0.09093 -0.00936
Si6 0.00006 0.00026 -0.00102
Ni1 -0.00003 -0.02643 0.01855
Ni2 0.00004 0.00014 0.00003
Ni3 0.00006 0.00029 0.00097
Ni4 -0.00008 -0.00218 0.00097
Ni5 -0.00006 -0.00010 0.00059
Ni6 0.00003 0.14496 0.01059
In1 0.00003 -0.00153 0.00053
In2 0.00015 -0.00332 0.00504
In3 -0.00014 -0.00297 -0.01061
In4 -0.00005 0.00024 -0.00011

Ni6 moved by -0.00204 -0.00132 0.01480; energy -61341.933824
Si1 -0.00013 0.00872 -0.00447
Si2 -0.00009 -0.00118 -0.00049
Si3 -0.00006 -0.00083 0.00139
Si4 -0.00765 0.01736 0.02503
Si5 -0.00001 -0.00836 -0.00123
Si6 0.00006 0.00202 -0.00454
Ni1 -0.00539 -0.01996 0.00229
Ni2 0.00001 0.00221 0.00334
Ni3 -0.00028 -0.00244 0.00596
Ni4 0.00004 0.00102 0.00250
Ni5 -0.00017 -0.00067 -0.00168
Ni6 0.01582 0.00184 -0.05326
In1 0.00001 0.00012 -0.00082
In2 0.00002 -0.00271 0.00960
In3 -0.00210 0.00361 0.01638
In4 -0.00009 -0.00075 0.00001

Ni6 moved by 0.00204 0.00132 -0.01480; energy -61341.933910
Si1 0.00015 -0.00883 0.00510
Si2 0.00013 0.00128 0.00037
Si3 0.00007 0.00059 -0.00138
Si4 0.00688 -0.01666 -0.02477
Si5 -0.00003 0.00815 0.00099
Si6 0.00000 -0.00233 0.00460
Ni1 0.00514 0.01944 -0.00304
Ni2 0.00002 -0.00195 -0.00315
Ni3 0.00032 0.00226 -0.00605
Ni4 -0.00013 -0.00108 -0.00272
Ni5 0.00008 0.00061 0.00270
Ni6 -0.01516 -0.00171 0.05442
In1 0.00010 -0.00008 0.00056
In2 0.00027 0.00311 -0.01086
In3 0.00217 -0.00385 -0.01709
In4 -0.00001 0.00105 0.00032

In1 moved by 0.01500 0.00000 0.00000; energy -61341.934058
Si1 0.00011 0.00006 0.00007
Si2 0.00042 0.00001 -0.00004
Si3 0.00005 -0.00014 -0.00001
Si4 0.00045 -0.00005 0.00000
Si5 -0.00183 0.00006 -0.00025
Si6 -0.00057 -0.00021 0.00020
Ni1 -0.00014 -0.00001 -0.00033
Ni2 -0.00011 0.00014 0.00011
Ni3 0.00050 -0.00009 -0.00005
Ni4 0.00009 -0.00008 -0.00014
Ni5 -0.00132 -0.00002 0.00046
Ni6 0.00068 0.00009 0.00028
In1 -0.03169 0.00062 0.00009
In2 0.01081 -0.00002 -0.00001
In3 -0.00299 0.00005 -0.00011
In4 0.02555 -0.00040 -0.00026

In1 moved by -0.01500 0.00000 0.00000; energy -61341.934040
Si1 -0.00008 0.00009 0.00020
Si2 -0.00037 0.00002 -0.00015
Si3 -0.00004 -0.00014 0.00004
Si4 -0.00052 -0.00014 0.00003
Si5 0.00177 0.00008 -0.00023
Si6 0.00063 -0.00013 0.00010
Ni1 0.00026 -0.00003 -0.00034
Ni2 0.00015 0.00014 0.00009
Ni3 -0.00045 -0.00009 0.00002
Ni4 -0.00017 -0.00004 -0.00019
Ni5 0.00123 0.00004 0.00053
Ni6 -0.00085 0.00004 0.00015
In1 0.03179 -0.00012 -0.00031
In2 -0.01050 0.00029 0.00044
In3 0.00280 0.00007 -0.00025
In4 -0.02565 -0.00008 -0.00013

In1 moved by 0.00000 0.01500 -0.00001; energy -61341.933790
Si1 0.00003 0.00001 0.00016
Si2 -0.00002 0.00032 -0.00028
Si3 0.00004 -0.00012 0.00042
Si4 -0.00005 0.00002 -0.00059
Si5 -0.00001 0.00001 0.00156
Si6 -0.00008 0.00622 -0.01659
Ni1 0.00006 -0.00007 0.00111
Ni2 0.00000 -0.00038 -0.00173
Ni3 0.00003 0.00024 0.00095
Ni4 -0.00008 0.00023 -0.00072
Ni5 0.00003 0.00140 0.00233
Ni6 -0.00005 0.00157 0.00044
In1 0.00042 -0.06692 -0.00071
In2 -0.00001 0.00480 0.01234
In3 -0.00005 0.00057 -0.00628
In4 -0.00026 0.05208 0.00759

In1 moved by 0.00000 -0.01500 0.00001; energy -61341.933775
Si1 -0.00001 0.00012 0.00010
Si2 0.00006 -0.00031 0.00008
Si3 -0.00003 -0.00015 -0.00039
Si4 -0.00002 -0.00020 0.00062
Si5 -0.00005 0.00014 -0.00197
Si6 0.00013 -0.00665 0.01620
Ni1 0.00006 0.00004 -0.00175
Ni2 0.00004 0.00063 0.00198
Ni3 0.00002 -0.00039 -0.00097
Ni4 -0.00001 -0.00036 0.00040
Ni5 -0.00012 -0.00136 -0.00145
Ni6 -0.00011 -0.00146 -0.00004
In1 -0.00033 0.06766 0.00177
In2 0.00032 -0.00499 -0.01239
In3 -0.00014 -0.00037 0.00611
In4 0.00017 -0.05234 -0.00830

In1 moved by -0.00204 -0.00132 0.01480; energy -61341.933642
Si1 -0.00002 0.00053 0.00044
Si2 -0.00003 -0.00010 0.00125
Si3 -0.00002 -0.00095 0.00549
Si4 -0.00007 0.00013 0.00182
Si5 0.00012 -0.00123 -0.00301
Si6 0.00019 -0.01746 0.03255
Ni1 0.00012 -0.00055 -0.00344
Ni2 0.00002 0.00104 0.00250
Ni3 -0.00004 -0.00051 0.00025
Ni4 -0.00003 0.00027 0.00006
Ni5 0.00014 0.00446 0.00765
Ni6 -0.00021 -0.00064 -0.00048
In1 0.00457 0.00412 -0.08328
In2 -0.00158 0.01212 0.01799
In3 0.00042 -0.00837 0.02359
In4 -0.00358 0.00714 -0.00338

In1 moved by 0.00204 0.00132 -0.01480; energy -61341.933674
Si1 0.00005 -0.00036 -0.00018
Si2 0.00008 0.00009 -0.00148
Si3 0.00003 0.00071 -0.00552
Si4 0.00000 -0.00034 -0.00182
Si5 -0.00018 0.00139 0.00244
Si6 -0.00019 0.01827 -0.03463
Ni1 0.00000 0.00053 0.00276
Ni2 0.00003 -0.00077 -0.00231
Ni3 0.00008 0.00033 -0.00032
Ni4 -0.00005 -0.00037 -0.00037
Ni5 -0.00023 -0.00483 -0.00736
Ni6 0.00003 0.00077 0.00108
In1 -0.00441 -0.00513 0.08434
In2 0.00173 -0.01172 -0.01784
In3 -0.00056 0.00804 -0.02276
In4 0.00359 -0.00662 0.00398

In2 moved by 0.01500 0.00000 0.00000; energy -61341.934100
Si1 -0.00001 0.00011 0.00008
Si2 0.00018 -0.00001 -0.00008
Si3 -0.00041 -0.00018 0.00001
Si4 0.00021 -0.00012 0.00002
Si5 -0.00330 0.00003 -0.00021
Si6 0.00160 -0.00010 -0.00013
Ni1 -0.00044 -0.00005 -0.00032
Ni2 -0.00037 0.00014 0.00014
Ni3 0.00000 -0.00007 0.00007
Ni4 0.00008 -0.00005 -0.00016
Ni5 -0.00112 -0.00002 0.00055
Ni6 0.00036 0.00008 -0.00001
In1 0.01071 -0.00031 -0.00061
In2 -0.02454 0.00036 0.00031
In3 0.01997 0.00006 0.00013
In4 -0.00290 0.00013 0.00022

In2 moved by -0.01500 0.00000 0.00000; energy -61341.934103
Si1 0.00004 0.00004 0.00017
Si2 -0.00014 0.00002 -0.00013
Si3 0.00043 -0.00007 0.00001
Si4 -0.00028 -0.00007 0.00005
Si5 0.00325 0.00007 -0.00036
Si6 -0.00154 -0.00020 0.00012
Ni1 0.00056 0.00000 -0.00024
Ni2 0.00041 0.00013 0.00015
Ni3 0.00005 -0.00010 -0.00007
Ni4 -0.00017 -0.00007 -0.00015
Ni5 0.00104 0.00000 0.00045
Ni6 -0.00052 0.00008 0.00012
In1 -0.01061 0.00001 -0.00017
In2 0.02485 0.00002 -0.00025
In3 -0.02015 -0.00002 0.00015
In4 0.00280 0.00016 0.00013

In2 moved by 0.00000 0.01500 -0.00001; energy -61341.933798
Si1 -0.00007 0.00022 0.00012
Si2 -0.00004 0.00016 0.00008
Si3 -0.00003 -0.00017 -0.00015
Si4 0.00001 0.00044 -0.00039
Si5 0.00000 0.00304 0.01442
Si6 0.00007 -0.00024 0.00076
Ni1 0.00015 0.00044 -0.00164
Ni2 0.00007 0.00051 0.00121
Ni3 0.00004 -0.00015 -0.00048
Ni4 -0.00003 -0.00017 0.00055
Ni5 -0.00008 -0.00037 -0.00097
Ni6 -0.00014 0.00337 -0.00233
In1 -0.00011 0.00496 0.01234
In2 0.00033 -0.06173 -0.01564
In3 -0.00015 0.04728 -0.00339
In4 -0.00002 0.00241 -0.00449

In2 moved by 0.00000 -0.01500 0.00001; energy -61341.933846
Si1 0.00009 -0.00005 0.00016
Si2 0.00009 -0.00015 -0.00029
Si3 0.00004 -0.00009 0.00019
Si4 -0.00008 -0.00067 0.00043
Si5 -0.00006 -0.00309 -0.01477
Si6 -0.00001 -0.00006 -0.00076
Ni1 -0.00002 -0.00045 0.00101
Ni2 -0.00002 -0.00024 -0.00097
Ni3 0.00001 -0.00004 0.00046
Ni4 -0.00005 0.00006 -0.00089
Ni5 -0.00001 0.00033 0.00197
Ni6 -0.00003 -0.00328 0.00299
In1 0.00022 -0.00483 -0.01262
In2 -0.00002 0.06180 0.01447
In3 -0.00005 -0.04709 0.00397
In4 -0.00009 -0.00215 0.00465

In2 moved by -0.00204 -0.00132 0.01480; energy -61341.933732
Si1 0.00002 0.00001 0.00018
Si2 0.00000 -0.00008 -0.00120
Si3 0.00008 -0.00043 0.00193
Si4 -0.00008 0.00000 0.00575
Si5 0.00042 0.01408 0.02651
Si6 -0.00021 0.00080 -0.00048
Ni1 0.00008 -0.00020 0.00329
Ni2 0.00011 0.00000 -0.00154
Ni3 0.00001 0.00017 0.00087
Ni4 -0.00008 -0.00036 0.00133
Ni5 0.00010 0.00023 -0.00388
Ni6 -0.00010 -0.00578 0.01073
In1 -0.00153 0.01159 0.01767
In2 0.00374 -0.00951 -0.07578
In3 -0.00295 -0.00176 -0.00203
In4 0.00040 -0.00875 0.01665

In2 moved by 0.00204 0.00132 -0.01480; energy -61341.933735
Si1 0.00000 0.00011 0.00009
Si2 0.00005 0.00010 0.00101
Si3 -0.00007 0.00016 -0.00188
Si4 0.00001 -0.00019 -0.00564
Si5 -0.00043 -0.01314 -0.02539
Si6 0.00028 -0.00107 0.00034
Ni1 0.00004 0.00017 -0.00389
Ni2 -0.00006 0.00026 0.00181
Ni3 0.00004 -0.00033 -0.00088
Ni4 0.00000 0.00024 -0.00164
Ni5 -0.00019 -0.00025 0.00494
Ni6 -0.00006 0.00533 -0.00929
In1 0.00180 -0.01203 -0.01813
In2 -0.00351 0.00944 0.07426
In3 0.00265 0.00177 0.00149
In4 -0.00054 0.00943 -0.01722

In3 moved by 0.01500 0.00000 0.00000; energy -61341.933903
Si1 0.00067 0.00007 0.00012
Si2 0.00042 0.00000 -0.00007
Si3 -0.00009 -0.00012 0.00003
Si4 0.00199 -0.00011 0.00003
Si5 0.01772 -0.00013 0.00018
Si6 0.00001 -0.00014 -0.00006
Ni1 -0.00238 -0.00005 -0.00038
Ni2 0.00016 0.00014 0.00013
Ni3 0.00029 -0.00008 0.00001
Ni4 -0.00049 -0.00005 -0.00019
Ni5 0.00013 0.00003 0.00046
Ni6 0.01618 0.00040 0.00080
In1 -0.00284 0.00003 0.00014
In2 0.02022 -0.00016 -0.00043
In3 -0.05244 0.00003 -0.00088
In4 0.00045 0.00014 0.00011

In3 moved by -0.01500 0.00000 0.00000; energy -61341.933883
Si1 -0.00065 0.00007 0.00015
Si2 -0.00037 0.00001 -0.00017
Si3 0.00010 -0.00013 0.00000
Si4 -0.00207 -0.00003 -0.00004
Si5 -0.01778 -0.00016 0.00017
Si6 0.00005 -0.00014 0.00004
Ni1 0.00250 0.00003 -0.00041
Ni2 -0.00012 0.00012 0.00016
Ni3 -0.00025 -0.00009 -0.00003
Ni4 0.00041 -0.00007 -0.00011
Ni5 -0.00021 -0.00004 0.00052
Ni6 -0.01634 0.00031 0.00063
In1 0.00295 -0.00006 -0.00007
In2 -0.01990 -0.00006 -0.00027
In3 0.05225 0.00010 -0.00070
In4 -0.00056 0.00017 0.00012

In3 moved by 0.00000 0.01500 -0.00001; energy -61341.933789
Si1 0.00006 0.00035 0.00028
Si2 0.00007 -0.00066 -0.00038
Si3 0.00003 0.00005 -0.00021
Si4 -0.00008 0.00451 0.00196
Si5 -0.00005 0.00947 -0.01345
Si6 -0.00002 0.00074 -0.00005
Ni1 0.00001 0.00097 -0.00173
Ni2 0.00000 0.00008 0.00048
Ni3 -0.00001 0.00010 0.00021
Ni4 -0.00005 0.00000 0.00068
Ni5 -0.00003 -0.00033 0.00193
Ni6 0.00000 0.00304 0.00438
In1 0.00004 0.00039 -0.00835
In2 0.00019 0.04708 0.00191
In3 -0.00012 -0.06567 0.01074
In4 -0.00005 -0.00011 0.00160

In3 moved by 0.00000 -0.01500 0.00001; energy -61341.933796
Si1 -0.00004 -0.00019 -0.00001
Si2 -0.00002 0.00066 0.00016
Si3 -0.00002 -0.00031 0.00027
Si4 0.00001 -0.00472 -0.00183
Si5 0.00000 -0.00931 0.01323
Si6 0.00007 -0.00103 0.00006
Ni1 0.00012 -0.00099 0.00091
Ni2 0.00004 0.00018 -0.00020
Ni3 0.00005 -0.00026 -0.00022
Ni4 -0.00003 -0.00013 -0.00101
Ni5 -0.00006 0.00030 -0.00097
Ni6 -0.00016 -0.00303 -0.00372
In1 0.00006 -0.00055 0.00823
In2 0.00012 -0.04729 -0.00295
In3 -0.00007 0.06622 -0.01062
In4 -0.00006 0.00044 -0.00133

In3 moved by -0.00204 -0.00132 0.01480; energy -61341.933662
Si1 -0.00006 0.00004 0.00302
Si2 0.00000 -0.00018 0.00113
Si3 0.00008 0.00008 0.00097
Si4 -0.00032 0.00061 0.00669
Si5 -0.00253 -0.01377 0.00966
Si6 -0.00005 0.00067 0.00038
Ni1 0.00039 -0.00325 0.02535
Ni2 -0.00005 0.00154 -0.00138
Ni3 0.00000 -0.00028 -0.00102
Ni4 0.00000 0.00003 -0.00064
Ni5 -0.00004 -0.00008 -0.00175
Ni6 -0.00238 0.01030 0.01775
In1 0.00049 -0.00593 0.02278
In2 -0.00253 -0.00772 -0.00228
In3 0.00713 0.01624 -0.08270
In4 -0.00013 0.00171 0.00205

In3 moved by 0.00204 0.00132 -0.01480; energy -61341.933668
Si1 0.00008 0.00013 -0.00269
Si2 0.00004 0.00018 -0.00132
Si3 -0.00007 -0.00031 -0.00092
Si4 0.00025 -0.00080 -0.00652
Si5 0.00227 0.01344 -0.00975
Si6 0.00012 -0.00098 -0.00035
Ni1 -0.00023 0.00294 -0.02390
Ni2 0.00008 -0.00128 0.00160
Ni3 0.00005 0.00011 0.00102
Ni4 -0.00008 -0.00016 0.00032
Ni5 -0.00005 0.00004 0.00272
Ni6 0.00195 -0.00970 -0.01684
In1 -0.00043 0.00639 -0.02393
In2 0.00295 0.00785 0.00229
In3 -0.00696 -0.01640 0.08010
In4 0.00003 -0.00144 -0.00184

In4 moved by 0.01500 0.00000 0.00000; energy -61341.933888
Si1 0.00029 0.00005 0.00019
Si2 0.00035 0.00001 -0.00015
Si3 0.00327 -0.00010 0.00009
Si4 0.00014 -0.00009 0.00001
Si5 0.00016 0.00010 -0.00023
Si6 0.01393 -0.00043 -0.00036
Ni1 0.00001 0.00000 -0.00030
Ni2 -0.00417 0.00014 0.00017
Ni3 -0.00059 -0.00009 0.00000
Ni4 0.00042 -0.00006 -0.00017
Ni5 0.01443 0.00023 0.00000
Ni6 -0.00009 0.00006 0.00014
In1 0.02565 0.00019 0.00011
In2 -0.00269 0.00003 -0.00010
In3 0.00041 0.00006 -0.00012
In4 -0.05151 -0.00010 0.00070

In4 moved by -0.01500 0.00000 0.00000; energy -61341.933913
Si1 -0.00027 0.00012 0.00010
Si2 -0.00031 -0.00003 -0.00008
Si3 -0.00326 -0.00009 0.00004
Si4 -0.00021 -0.00010 0.00002
Si5 -0.00021 0.00004 -0.00020
Si6 -0.01387 -0.00037 -0.00041
Ni1 0.00011 -0.00003 -0.00035
Ni2 0.00421 0.00016 0.00024
Ni3 0.00064 -0.00009 -0.00003
Ni4 -0.00051 -0.00005 -0.00015
Ni5 -0.01451 0.00012 0.00010
Ni6 -0.00007 0.00008 0.00023
In1 -0.02555 0.00062 0.00037
In2 0.00300 -0.00004 -0.00027
In3 -0.00060 0.00005 -0.00010
In4 0.05140 -0.00037 0.00050

In4 moved by 0.00000 0.01500 -0.00001; energy -61341.933792
Si1 0.00004 -0.00004 0.00012
Si2 0.00005 -0.00028 -0.00059
Si3 0.00000 0.00542 -0.00127
Si4 -0.00006 0.00003 0.00068
Si5 0.00002 -0.00035 -0.00152
Si6 0.00010 0.01092 0.01271
Ni1 0.00006 -0.00002 -0.00052
Ni2 0.00004 0.00185 0.00716
Ni3 0.00002 -0.00028 -0.00168
Ni4 -0.00002 -0.00011 0.00099
Ni5 -0.00013 -0.00152 -0.00459
Ni6 -0.00012 -0.00002 -0.00075
In1 -0.00012 0.05247 0.01200
In2 0.00014 0.00230 -0.00907
In3 -0.00011 -0.00022 0.00145
In4 0.00010 -0.07013 -0.01511

In4 moved by 0.00000 -0.01500 0.00001; energy -61341.933731
Si1 -0.00002 0.00017 0.00015
Si2 0.00000 0.00030 0.00035
Si3 0.00002 -0.00569 0.00124
Si4 -0.00001 -0.00023 -0.00065
Si5 -0.00007 0.00049 0.00113
Si6 -0.00005 -0.01127 -0.01305
Ni1 0.00006 0.00000 -0.00011
Ni2 0.00000 -0.00148 -0.00681
Ni3 0.00003 0.00010 0.00167
Ni4 -0.00007 0.00001 -0.00131
Ni5 0.00004 0.00135 0.00546
Ni6 -0.00004 0.00014 0.00109
In1 0.00021 -0.05196 -0.01125
In2 0.00017 -0.00224 0.00897
In3 -0.00008 0.00032 -0.00169
In4 -0.00019 0.06999 0.01480

In4 moved by -0.00204 -0.00132 0.01480; energy -61341.933769
Si1 -0.00004 0.00040 0.00205
Si2 -0.00004 0.00058 0.00225
Si3 -0.00050 -0.00167 0.00749
Si4 -0.00006 0.00029 0.00054
Si5 -0.00002 0.00038 -0.00132
Si6 -0.00173 0.01043 0.00980
Ni1 0.00012 0.00074 -0.00134
Ni2 0.00062 0.00555 0.02857
Ni3 0.00007 -0.00062 -0.00127
Ni4 -0.00008 -0.00045 -0.00025
Ni5 -0.00199 -0.00772 0.01364
Ni6 -0.00013 0.00031 0.00010
In1 -0.00354 0.00318 -0.00418
In2 0.00060 -0.00492 0.01761
In3 -0.00017 0.00154 0.00185
In4 0.00690 -0.00801 -0.07554

In4 moved by 0.00204 0.00132 -0.01480; energy -61341.933658
Si1 0.00006 -0.00025 -0.00181
Si2 0.00009 -0.00057 -0.00252
Si3 0.00052 0.00147 -0.00761
Si4 -0.00001 -0.00048 -0.00048
Si5 -0.00004 -0.00023 0.00089
Si6 0.00196 -0.01108 -0.01001
Ni1 0.00001 -0.00077 0.00076
Ni2 -0.00062 -0.00579 -0.03058
Ni3 -0.00002 0.00044 0.00123
Ni4 0.00000 0.00033 -0.00010
Ni5 0.00214 0.00809 -0.01334
Ni6 -0.00004 -0.00018 0.00020
In1 0.00352 -0.00334 0.00380
In2 -0.00026 0.00450 -0.01703
In3 -0.00002 -0.00140 -0.00202
In4 -0.00728 0.00927 0.07862
```

The force constants are Φ(iα, jβ) = −ΔF(jβ)/Δu(iα), with the forces at rest taken off. In the first cell the force on Si1 changes by -0.21227 eV/Å along its shift, so its spring that way is 0.21227/0.015 = 14.151 eV/Å² from this one sense. The two senses are averaged, and symmetry supplies the other atoms.

An exact Φ is symmetric, and each row sums to zero over the atoms, since moving the whole crystal costs nothing. The raw one is asymmetric by 0.00018 eV/Å² in root mean square and 0.0014 at most, and its sums miss zero by up to 8.1e-05. Both faults were taken out. That repair, weighted by the masses and applied to a mode's eigenvector, measures the mode's noise, which is taken as no less than the root-mean-square asymmetry divided by the mode's mean mass, weighted by the squared displacements. For the lowest mode its size is 3.68e-06 eV/Å²/amu, which is worth 521.47 × √3.68e-06 = 1.0 cm⁻¹. A mode whose frequency is under its own noise can't be told from zero.

Each site's own block of Φ gives the springs that hold it when all other atoms stand still, and the frequencies at which it would rattle alone:

| Site | Atoms | Principal springs (eV/Å²) | Lone frequencies (cm⁻¹) |
| --- | --- | --- | --- |
| Si1 | 1 | 4.39 7.87 14.15 | 206 276 370 |
| Si2 | 1 | 4.69 7.78 13.69 | 213 275 364 |
| Si3 | 1 | 8.30 9.72 11.79 | 283 307 338 |
| Si4 | 1 | 7.53 8.74 11.56 | 270 291 335 |
| Si5 | 1 | 6.14 9.43 11.63 | 244 302 336 |
| Si6 | 1 | 6.98 8.86 11.67 | 260 293 336 |
| Ni1 | 1 | 8.37 9.70 11.08 | 197 212 227 |
| Ni2 | 1 | 8.80 9.37 12.12 | 202 208 237 |
| Ni3 | 1 | 6.19 9.30 20.38 | 169 208 307 |
| Ni4 | 1 | 6.02 8.84 20.05 | 167 202 305 |
| Ni5 | 1 | 3.58 9.66 10.96 | 129 212 225 |
| Ni6 | 1 | 3.61 7.63 9.86 | 129 188 214 |
| In1 | 1 | 2.12 4.48 5.67 | 71 103 116 |
| In2 | 1 | 1.65 3.50 5.77 | 62 91 117 |
| In3 | 1 | 3.49 4.04 5.80 | 91 98 117 |
| In4 | 1 | 3.43 3.94 6.03 | 90 97 120 |

### The modes

Dividing Φ by the square roots of the two masses gives the dynamical matrix, whose eigenvalues are the squared frequencies. Three are the crystal's rigid translations, which leaves 45 optical modes. The matrix was first split by the point group's representations, so that each mode has a label however close two frequencies lie. By symmetry the optical modes are 45A, allowed in both Raman and infrared spectra.

For the highest mode the eigenvalue is 0.5844 eV/Å²/amu, and 521.47 × √0.5844 = 398.6 cm⁻¹. The number of atoms that take part is the inverse of the sum of the squares of their shares of the kinetic energy.

| Mode | cm⁻¹ | THz | Symmetry | Allowed in | Atoms taking part | Kinetic energy and motion |
| --- | --- | --- | --- | --- | --- | --- |
| 1 | 41.5 | 1.24 | A | Raman and infrared | 5.9 | In 75%, Ni 17% |
| 2 | 45.1 | 1.35 | A | Raman and infrared | 4.1 | In 64%, Ni 25% |
| 3 | 45.8 | 1.37 | A | Raman and infrared | 5.1 | In 85% |
| 4 | 53.2 | 1.59 | A | Raman and infrared | 8.1 | In 57%, Ni 29% |
| 5 | 76.4 | 2.29 | A | Raman and infrared | 7.9 | In 45%, Ni 41% |
| 6 | 80.4 | 2.41 | A | Raman and infrared | 7.9 | Ni 59%, In 25%, Si 16% |
| 7 | 86.2 | 2.58 | A | Raman and infrared | 6.2 | In 48%, Ni 43% |
| 8 | 86.8 | 2.60 | A | Raman and infrared | 7.6 | Ni 54%, In 32% |
| 9 | 96.4 | 2.89 | A | Raman and infrared | 5.0 | In 75%, Ni 21% |
| 10 | 106.6 | 3.20 | A | Raman and infrared | 11.9 | Ni 46%, In 28%, Si 26% |
| 11 | 108.0 | 3.24 | A | Raman and infrared | 4.8 | In 71%, Ni 23% |
| 12 | 109.6 | 3.29 | A | Raman and infrared | 6.7 | In 56%, Ni 37% |
| 13 | 112.6 | 3.38 | A | Raman and infrared | 5.2 | In 80%, Ni 17% |
| 14 | 119.2 | 3.57 | A | Raman and infrared | 7.2 | In 46%, Ni 44% |
| 15 | 122.6 | 3.68 | A | Raman and infrared | 6.3 | Ni 61%, In 29% |
| 16 | 126.9 | 3.80 | A | Raman and infrared | 6.6 | Ni 52%, In 42% |
| 17 | 129.7 | 3.89 | A | Raman and infrared | 2.2 | Ni 97% |
| 18 | 132.2 | 3.96 | A | Raman and infrared | 5.4 | In 80%, Ni 16% |
| 19 | 147.4 | 4.42 | A | Raman and infrared | 7.4 | In 47%, Ni 40% |
| 20 | 152.6 | 4.57 | A | Raman and infrared | 8.6 | In 51%, Ni 37% |
| 21 | 188.1 | 5.64 | A | Raman and infrared | 2.7 | Ni 84%, Si 15% |
| 22 | 193.0 | 5.79 | A | Raman and infrared | 6.1 | Ni 75% |
| 23 | 199.6 | 5.98 | A | Raman and infrared | 3.2 | Ni 75%, Si 24% |
| 24 | 214.2 | 6.42 | A | Raman and infrared | 5.9 | Ni 83%, Si 17% |
| 25 | 219.3 | 6.57 | A | Raman and infrared | 6.8 | Si 65%, Ni 33% |
| 26 | 229.7 | 6.89 | A | Raman and infrared | 6.3 | Ni 62%, Si 38% |
| 27 | 237.7 | 7.13 | A | Raman and infrared | 5.7 | Si 58%, Ni 40%; stretches Ni–Si |
| 28 | 242.1 | 7.26 | A | Raman and infrared | 5.2 | Si 61%, Ni 37% |
| 29 | 256.2 | 7.68 | A | Raman and infrared | 5.6 | Si 55%, Ni 43% |
| 30 | 262.5 | 7.87 | A | Raman and infrared | 4.7 | Si 71%, Ni 26% |
| 31 | 263.1 | 7.89 | A | Raman and infrared | 2.8 | Si 74%, Ni 26%; stretches Ni–Si |
| 32 | 282.1 | 8.46 | A | Raman and infrared | 6.1 | Si 77%, Ni 23%; stretches Ni–Si |
| 33 | 282.7 | 8.47 | A | Raman and infrared | 3.3 | Si 73%, Ni 27%; stretches Ni–Si |
| 34 | 287.5 | 8.62 | A | Raman and infrared | 3.8 | Si 86%; stretches Ni–Si |
| 35 | 319.7 | 9.58 | A | Raman and infrared | 3.2 | Si 77%, Ni 23%; stretches Ni–Si |
| 36 | 332.1 | 9.96 | A | Raman and infrared | 2.6 | Si 85%; stretches Ni–Si |
| 37 | 353.9 | 10.61 | A | Raman and infrared | 4.2 | Si 83%, Ni 17%; stretches Ni–Si |
| 38 | 354.5 | 10.63 | A | Raman and infrared | 5.4 | Si 82%, Ni 18%; stretches Ni–Si |
| 39 | 366.8 | 11.00 | A | Raman and infrared | 3.5 | Si 74%, Ni 26%; stretches Ni–Si |
| 40 | 372.8 | 11.18 | A | Raman and infrared | 3.5 | Si 75%, Ni 25%; stretches Ni–Si |
| 41 | 377.3 | 11.31 | A | Raman and infrared | 4.8 | Si 85%; stretches Ni–Si |
| 42 | 378.3 | 11.34 | A | Raman and infrared | 4.6 | Si 85%; stretches Ni–Si |
| 43 | 388.9 | 11.66 | A | Raman and infrared | 1.8 | Si 93%; stretches Ni–Si |
| 44 | 397.4 | 11.91 | A | Raman and infrared | 2.4 | Ni 93% |
| 45 | 398.6 | 11.95 | A | Raman and infrared | 2.1 | Si 78%, Ni 22%; stretches Ni–Si |

The eigenvectors of the lowest and highest modes follow, weighted by mass and of unit length, with one partner of any degenerate set:

| Atom | 41 cm⁻¹ (A) | 45 cm⁻¹ (A) | 46 cm⁻¹ (A) | 397 cm⁻¹ (A) | 399 cm⁻¹ (A) |
| --- | --- | --- | --- | --- | --- |
| Si1 | 0.057 0.000 0.001 | 0.156 0.001 -0.001 | -0.011 0.027 -0.026 | 0.020 0.045 0.087 | 0.813 -0.001 -0.002 |
| Si2 | 0.000 0.000 0.000 | 0.163 0.002 -0.002 | -0.013 0.040 -0.024 | 0.003 -0.042 0.089 | 0.335 0.002 -0.003 |
| Si3 | -0.101 -0.002 0.000 | 0.142 0.008 0.000 | -0.014 0.105 -0.005 | 0.000 0.019 -0.133 | -0.025 -0.001 0.003 |
| Si4 | 0.147 0.002 0.000 | 0.100 -0.006 0.000 | -0.004 -0.061 -0.004 | -0.002 0.005 -0.089 | -0.054 0.000 0.002 |
| Si5 | 0.172 0.002 0.000 | 0.103 -0.008 0.000 | -0.004 -0.093 0.010 | 0.002 -0.100 -0.032 | 0.077 0.002 0.000 |
| Si6 | -0.109 -0.002 0.000 | 0.129 0.010 0.000 | -0.014 0.133 -0.019 | 0.000 0.118 -0.034 | 0.030 -0.001 0.000 |
| Ni1 | 0.245 0.003 0.001 | 0.160 -0.009 -0.001 | -0.006 -0.106 -0.014 | -0.004 0.008 0.091 | -0.157 0.000 -0.001 |
| Ni2 | -0.148 -0.003 0.000 | 0.215 0.013 -0.002 | -0.022 0.173 -0.032 | -0.001 -0.010 0.081 | -0.087 0.000 -0.001 |
| Ni3 | 0.070 0.000 0.000 | 0.239 0.002 -0.001 | -0.018 0.043 -0.012 | -0.007 -0.675 -0.061 | -0.326 0.015 0.001 |
| Ni4 | 0.013 0.000 0.000 | 0.253 0.002 0.001 | -0.021 0.048 0.011 | -0.005 0.667 -0.051 | -0.278 -0.015 0.002 |
| Ni5 | -0.166 -0.003 0.002 | 0.206 0.015 0.000 | -0.021 0.188 0.007 | 0.000 -0.060 0.009 | 0.020 0.001 0.000 |
| Ni6 | 0.239 0.004 0.000 | 0.120 -0.012 0.002 | -0.003 -0.144 0.038 | 0.001 0.043 0.003 | 0.024 -0.001 0.000 |
| In1 | -0.499 -0.012 -0.002 | -0.409 0.033 0.000 | 0.023 0.406 -0.026 | 0.000 -0.002 0.008 | 0.000 0.000 0.000 |
| In2 | 0.279 0.012 -0.001 | -0.668 -0.039 0.007 | 0.058 -0.502 0.116 | 0.000 0.001 0.007 | 0.000 0.000 0.000 |
| In3 | 0.439 0.012 0.001 | -0.143 -0.040 -0.005 | 0.024 -0.508 -0.068 | 0.000 0.001 -0.006 | -0.005 0.000 0.000 |
| In4 | -0.481 -0.012 0.001 | -0.025 0.035 -0.001 | -0.011 0.386 0.013 | 0.000 -0.004 -0.006 | -0.003 0.000 0.000 |

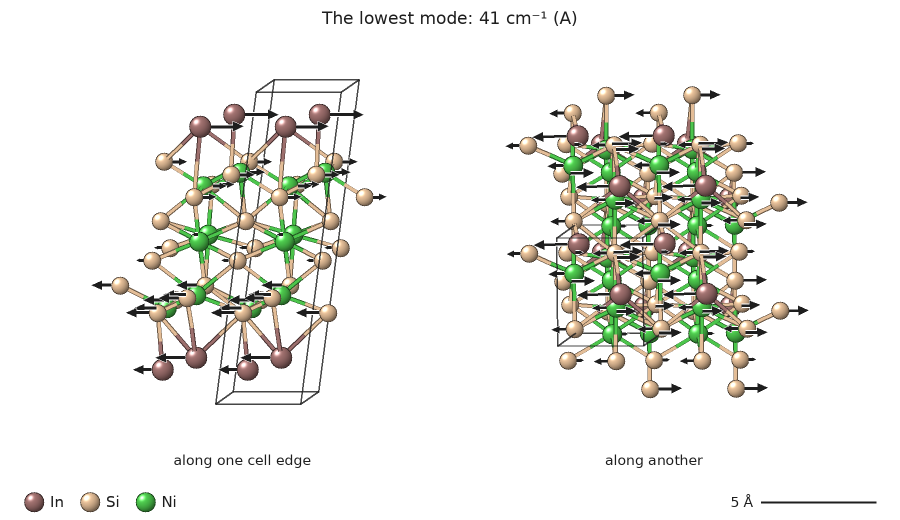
The lowest mode of polymorph S9 of In2Ni3Si3, at 41 cm⁻¹ (A). Its kinetic energy and motion: In 75%, Ni 17%. The arrows give the atoms' displacements, much enlarged and seen along two edges of the cell. Those under 15% of the largest are left out.

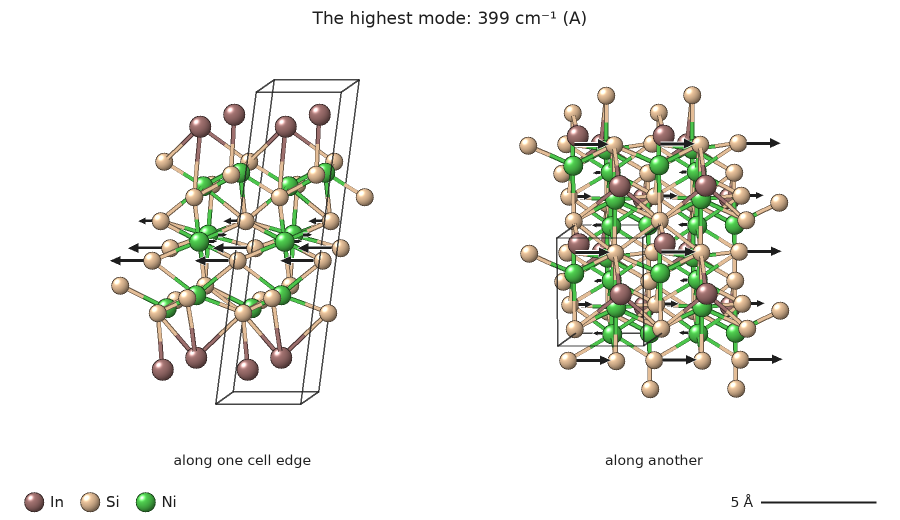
The highest mode of polymorph S9 of In2Ni3Si3, at 399 cm⁻¹ (A). Its kinetic energy and motion: Si 78%, Ni 22%; stretches Ni–Si. The arrows give the atoms' displacements, much enlarged and seen along two edges of the cell. Those under 15% of the largest are left out.

### Convergence and error bars

To test the settings, a mode was frozen in, by 0.03 Å for the atom that moves most, in both senses. The table has its normal coordinate Q in Å √amu, and the returned forces projected on it, in eV/(Å √amu). The frequency is 521.47 times the root of (F₋ − F₊)/2Q.

| Mode | k-mesh | Cutoff (eV) | Q | F₊ | F₋ | cm⁻¹ |
| --- | --- | --- | --- | --- | --- | --- |
| 41 cm⁻¹ (A) | 10×8×3 | 500 | 0.64363 | -0.004080 | 0.004072 | 41.50 |
| 41 cm⁻¹ (A) | 14×11×4 | 500 | 0.64363 | -0.004119 | 0.004111 | 41.70 |
| 41 cm⁻¹ (A) | 10×8×3 | 650 | 0.64363 | -0.004080 | 0.004072 | 41.50 |
| 399 cm⁻¹ (A) | 10×8×3 | 500 | 0.19563 | -0.114381 | 0.114591 | 398.92 |
| 399 cm⁻¹ (A) | 14×11×4 | 500 | 0.19563 | -0.114538 | 0.114107 | 398.63 |
| 399 cm⁻¹ (A) | 10×8×3 | 650 | 0.19563 | -0.114376 | 0.114587 | 398.91 |

So the mode at 41 cm⁻¹ (A) moves by 0.20 for the finer mesh, 0.00 for the higher cutoff, 0.01 for freezing the mode in place of single atoms and 0.01 for the noise in the force constants, which add in quadrature to ±0.2 cm⁻¹.

So the mode at 399 cm⁻¹ (A) moves by 0.29 for the finer mesh, 0.01 for the higher cutoff, 0.27 for freezing the mode in place of single atoms and 0.01 for the noise in the force constants, which add in quadrature to ±0.4 cm⁻¹.

The error bars are numerical, and rounded up. They leave out the functional's own error, which is usually the larger, and all effects of temperature.

### Against the learned potential

The search for structures calculated the same modes in its learned interatomic potential, which is neither PET-MAD nor PET-OMat, and returned the frequencies in the last column.

| Place | DFT (cm⁻¹) | Potential (cm⁻¹) |
| --- | --- | --- |
| 1 | 41 | 39 |
| 2 | 45 | 42 |
| 3 | 46 | 45 |
| 4 | 53 | 55 |
| 5 | 76 | 72 |
| 6 | 80 | 84 |
| 7 | 86 | 85 |
| 8 | 87 | 86 |
| 9 | 96 | 96 |
| 10 | 107 | 110 |
| 11 | 108 | 112 |
| 12 | 110 | 112 |
| 13 | 113 | 113 |
| 14 | 119 | 116 |
| 15 | 123 | 121 |
| 16 | 127 | 132 |
| 17 | 130 | 138 |
| 18 | 132 | 139 |
| 19 | 147 | 146 |
| 20 | 153 | 156 |
| 21 | 188 | 183 |
| 22 | 193 | 186 |
| 23 | 200 | 194 |
| 24 | 214 | 206 |
| 25 | 219 | 218 |
| 26 | 230 | 226 |
| 27 | 238 | 233 |
| 28 | 242 | 240 |
| 29 | 256 | 253 |
| 30 | 263 | 254 |
| 31 | 263 | 263 |
| 32 | 282 | 269 |
| 33 | 283 | 280 |
| 34 | 288 | 292 |
| 35 | 320 | 313 |
| 36 | 332 | 326 |
| 37 | 354 | 344 |
| 38 | 354 | 349 |
| 39 | 367 | 358 |
| 40 | 373 | 365 |
| 41 | 377 | 370 |
| 42 | 378 | 372 |
| 43 | 389 | 394 |
| 44 | 397 | 395 |
| 45 | 399 | 407 |

Paired in order of frequency, the learned potential's 45 optical modes differ from DFT's by 5 cm⁻¹ in root mean square, and by 14 at most. Above 100 cm⁻¹ the potential is 1.3% lower at the median. Its lowest is 39 cm⁻¹ and its highest 407. Each method is on its own relaxed cell.

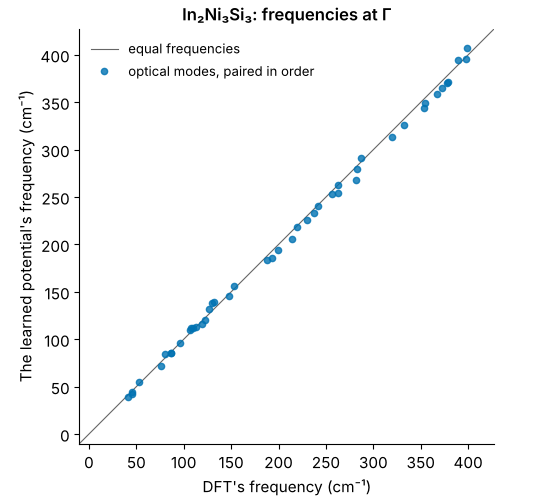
The optical frequencies at Γ of polymorph S9 of In2Ni3Si3, in the learned potential against DFT, paired in order of frequency and not by symmetry. An imaginary frequency is drawn as negative.


```
Our DFT code, r²SCAN+rVV10, a relaxation of the cell and the atoms: 16 atoms (P1 at rest), 10×8×3 k-points, 500 eV, 8 s on one NVIDIA H100 GPU
Our DFT code, r²SCAN+rVV10, the forces and stress at rest: 16 atoms (P1 at rest), 10×8×3 k-points, 500 eV, 4 s on one NVIDIA H100 GPU
Our DFT code, r²SCAN+rVV10, the forces of a displaced cell: 16 atoms (P1 at rest), 10×8×3 k-points, 500 eV, 4 s (median of 96 runs) on one NVIDIA H100 GPU
Our DFT code, r²SCAN+rVV10, the forces of a frozen mode: 16 atoms (P1 at rest), 10×8×3 k-points, 500 eV, 4 s (median of 4 runs) on one NVIDIA H100 GPU
Our DFT code, r²SCAN+rVV10, the forces of a frozen mode: 16 atoms (P1 at rest), 14×11×4 k-points, 500 eV, 6 s (median of 4 runs) on one NVIDIA H100 GPU
Our DFT code, r²SCAN+rVV10, the forces of a frozen mode: 16 atoms (P1 at rest), 10×8×3 k-points, 650 eV, 5 s (median of 4 runs) on one NVIDIA H100 GPU
```

### Limits

Only Γ was calculated, so these modes say nothing of distortions that enlarge the cell. They are harmonic, at 0 K.

## Isotope shifts of the vibrations: polymorph S9 of In2Ni3Si3

The modes are from r²SCAN+rVV10, in our DFT code. The log of the vibrations tells of the occupations.

Changing an isotope changes the masses and leaves the force constants alone, so the shifts show which atoms each line belongs to. The dynamical matrix was built again from the force constants that were calculated for the vibrations at Γ, with each of the elements below in turn given another mass, and modes were paired by the overlap of their eigenvectors. A star marks a pair whose squared overlap is under 0.7, where the new mass mixes neighbouring modes and the shift means little. The masses are physical constants.

| Element | Usual mass (amu) | Substituted mass (amu) |
| --- | --- | --- |
| Si | 28.085 | 29.974 |
| Ni | 58.693 | 61.928 |

| cm⁻¹ | Symmetry | Si's share (%), and shift with ³⁰Si (cm⁻¹) | Ni's share (%), and shift with ⁶²Ni (cm⁻¹) |
| --- | --- | --- | --- |
| 41.5 | A | 8, -0.11 | 17, -0.20 |
| 45.1 | A | 11, -0.16 | 25, -0.30 |
| 45.8 | A | 5, -0.07 | 11, -0.13 |
| 53.2 | A | 14, -0.25 | 29, -0.41 |
| 76.4 | A | 15, -0.37 | 41, -0.84 |
| 80.4 | A | 16, -0.44 | 59, -1.28 |
| 86.2 | A | 8, -0.25 | 43, -1.05 |
| 86.8 | A | 13, -0.39 | 54, -1.29 |
| 96.4 | A | 5, -0.15 | 21, -0.51 |
| 106.6 | A | 26, -0.91 | 46, -1.34 |
| 108.0 | A | 6, -0.21 | 23, -0.68 |
| 109.6 | A | 8, -0.28 | 37, -1.04 |
| 112.6 | A | 4, -0.14 | 17, -0.49 |
| 119.2 | A | 11, -0.44 | 44, -1.59 |
| 122.6 | A | 10, -0.42 | 61, -1.87 |
| 126.9 | A | 6, -0.25 | 52, -1.79 |
| 129.7 | A | 2, -0.11 | 97, -3.32 |
| 132.2 | A | 4, -0.17 | 16, -0.47 |
| 147.4 | A | 13, -0.69 | 40, -1.66 |
| 152.6 | A | 12, -0.56 | 37, -1.35 |
| 188.1 | A | 15, -0.99 | 84, -4.23 |
| 193.0 | A | 15, -1.00 | 75, -3.90 |
| 199.6 | A | 24, -1.64 | 75, -4.05 |
| 214.2 | A | 17, -1.33 | 83, -4.77 |
| 219.3 | A | 65, -4.51 | 33, -2.00 |
| 229.7 | A | 38, -2.90 | 62, -3.80 |
| 237.7 | A | 58, -4.54 | 40, -2.57 |
| 242.1 | A | 61, -4.84 | 37, -2.51 |
| 256.2 | A | 55, -4.69 | 43, -2.90 |
| 262.5 | A | 71, -5.78 | 26, -1.66 |
| 263.1 | A | 74, -6.16 | 26, -1.77 |
| 282.1 | A | 77, -6.76 | 23, -1.64 |
| 282.7 | A | 73, -6.53 | 27, -2.02 |
| 287.5 | A | 86, -7.85 | 14, -1.02 |
| 319.7 | A | 77, -7.86 | 23, -1.94 |
| 332.1 | A | 85, -8.78 | 15, -1.17 |
| 353.9 | A | 83, -9.52 | 17, -1.65 |
| 354.5 | A | 82, -9.09 | 18, -1.52 |
| 366.8 | A | 74, -8.69 | 26, -2.47 |
| 372.8 | A | 75, -8.94 | 25, -2.56 |
| 377.3 | A | 85, -10.30 | 15, -1.51 |
| 378.3 | A | 85, -10.18 | 15, -1.40 |
| 388.9 | A | 93, -11.53 | 7, -0.79 |
| 397.4 | A | 7, -0.72 | 93, -9.54 |
| 398.6 | A | 78, -9.89 | 22, -2.20 |

For a small change of mass, or a mode that the element dominates, and unless the mode mixes with a near one of its own symmetry, a shift is close to ω[√(1 − s(1 − m/m′)) − 1], where m and m′ are the two masses and s is the element's share of the kinetic energy. That is exact for a diatomic molecule, and for any mode to first order in the change of mass. For the mode at 389 cm⁻¹ (A) with ³⁰Si that is 388.9 × [√(1 − 0.925 × 0.0630) − 1] = -11.50 cm⁻¹, against -11.53 from the whole matrix. The shifts are harmonic, and leave out the change of volume and the disorder of a mixture of isotopes.

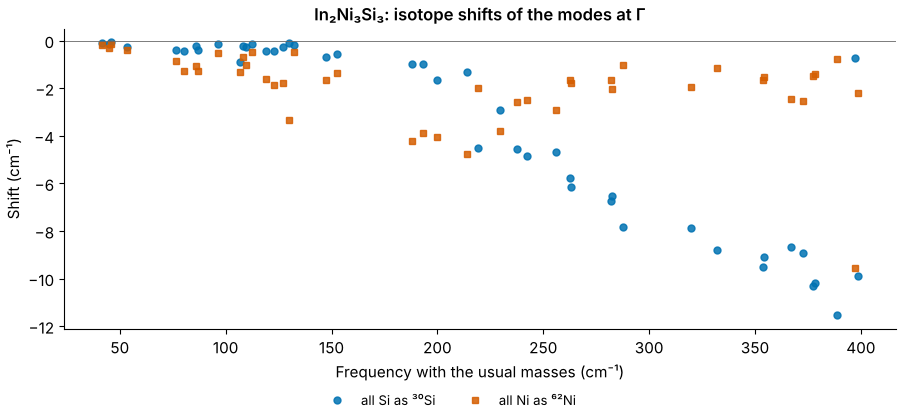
How far each real mode at Γ of polymorph S9 of In2Ni3Si3 moves when all atoms of one element are given another isotope's mass.

## The vibrations under pressure: polymorph S9 of In2Ni3Si3

The modes are from r²SCAN+rVV10, in our DFT code. The log of the vibrations tells of the occupations.

Pressure shortens bonds and usually raises their frequencies, and a mode that falls instead may point to a coming distortion. The elastic constants and the atoms' shifts under strain, from strained cells, gave the cell and the atoms for a small pressure of each sign. Each of those cells then had its force constants calculated as the relaxed one had, by displacements of 0.015 Å in r²SCAN+rVV10, in our DFT code.

The relaxed cell was strained in each of the six ways, in both senses, with the atoms held at their fractional places. The stress in GPa, positive in tension, and the forces in eV/Å are from r²SCAN+rVV10 on a mesh of 11×8×3 k-points. Shears are engineering strains, and tensors are listed as xx, yy, zz, yz, xz and xy. Our DFT code returned:

```
strain xx +1%
stress 2.4185 0.8672 0.7677 -0.0162 0.0176 -0.0198
Si1 0.00011 0.01693 0.02743
Si2 -0.00064 0.01476 -0.02687
Si3 0.00215 -0.01945 0.06420
Si4 -0.00027 -0.00206 -0.06572
Si5 0.00148 0.05468 0.04821
Si6 -0.00248 0.05653 -0.06070
Ni1 -0.00080 -0.00660 -0.02095
Ni2 -0.00026 0.01992 0.01605
Ni3 -0.00005 -0.01808 -0.02642
Ni4 -0.00025 -0.02146 0.02774
Ni5 -0.00002 -0.03619 -0.06291
Ni6 0.00114 -0.03255 0.07026
In1 -0.00040 -0.01767 0.01507
In2 0.00091 -0.02310 -0.01037
In3 -0.00139 0.00224 0.03547
In4 0.00077 0.01210 -0.03049

strain xx -1%
stress -2.4865 -1.0639 -0.8994 0.0354 0.0321 -0.0183
Si1 -0.00057 -0.02219 -0.02036
Si2 -0.00069 -0.03299 0.00801
Si3 0.00295 0.05335 -0.06570
Si4 -0.00053 0.02200 0.06638
Si5 0.00157 -0.07010 -0.03634
Si6 -0.00532 -0.06349 0.04574
Ni1 -0.00019 0.01819 0.02370
Ni2 0.00005 0.01149 -0.02737
Ni3 -0.00056 0.02301 0.02245
Ni4 -0.00034 0.00254 -0.01768
Ni5 0.00160 0.02106 0.07452
Ni6 0.00122 0.03082 -0.07908
In1 -0.00218 0.02227 0.00048
In2 0.00187 0.00175 0.02010
In3 -0.00143 0.01229 -0.02598
In4 0.00255 -0.03001 0.01113

strain yy +1%
stress 1.0257 2.4936 0.7886 0.0072 0.0287 -0.0160
Si1 -0.00070 -0.00529 0.00850
Si2 -0.00084 -0.01502 -0.00740
Si3 0.00257 0.03386 0.00838
Si4 -0.00034 -0.00395 -0.00639
Si5 0.00164 -0.05811 0.03093
Si6 -0.00401 -0.05206 -0.03363
Ni1 0.00006 -0.00651 -0.00017
Ni2 -0.00013 -0.02136 -0.00343
Ni3 -0.00031 -0.00488 -0.01534
Ni4 -0.00019 -0.01998 0.01365
Ni5 0.00109 0.06858 -0.03004
Ni6 0.00058 0.08870 0.03459
In1 -0.00116 -0.01464 -0.01546
In2 0.00158 -0.00938 0.01613
In3 -0.00135 0.00966 0.00832
In4 0.00152 0.01035 -0.00864

strain yy -1%
stress -0.9081 -2.9708 -0.8918 0.0088 0.0204 -0.0231
Si1 0.00010 0.00163 -0.00192
Si2 -0.00065 -0.00350 -0.01010
Si3 0.00263 -0.00357 -0.00611
Si4 -0.00047 0.02418 0.00321
Si5 0.00155 0.05169 -0.01150
Si6 -0.00374 0.05324 0.01304
Ni1 -0.00086 0.01740 -0.00138
Ni2 -0.00007 0.05596 -0.00329
Ni3 -0.00027 0.00765 0.00923
Ni4 -0.00049 -0.00013 -0.00153
Ni5 0.00060 -0.09005 0.03488
Ni6 0.00157 -0.09875 -0.03832
In1 -0.00134 0.01928 0.03201
In2 0.00129 -0.01235 -0.00820
In3 -0.00151 0.00555 0.00438
In4 0.00165 -0.02823 -0.01440

strain zz +1%
stress 0.8624 0.7483 1.6966 0.1015 0.0242 -0.0206
Si1 0.00012 -0.02997 -0.00270
Si2 -0.00077 -0.01913 -0.00117
Si3 0.00246 0.00067 -0.07009
Si4 -0.00049 0.00263 0.06901
Si5 0.00138 0.00610 0.04571
Si6 -0.00447 0.00503 -0.02689
Ni1 -0.00059 -0.00333 0.07735
Ni2 -0.00004 0.01192 -0.07043
Ni3 -0.00044 0.01984 0.01466
Ni4 -0.00075 0.01905 0.00329
Ni5 0.00091 -0.00784 -0.04514
Ni6 0.00150 -0.00591 -0.00162
In1 -0.00190 0.03947 -0.02587
In2 0.00186 -0.00940 0.05412
In3 -0.00109 0.00521 0.06333
In4 0.00231 -0.03433 -0.08356

strain zz -1%
stress -0.8046 -0.9267 -1.9218 -0.0990 0.0247 -0.0189
Si1 -0.00062 0.02747 0.01738
Si2 -0.00061 0.00316 -0.02628
Si3 0.00257 0.03095 0.08620
Si4 -0.00010 0.01738 -0.08640
Si5 0.00180 -0.01616 -0.02966
Si6 -0.00305 -0.00707 0.00458
Ni1 -0.00002 0.01217 -0.08313
Ni2 -0.00019 0.01879 0.06399
Ni3 -0.00033 -0.01803 -0.02245
Ni4 0.00037 -0.04204 0.00947
Ni5 0.00039 -0.00818 0.05356
Ni6 0.00062 0.00223 0.00364
In1 -0.00070 -0.03715 0.04666
In2 0.00091 -0.01349 -0.05244
In3 -0.00195 0.01111 -0.05649
In4 0.00092 0.01885 0.07137

strain yz +2%
stress -0.0093 -0.0924 0.0636 1.1396 0.0201 -0.0131
Si1 -0.00045 0.07208 -0.03899
Si2 -0.00107 -0.07648 -0.03030
Si3 0.00277 0.02760 -0.02334
Si4 -0.00037 -0.00073 -0.03908
Si5 0.00231 0.05889 -0.00182
Si6 -0.00399 -0.06522 -0.02131
Ni1 0.00041 -0.01084 -0.03545
Ni2 0.00081 0.04613 -0.04206
Ni3 -0.00079 -0.00630 0.03097
Ni4 -0.00008 -0.01166 0.07743
Ni5 -0.00010 -0.07050 0.03693
Ni6 0.00009 0.03364 0.03642
In1 -0.00185 -0.05532 0.03370
In2 0.00181 0.04918 0.03722
In3 -0.00137 0.00581 -0.00209
In4 0.00186 0.00372 -0.01823

strain yz -2%
stress 0.0938 -0.0910 -0.3357 -1.1465 0.0301 -0.0244
Si1 0.00014 -0.07518 0.04374
Si2 -0.00041 0.06092 0.01118
Si3 0.00223 0.00184 0.04399
Si4 -0.00046 0.01794 0.02073
Si5 0.00123 -0.07280 0.01137
Si6 -0.00352 0.06040 0.00403
Ni1 -0.00092 0.01997 0.02518
Ni2 -0.00064 -0.01660 0.03876
Ni3 -0.00029 0.01318 -0.03434
Ni4 -0.00057 -0.00515 -0.06929
Ni5 0.00151 0.05300 -0.02921
Ni6 0.00165 -0.03577 -0.03543
In1 -0.00093 0.05799 -0.01280
In2 0.00121 -0.06799 -0.03029
In3 -0.00162 0.00980 0.00934
In4 0.00138 -0.02155 0.00304

strain xz +2%
stress -0.0326 -0.0553 -0.0989 0.0039 1.1060 0.0907
Si1 0.09387 -0.00352 0.00909
Si2 -0.08822 -0.00799 -0.01551
Si3 0.11879 0.01601 0.00184
Si4 -0.10506 0.00986 -0.00228
Si5 0.15475 -0.00539 0.00785
Si6 -0.13288 -0.00479 -0.00645
Ni1 -0.12006 0.00537 -0.00228
Ni2 0.12353 0.01715 -0.00726
Ni3 -0.03790 0.00255 -0.00336
Ni4 0.03240 -0.00887 0.00526
Ni5 -0.14812 -0.00852 0.00357
Ni6 0.10109 -0.00154 0.00486
In1 -0.01263 0.00616 0.00350
In2 -0.00812 -0.01031 0.00422
In3 0.07127 0.00691 0.00188
In4 -0.04272 -0.01309 -0.00492

strain xz -2%
stress -0.0053 -0.0727 -0.0970 0.0143 -1.0600 -0.1232
Si1 -0.09413 -0.00341 0.00792
Si2 0.08685 -0.00744 -0.01231
Si3 -0.11395 0.01668 0.00050
Si4 0.10436 0.01159 -0.00077
Si5 -0.15197 -0.00877 0.00798
Si6 0.12483 -0.00497 -0.00742
Ni1 0.11904 0.00578 -0.00268
Ni2 -0.12430 0.01598 -0.00237
Ni3 0.03737 0.00283 -0.00357
Ni4 -0.03285 -0.00985 0.00605
Ni5 0.15002 -0.00756 0.00169
Ni6 -0.09887 -0.00119 -0.00018
In1 0.01052 0.00338 0.00301
In2 0.01089 -0.00919 0.00408
In3 -0.07379 0.00552 0.00236
In4 0.04598 -0.00941 -0.00429

strain xy +2%
stress -0.0588 -0.0886 -0.0638 0.0165 0.1300 1.6383
Si1 0.01838 -0.00173 0.00041
Si2 0.02081 -0.00885 -0.00816
Si3 -0.03175 0.01465 -0.00065
Si4 -0.00124 0.00844 0.00010
Si5 0.07279 -0.00725 0.00559
Si6 0.06908 -0.00037 -0.00618
Ni1 0.01063 0.00623 0.00543
Ni2 0.05711 0.01492 -0.01053
Ni3 -0.05669 0.00148 -0.00243
Ni4 -0.04392 -0.01136 0.00647
Ni5 -0.04510 -0.00609 0.00747
Ni6 -0.03620 -0.00119 -0.00510
In1 -0.02185 0.00651 0.01039
In2 -0.05283 -0.01208 0.00274
In3 -0.01153 0.00888 0.00391
In4 0.05233 -0.01218 -0.00946

strain xy -2%
stress -0.0542 -0.1005 -0.0604 0.0057 -0.0880 -1.6683
Si1 -0.01864 -0.00099 0.00043
Si2 -0.02225 -0.01050 -0.00731
Si3 0.03671 0.01587 -0.00214
Si4 0.00031 0.00795 0.00057
Si5 -0.06980 -0.00552 0.00539
Si6 -0.07672 -0.00215 -0.00853
Ni1 -0.01131 0.00540 0.00436
Ni2 -0.05735 0.01627 -0.00956
Ni3 0.05593 0.00128 -0.00314
Ni4 0.04323 -0.01016 0.00621
Ni5 0.04655 -0.00694 0.01027
Ni6 0.03842 -0.00146 -0.00453
In1 0.01939 0.00524 0.00938
In2 0.05554 -0.01239 0.00339
In3 0.00905 0.00804 0.00536
In4 -0.04907 -0.00994 -0.01014
```

### The squeezed cell

Its vectors, as rows in Å, are:

```
 3.7551  -0.0001   0.0001
-0.0008   4.7121   0.0040
-1.8657  -1.1911  13.4381
```

It returned this stress in GPa, positive in tension:

```
-1.1141   0.0035  -0.0005
 0.0035  -1.1382  -0.0035
-0.0005  -0.0035  -1.1675
```

So its pressure is +1.1390 GPa from the relaxed cell's 0.0009, at a volume -1.20% from it. The largest force left on an atom is 8.6 meV/Å. Its displaced cells returned these forces in eV/Å, with the shifts in Å:

```
at rest
Si1 0.00010 -0.00399 -0.00031
Si2 0.00020 0.00215 -0.00130
Si3 -0.00001 -0.00055 -0.00128
Si4 -0.00011 0.00242 0.00146
Si5 -0.00023 0.00096 -0.00251
Si6 -0.00040 -0.00010 -0.00306
Ni1 0.00067 0.00103 0.00351
Ni2 -0.00016 0.00170 -0.00315
Ni3 -0.00002 -0.00169 -0.00040
Ni4 -0.00003 0.00069 -0.00111
Ni5 0.00007 -0.00256 -0.00152
Ni6 -0.00025 -0.00156 0.00561
In1 -0.00029 0.00388 -0.00177
In2 0.00036 -0.00306 0.00569
In3 -0.00007 -0.00155 0.00849
In4 0.00019 0.00223 -0.00835

Si1 moved by 0.01500 0.00000 0.00000
Si1 -0.21727 -0.00436 -0.00100
Si2 0.01983 0.00222 -0.00113
Si3 0.00112 -0.00054 -0.00127
Si4 0.00517 0.00246 0.00140
Si5 0.00306 0.00091 -0.00245
Si6 0.00094 -0.00013 -0.00301
Ni1 0.03820 0.00092 0.00195
Ni2 0.00155 0.00167 -0.00319
Ni3 0.08872 0.00024 0.00103
Ni4 0.05636 -0.00085 -0.00035
Ni5 0.00052 -0.00253 -0.00157
Ni6 0.00065 -0.00154 0.00552
In1 -0.00019 0.00391 -0.00179
In2 0.00037 -0.00313 0.00572
In3 0.00052 -0.00150 0.00849
In4 0.00046 0.00225 -0.00836

Si1 moved by -0.01500 0.00000 0.00000
Si1 0.21748 -0.00439 -0.00105
Si2 -0.01944 0.00216 -0.00122
Si3 -0.00114 -0.00058 -0.00122
Si4 -0.00540 0.00244 0.00140
Si5 -0.00352 0.00094 -0.00257
Si6 -0.00174 -0.00007 -0.00313
Ni1 -0.03685 0.00095 0.00221
Ni2 -0.00188 0.00169 -0.00312
Ni3 -0.08877 0.00032 0.00084
Ni4 -0.05642 -0.00085 -0.00022
Ni5 -0.00037 -0.00255 -0.00154
Ni6 -0.00116 -0.00156 0.00557
In1 -0.00039 0.00386 -0.00176
In2 0.00034 -0.00299 0.00568
In3 -0.00067 -0.00159 0.00846
In4 -0.00009 0.00222 -0.00832

Si1 moved by 0.00000 0.01500 0.00001
Si1 0.00016 -0.09669 -0.02869
Si2 0.00019 0.02543 0.00094
Si3 -0.00003 -0.00221 -0.00162
Si4 -0.00009 0.01209 0.00225
Si5 -0.00028 0.00375 0.00540
Si6 -0.00031 -0.00051 -0.00326
Ni1 0.00059 0.00363 0.00301
Ni2 -0.00010 0.00177 -0.00302
Ni3 -0.00008 0.03057 0.01873
Ni4 -0.00006 0.02665 -0.01085
Ni5 0.00009 -0.00223 -0.00192
Ni6 -0.00026 -0.00397 0.01419
In1 -0.00032 0.00380 -0.00133
In2 0.00041 -0.00283 0.00573
In3 -0.00006 -0.00139 0.00844
In4 0.00014 0.00217 -0.00799

Si1 moved by 0.00000 -0.01500 -0.00001
Si1 0.00005 0.08895 0.02561
Si2 0.00020 -0.02115 -0.00231
Si3 0.00000 0.00112 -0.00090
Si4 -0.00013 -0.00723 0.00045
Si5 -0.00018 -0.00177 -0.01057
Si6 -0.00048 0.00031 -0.00286
Ni1 0.00075 -0.00161 0.00412
Ni2 -0.00023 0.00161 -0.00322
Ni3 0.00003 -0.03347 -0.01874
Ni4 0.00000 -0.02599 0.00932
Ni5 0.00005 -0.00289 -0.00119
Ni6 -0.00025 0.00087 -0.00296
In1 -0.00027 0.00396 -0.00225
In2 0.00030 -0.00332 0.00567
In3 -0.00009 -0.00170 0.00860
In4 0.00023 0.00232 -0.00877

Si1 moved by -0.00205 -0.00131 0.01480
Si1 0.03009 -0.02201 -0.09047
Si2 -0.00250 -0.00133 0.00627
Si3 -0.00021 -0.00070 0.01006
Si4 -0.00082 0.00299 -0.00521
Si5 -0.00059 0.01236 0.02120
Si6 -0.00054 0.00063 0.00031
Ni1 -0.00409 0.00372 0.02728
Ni2 -0.00042 0.00343 -0.00043
Ni3 -0.01244 0.01100 0.01361
Ni4 -0.00801 -0.00948 0.01036
Ni5 -0.00002 -0.00225 -0.00217
Ni6 -0.00043 -0.00008 0.00015
In1 -0.00036 0.00396 -0.00159
In2 0.00031 -0.00298 0.00572
In3 -0.00018 -0.00146 0.01143
In4 0.00020 0.00218 -0.00652

Si1 moved by 0.00205 0.00131 -0.01480
Si1 -0.02952 0.01519 0.09222
Si2 0.00286 0.00535 -0.00865
Si3 0.00019 -0.00037 -0.01251
Si4 0.00061 0.00178 0.00845
Si5 0.00013 -0.01096 -0.02717
Si6 -0.00027 -0.00075 -0.00643
Ni1 0.00622 -0.00202 -0.02154
Ni2 0.00008 -0.00003 -0.00580
Ni3 0.01176 -0.01427 -0.01462
Ni4 0.00740 0.01050 -0.01266
Ni5 0.00017 -0.00288 -0.00092
Ni6 -0.00005 -0.00286 0.01071
In1 -0.00022 0.00378 -0.00193
In2 0.00041 -0.00312 0.00562
In3 0.00003 -0.00165 0.00541
In4 0.00017 0.00229 -0.01019

Si2 moved by 0.01500 0.00000 0.00000
Si1 0.01974 -0.00393 -0.00040
Si2 -0.21048 0.00158 -0.00047
Si3 0.00503 -0.00056 -0.00123
Si4 0.00133 0.00242 0.00140
Si5 0.00077 0.00100 -0.00247
Si6 0.00307 -0.00013 -0.00306
Ni1 0.00171 0.00103 0.00353
Ni2 0.03919 0.00153 -0.00178
Ni3 0.05153 -0.00304 -0.00113
Ni4 0.08476 0.00272 -0.00261
Ni5 0.00126 -0.00255 -0.00146
Ni6 0.00059 -0.00154 0.00562
In1 0.00014 0.00383 -0.00180
In2 0.00057 -0.00312 0.00569
In3 0.00030 -0.00151 0.00851
In4 0.00049 0.00227 -0.00835

Si2 moved by -0.01500 0.00000 0.00000
Si1 -0.01953 -0.00393 -0.00041
Si2 0.21086 0.00215 -0.00064
Si3 -0.00505 -0.00050 -0.00120
Si4 -0.00156 0.00242 0.00149
Si5 -0.00123 0.00091 -0.00252
Si6 -0.00387 -0.00015 -0.00303
Ni1 -0.00037 0.00099 0.00350
Ni2 -0.03952 0.00154 -0.00164
Ni3 -0.05158 -0.00322 -0.00130
Ni4 -0.08481 0.00239 -0.00237
Ni5 -0.00111 -0.00256 -0.00156
Ni6 -0.00110 -0.00156 0.00563
In1 -0.00072 0.00394 -0.00178
In2 0.00014 -0.00302 0.00570
In3 -0.00045 -0.00158 0.00845
In4 -0.00011 0.00219 -0.00831

Si2 moved by 0.00000 0.01500 0.00001
Si1 0.00013 0.01926 -0.00219
Si2 -0.00006 -0.08847 0.02369
Si3 -0.00001 0.01028 -0.00158
Si4 -0.00013 0.00126 0.00180
Si5 -0.00018 0.00128 -0.00228
Si6 -0.00045 0.00420 -0.01034
Ni1 0.00072 0.00088 0.00330
Ni2 -0.00014 0.00380 -0.00186
Ni3 0.00007 0.02241 0.00737
Ni4 0.00010 0.03033 -0.02149
Ni5 0.00004 -0.00482 -0.00502
Ni6 -0.00027 -0.00153 0.00436
In1 -0.00028 0.00436 -0.00178
In2 0.00032 -0.00306 0.00558
In3 -0.00009 -0.00202 0.00831
In4 0.00021 0.00183 -0.00788

Si2 moved by 0.00000 -0.01500 -0.00001
Si1 0.00007 -0.02733 0.00042
Si2 0.00045 0.09306 -0.02395
Si3 -0.00001 -0.01144 -0.00076
Si4 -0.00009 0.00363 0.00111
Si5 -0.00028 0.00063 -0.00273
Si6 -0.00035 -0.00433 0.00433
Ni1 0.00062 0.00116 0.00370
Ni2 -0.00018 -0.00045 -0.00452
Ni3 -0.00011 -0.02648 -0.00887
Ni4 -0.00016 -0.02854 0.01849
Ni5 0.00010 -0.00018 0.00208
Ni6 -0.00024 -0.00162 0.00684
In1 -0.00030 0.00338 -0.00181
In2 0.00039 -0.00310 0.00582
In3 -0.00007 -0.00107 0.00873
In4 0.00016 0.00266 -0.00887

Si2 moved by -0.00205 -0.00131 0.01480
Si1 -0.00253 -0.00435 0.00733
Si2 0.02896 0.03363 -0.10313
Si3 -0.00071 -0.00383 -0.00865
Si4 -0.00034 0.00336 0.01208
Si5 -0.00041 0.00079 0.00176
Si6 -0.00085 -0.01021 0.02000
Ni1 0.00051 -0.00021 0.00524
Ni2 -0.00602 -0.00325 0.02216
Ni3 -0.00692 0.00443 0.01079
Ni4 -0.01125 -0.01830 0.01539
Ni5 -0.00012 -0.00063 0.00381
Ni6 -0.00038 -0.00222 0.00513
In1 -0.00031 0.00360 -0.00024
In2 0.00035 -0.00279 0.00458
In3 -0.00007 -0.00184 0.00971
In4 0.00010 0.00183 -0.00596

Si2 moved by 0.00205 0.00131 -0.01480
Si1 0.00276 -0.00347 -0.00811
Si2 -0.02899 -0.02952 0.09766
Si3 0.00069 0.00258 0.00579
Si4 0.00013 0.00154 -0.00922
Si5 -0.00005 0.00118 -0.00672
Si6 0.00003 0.00958 -0.02514
Ni1 0.00084 0.00232 0.00162
Ni2 0.00488 0.00639 -0.02717
Ni3 0.00727 -0.00796 -0.01153
Ni4 0.01203 0.02010 -0.01749
Ni5 0.00026 -0.00399 -0.00593
Ni6 -0.00013 -0.00095 0.00608
In1 -0.00028 0.00416 -0.00324
In2 0.00036 -0.00333 0.00678
In3 -0.00008 -0.00125 0.00729
In4 0.00028 0.00261 -0.01067

Si3 moved by 0.01500 0.00000 0.00000
Si1 0.00123 -0.00400 -0.00038
Si2 0.00524 0.00211 -0.00126
Si3 -0.12489 0.00005 -0.00378
Si4 -0.00048 0.00244 0.00149
Si5 -0.00043 0.00087 -0.00249
Si6 0.03711 0.00079 -0.00235
Ni1 0.00280 0.00103 0.00356
Ni2 -0.00624 0.00160 -0.00319
Ni3 0.00594 -0.00169 -0.00028
Ni4 0.00196 0.00069 -0.00095
Ni5 0.07485 -0.00381 -0.00002
Ni6 -0.00010 -0.00156 0.00557
In1 -0.00012 0.00395 -0.00174
In2 -0.00011 -0.00311 0.00572
In3 -0.00017 -0.00151 0.00854
In4 0.00341 0.00215 -0.00845

Si3 moved by -0.01500 0.00000 0.00000
Si1 -0.00102 -0.00397 -0.00028
Si2 -0.00485 0.00210 -0.00125
Si3 0.12487 0.00006 -0.00385
Si4 0.00025 0.00243 0.00150
Si5 -0.00003 0.00103 -0.00253
Si6 -0.03791 0.00077 -0.00245
Ni1 -0.00146 0.00103 0.00356
Ni2 0.00591 0.00153 -0.00309
Ni3 -0.00598 -0.00175 -0.00035
Ni4 -0.00202 0.00075 -0.00096
Ni5 -0.07470 -0.00388 -0.00002
Ni6 -0.00041 -0.00156 0.00564
In1 -0.00046 0.00383 -0.00176
In2 0.00082 -0.00302 0.00568
In3 0.00002 -0.00159 0.00844
In4 -0.00304 0.00223 -0.00829

Si3 moved by 0.00000 0.01500 0.00001
Si1 0.00012 -0.00567 -0.00056
Si2 0.00016 0.01300 -0.00363
Si3 0.00001 -0.18109 -0.00146
Si4 -0.00010 0.00590 0.00156
Si5 -0.00022 0.00044 -0.00193
Si6 -0.00041 0.02210 0.01718
Ni1 0.00064 0.00195 0.00263
Ni2 -0.00016 0.08957 -0.00273
Ni3 -0.00002 0.01074 -0.01181
Ni4 -0.00005 0.01275 0.02054
Ni5 0.00015 0.02415 -0.02675
Ni6 -0.00026 -0.00119 0.00489
In1 -0.00029 0.00388 -0.00260
In2 0.00032 -0.00308 0.00541
In3 -0.00008 -0.00139 0.00863
In4 0.00017 0.00795 -0.00937

Si3 moved by 0.00000 -0.01500 -0.00001
Si1 0.00008 -0.00234 0.00005
Si2 0.00023 -0.00873 0.00096
Si3 -0.00002 0.17808 -0.00171
Si4 -0.00013 -0.00102 0.00135
Si5 -0.00024 0.00149 -0.00305
Si6 -0.00039 -0.02201 -0.02273
Ni1 0.00070 0.00013 0.00442
Ni2 -0.00017 -0.08459 -0.00283
Ni3 -0.00002 -0.01388 0.01028
Ni4 -0.00001 -0.01142 -0.02359
Ni5 0.00000 -0.02943 0.02443
Ni6 -0.00025 -0.00194 0.00633
In1 -0.00029 0.00391 -0.00098
In2 0.00040 -0.00305 0.00600
In3 -0.00007 -0.00171 0.00837
In4 0.00020 -0.00348 -0.00729

Si3 moved by -0.00205 -0.00131 0.01480
Si1 -0.00007 -0.00422 0.01091
Si2 -0.00050 0.00077 -0.00832
Si3 0.01783 0.01589 -0.14640
Si4 -0.00005 0.00281 0.01079
Si5 -0.00024 0.00132 -0.00236
Si6 -0.00577 0.01383 0.00939
Ni1 0.00045 0.00095 0.00570
Ni2 0.00065 -0.00606 0.00237
Ni3 -0.00089 -0.01314 0.02028
Ni4 -0.00031 0.01702 0.04201
Ni5 -0.01065 -0.02701 0.02774
Ni6 -0.00025 -0.00180 0.00714
In1 -0.00034 0.00430 0.00420
In2 0.00042 -0.00329 0.00763
In3 -0.00005 -0.00181 0.00937
In4 -0.00022 0.00043 -0.00045

Si3 moved by 0.00205 0.00131 -0.01480
Si1 0.00029 -0.00379 -0.01165
Si2 0.00090 0.00346 0.00580
Si3 -0.01645 -0.01600 0.14867
Si4 -0.00017 0.00207 -0.00811
Si5 -0.00022 0.00059 -0.00264
Si6 0.00462 -0.01360 -0.01561
Ni1 0.00090 0.00112 0.00134
Ni2 -0.00099 0.00927 -0.00899
Ni3 0.00083 0.01120 -0.02318
Ni4 0.00016 -0.01735 -0.04705
Ni5 0.00985 0.02110 -0.03045
Ni6 -0.00026 -0.00133 0.00411
In1 -0.00026 0.00350 -0.00759
In2 0.00029 -0.00284 0.00379
In3 -0.00010 -0.00129 0.00765
In4 0.00059 0.00389 -0.01610

Si4 moved by 0.01500 0.00000 0.00000
Si1 0.00539 -0.00403 -0.00037
Si2 0.00164 0.00214 -0.00132
Si3 -0.00037 -0.00053 -0.00130
Si4 -0.11537 0.00247 0.00364
Si5 0.04405 0.00207 -0.00320
Si6 -0.00053 -0.00012 -0.00305
Ni1 -0.00447 0.00095 0.00352
Ni2 0.00136 0.00169 -0.00316
Ni3 0.00396 -0.00170 -0.00056
Ni4 0.00594 0.00071 -0.00108
Ni5 0.00034 -0.00257 -0.00152
Ni6 0.05487 -0.00252 0.00433
In1 0.00021 0.00386 -0.00175
In2 0.00064 -0.00300 0.00565
In3 0.00197 -0.00164 0.00850
In4 0.00039 0.00222 -0.00833

Si4 moved by -0.01500 0.00000 0.00000
Si1 -0.00518 -0.00406 -0.00039
Si2 -0.00125 0.00217 -0.00124
Si3 0.00035 -0.00056 -0.00133
Si4 0.11515 0.00249 0.00404
Si5 -0.04452 0.00194 -0.00315
Si6 -0.00027 -0.00009 -0.00305
Ni1 0.00581 0.00098 0.00338
Ni2 -0.00169 0.00171 -0.00322
Ni3 -0.00400 -0.00162 -0.00053
Ni4 -0.00600 0.00064 -0.00125
Ni5 -0.00019 -0.00253 -0.00156
Ni6 -0.05538 -0.00258 0.00424
In1 -0.00079 0.00392 -0.00180
In2 0.00008 -0.00310 0.00571
In3 -0.00213 -0.00154 0.00852
In4 -0.00001 0.00223 -0.00838

Si4 moved by 0.00000 0.01500 0.00001
Si1 0.00011 0.00563 0.00118
Si2 0.00020 0.00097 -0.00050
Si3 -0.00001 0.00292 -0.00056
Si4 -0.00011 -0.17456 0.00337
Si5 -0.00019 0.02988 -0.02376
Si6 -0.00042 -0.00001 -0.00372
Ni1 0.00073 0.08774 0.00536
Ni2 -0.00021 0.00290 -0.00267
Ni3 -0.00003 0.00952 -0.01798
Ni4 0.00001 0.01151 0.01023
Ni5 0.00004 -0.00261 -0.00168
Ni6 -0.00027 0.01900 0.02492
In1 -0.00024 0.00399 -0.00154
In2 0.00033 -0.00254 0.00576
In3 -0.00013 0.00331 0.00956
In4 0.00019 0.00235 -0.00796

Si4 moved by 0.00000 -0.01500 -0.00001
Si1 0.00009 -0.01369 -0.00175
Si2 0.00020 0.00335 -0.00215
Si3 -0.00001 -0.00400 -0.00195
Si4 -0.00012 0.17907 0.00005
Si5 -0.00027 -0.02759 0.01809
Si6 -0.00038 -0.00018 -0.00243
Ni1 0.00061 -0.08570 0.00121
Ni2 -0.00011 0.00052 -0.00370
Ni3 -0.00002 -0.01296 0.01789
Ni4 -0.00006 -0.00994 -0.01183
Ni5 0.00011 -0.00251 -0.00136
Ni6 -0.00024 -0.02228 -0.01428
In1 -0.00034 0.00377 -0.00202
In2 0.00039 -0.00360 0.00566
In3 -0.00002 -0.00635 0.00732
In4 0.00018 0.00211 -0.00876

Si4 moved by -0.00205 -0.00131 0.01480
Si1 -0.00062 -0.00399 -0.00724
Si2 -0.00005 0.00260 0.00937
Si3 0.00004 -0.00077 0.00824
Si4 0.01484 0.01993 -0.13391
Si5 -0.00604 -0.01855 0.01065
Si6 -0.00033 -0.00084 -0.00128
Ni1 0.00125 -0.00364 0.00885
Ni2 -0.00033 0.00057 -0.00161
Ni3 -0.00044 -0.01831 0.04398
Ni4 -0.00087 0.01009 0.01562
Ni5 0.00004 -0.00234 -0.00207
Ni6 -0.00727 0.01268 0.03060
In1 -0.00038 0.00332 -0.00016
In2 0.00031 -0.00371 0.01142
In3 -0.00031 0.00006 0.01534
In4 0.00015 0.00289 -0.00781

Si4 moved by 0.00205 0.00131 -0.01480
Si1 0.00083 -0.00408 0.00653
Si2 0.00043 0.00172 -0.01185
Si3 -0.00005 -0.00035 -0.01055
Si4 -0.01635 -0.01450 0.13221
Si5 0.00604 0.02109 -0.01555
Si6 -0.00047 0.00067 -0.00490
Ni1 0.00009 0.00583 -0.00162
Ni2 0.00000 0.00284 -0.00468
Ni3 0.00047 0.01316 -0.04149
Ni4 0.00083 -0.00760 -0.01634
Ni5 0.00011 -0.00279 -0.00100
Ni6 0.00748 -0.01641 -0.01979
In1 -0.00020 0.00443 -0.00337
In2 0.00041 -0.00240 -0.00020
In3 0.00016 -0.00318 0.00154
In4 0.00022 0.00156 -0.00894

Si5 moved by 0.01500 0.00000 0.00000
Si1 0.00339 -0.00405 -0.00022
Si2 0.00119 0.00221 -0.00135
Si3 -0.00021 -0.00053 -0.00133
Si4 0.04417 0.00152 0.00220
Si5 -0.14530 -0.00032 -0.00452
Si6 0.00032 -0.00015 -0.00297
Ni1 0.08347 0.00275 0.00501
Ni2 0.00056 0.00172 -0.00315
Ni3 -0.00130 -0.00167 -0.00047
Ni4 0.00111 0.00069 -0.00111
Ni5 -0.00047 -0.00259 -0.00153
Ni6 -0.00064 -0.00142 0.00564
In1 -0.00220 0.00392 -0.00186
In2 -0.00298 -0.00301 0.00581
In3 0.01857 -0.00130 0.00815
In4 0.00031 0.00224 -0.00830

Si5 moved by -0.01500 0.00000 0.00000
Si1 -0.00318 -0.00395 -0.00039
Si2 -0.00080 0.00211 -0.00127
Si3 0.00019 -0.00056 -0.00125
Si4 -0.04440 0.00142 0.00213
Si5 0.14484 -0.00007 -0.00452
Si6 -0.00112 -0.00009 -0.00312
Ni1 -0.08214 0.00258 0.00500
Ni2 -0.00089 0.00169 -0.00315
Ni3 0.00126 -0.00170 -0.00034
Ni4 -0.00117 0.00072 -0.00115
Ni5 0.00061 -0.00252 -0.00151
Ni6 0.00013 -0.00133 0.00571
In1 0.00162 0.00383 -0.00172
In2 0.00369 -0.00306 0.00582
In3 -0.01872 -0.00129 0.00814
In4 0.00006 0.00223 -0.00838

Si5 moved by 0.00000 0.01500 0.00001
Si1 0.00009 -0.00126 0.01185
Si2 0.00024 0.00245 -0.00148
Si3 -0.00009 -0.00108 -0.00098
Si4 -0.00005 0.03101 -0.01567
Si5 -0.00033 -0.17175 -0.02139
Si6 -0.00034 0.00026 -0.00506
Ni1 0.00069 0.03295 0.02675
Ni2 -0.00017 0.00146 -0.00330
Ni3 -0.00004 0.00101 0.00156
Ni4 0.00001 0.00261 -0.00259
Ni5 0.00005 -0.00280 0.00023
Ni6 -0.00021 0.09085 0.00552
In1 -0.00031 0.00369 -0.00292
In2 0.00033 0.00062 0.02098
In3 -0.00008 0.00814 -0.00534
In4 0.00022 0.00183 -0.00816

Si5 moved by 0.00000 -0.01500 -0.00001
Si1 0.00012 -0.00678 -0.01231
Si2 0.00015 0.00180 -0.00116
Si3 0.00007 -0.00003 -0.00160
Si4 -0.00017 -0.02646 0.01938
Si5 -0.00013 0.17678 0.01568
Si6 -0.00046 -0.00046 -0.00109
Ni1 0.00065 -0.03068 -0.01897
Ni2 -0.00016 0.00195 -0.00302
Ni3 -0.00001 -0.00441 -0.00221
Ni4 -0.00007 -0.00122 0.00031
Ni5 0.00010 -0.00232 -0.00325
Ni6 -0.00030 -0.09697 0.00522
In1 -0.00027 0.00407 -0.00059
In2 0.00039 -0.00656 -0.00982
In3 -0.00007 -0.01134 0.02201
In4 0.00015 0.00262 -0.00856

Si5 moved by -0.00205 -0.00131 0.01480
Si1 -0.00027 0.00392 0.02397
Si2 0.00008 0.00233 0.00306
Si3 0.00005 0.00006 -0.00114
Si4 -0.00644 -0.02113 0.01419
Si5 0.02017 -0.00213 -0.09813
Si6 -0.00053 -0.00106 -0.00279
Ni1 -0.01114 0.01703 0.02090
Ni2 -0.00036 0.00046 -0.00342
Ni3 0.00019 -0.00082 -0.00330
Ni4 -0.00017 0.00117 0.00489
Ni5 0.00013 -0.00215 -0.00141
Ni6 -0.00019 -0.00002 0.00498
In1 -0.00004 0.00566 -0.00458
In2 0.00090 0.01196 0.03366
In3 -0.00254 -0.01637 0.01878
In4 0.00016 0.00108 -0.00966

Si5 moved by 0.00205 0.00131 -0.01480
Si1 0.00051 -0.01133 -0.02368
Si2 0.00031 0.00196 -0.00551
Si3 -0.00006 -0.00113 -0.00148
Si4 0.00576 0.02522 -0.01139
Si5 -0.01960 0.00380 0.09418
Si6 -0.00026 0.00082 -0.00334
Ni1 0.01171 -0.01436 -0.01391
Ni2 0.00003 0.00291 -0.00285
Ni3 -0.00024 -0.00265 0.00256
Ni4 0.00013 0.00021 -0.00720
Ni5 0.00002 -0.00301 -0.00152
Ni6 -0.00032 -0.00279 0.00618
In1 -0.00055 0.00213 0.00106
In2 -0.00024 -0.01893 -0.02403
In3 0.00259 0.01383 -0.00205
In4 0.00021 0.00333 -0.00702

Si6 moved by 0.01500 0.00000 0.00000
Si1 0.00144 -0.00392 -0.00025
Si2 0.00366 0.00211 -0.00127
Si3 0.03750 -0.00136 -0.00202
Si4 -0.00024 0.00240 0.00150
Si5 0.00049 0.00103 -0.00254
Si6 -0.13777 -0.00145 -0.00107
Ni1 0.00047 0.00102 0.00345
Ni2 0.08206 0.00335 -0.00476
Ni3 0.00198 -0.00169 -0.00044
Ni4 -0.00238 0.00072 -0.00109
Ni5 -0.00264 -0.00239 -0.00154
Ni6 -0.00008 -0.00159 0.00569
In1 -0.00134 0.00383 -0.00180
In2 0.00215 -0.00302 0.00563
In3 0.00003 -0.00160 0.00840
In4 0.01467 0.00255 -0.00788

Si6 moved by -0.01500 0.00000 0.00000
Si1 -0.00124 -0.00409 -0.00036
Si2 -0.00327 0.00221 -0.00133
Si3 -0.03752 -0.00135 -0.00190
Si4 0.00002 0.00245 0.00140
Si5 -0.00095 0.00091 -0.00247
Si6 0.13696 -0.00120 -0.00122
Ni1 0.00087 0.00105 0.00358
Ni2 -0.08238 0.00308 -0.00456
Ni3 -0.00202 -0.00166 -0.00032
Ni4 0.00232 0.00070 -0.00114
Ni5 0.00279 -0.00238 -0.00148
Ni6 -0.00042 -0.00153 0.00555
In1 0.00076 0.00401 -0.00200
In2 -0.00144 -0.00310 0.00575
In3 -0.00018 -0.00151 0.00861
In4 -0.01429 0.00240 -0.00810

Si6 moved by 0.00000 0.01500 0.00001
Si1 0.00007 -0.00443 0.00040
Si2 0.00020 0.00637 -0.01098
Si3 -0.00001 0.02139 0.01426
Si4 -0.00013 0.00251 0.00073
Si5 -0.00026 0.00134 -0.00342
Si6 -0.00050 -0.17535 0.01482
Ni1 0.00067 0.00146 0.00347
Ni2 -0.00002 0.03156 -0.02771
Ni3 -0.00001 0.00015 -0.00013
Ni4 -0.00004 0.00227 -0.00249
Ni5 0.00010 0.09356 0.00445
Ni6 -0.00026 -0.00195 0.00777
In1 -0.00033 0.01111 -0.02122
In2 0.00040 -0.00305 0.00670
In3 -0.00006 -0.00076 0.00947
In4 0.00017 0.01383 0.00390

Si6 moved by 0.00000 -0.01500 -0.00001
Si1 0.00013 -0.00361 -0.00093
Si2 0.00019 -0.00215 0.00827
Si3 -0.00001 -0.02272 -0.01748
Si4 -0.00010 0.00234 0.00224
Si5 -0.00020 0.00061 -0.00158
Si6 -0.00030 0.17823 -0.01967
Ni1 0.00067 0.00062 0.00354
Ni2 -0.00031 -0.02801 0.02071
Ni3 -0.00003 -0.00349 -0.00068
Ni4 -0.00001 -0.00090 0.00015
Ni5 0.00004 -0.10167 -0.00802
Ni6 -0.00025 -0.00120 0.00345
In1 -0.00025 -0.00323 0.01805
In2 0.00032 -0.00306 0.00470
In3 -0.00009 -0.00235 0.00752
In4 0.00020 -0.00940 -0.02028

Si6 moved by -0.00205 -0.00131 0.01480
Si1 -0.00002 -0.00419 0.00292
Si2 -0.00031 -0.00520 0.02096
Si3 -0.00491 0.01690 0.01168
Si4 -0.00010 0.00178 0.00331
Si5 -0.00025 -0.00100 -0.00232
Si6 0.01795 0.03242 -0.11659
Ni1 0.00067 0.00299 0.00607
Ni2 -0.01112 -0.01874 0.01926
Ni3 -0.00034 -0.00306 0.00669
Ni4 0.00020 0.00015 -0.00369
Ni5 0.00054 -0.01695 -0.00211
Ni6 -0.00024 -0.00060 0.00067
In1 -0.00005 -0.01505 0.03646
In2 -0.00004 -0.00250 0.00589
In3 -0.00013 -0.00134 0.00856
In4 -0.00188 0.01439 0.00225

Si6 moved by 0.00205 0.00131 -0.01480
Si1 0.00023 -0.00384 -0.00368
Si2 0.00068 0.01006 -0.02457
Si3 0.00527 -0.01860 -0.01407
Si4 -0.00013 0.00306 -0.00032
Si5 -0.00021 0.00299 -0.00271
Si6 -0.01986 -0.03279 0.10871
Ni1 0.00066 -0.00093 0.00095
Ni2 0.01168 0.02284 -0.02580
Ni3 0.00029 -0.00028 -0.00736
Ni4 -0.00025 0.00121 0.00136
Ni5 -0.00040 0.01226 -0.00057
Ni6 -0.00026 -0.00257 0.01054
In1 -0.00048 0.02158 -0.03759
In2 0.00075 -0.00364 0.00559
In3 -0.00003 -0.00175 0.00834
In4 0.00206 -0.00959 -0.01883

Ni1 moved by 0.01500 0.00000 0.00000
Si1 0.03763 -0.00397 0.00099
Si2 0.00124 0.00220 -0.00133
Si3 0.00212 -0.00058 -0.00126
Si4 -0.00525 0.00261 0.00132
Si5 0.08258 -0.00067 -0.00405
Si6 -0.00060 -0.00011 -0.00308
Ni1 -0.12883 0.00129 0.00499
Ni2 -0.00076 0.00173 -0.00324
Ni3 -0.01106 -0.00178 -0.00061
Ni4 -0.01438 0.00078 -0.00138
Ni5 0.00049 -0.00255 -0.00150
Ni6 0.04010 -0.00047 0.00498
In1 -0.00043 0.00386 -0.00173
In2 -0.00003 -0.00298 0.00563
In3 -0.00294 -0.00162 0.00854
In4 0.00013 0.00224 -0.00828

Ni1 moved by -0.01500 0.00000 0.00000
Si1 -0.03743 -0.00382 0.00102
Si2 -0.00085 0.00210 -0.00130
Si3 -0.00214 -0.00051 -0.00138
Si4 0.00503 0.00250 0.00156
Si5 -0.08304 -0.00073 -0.00388
Si6 -0.00020 -0.00011 -0.00304
Ni1 0.13018 0.00148 0.00442
Ni2 0.00044 0.00167 -0.00304
Ni3 0.01101 -0.00175 -0.00041
Ni4 0.01432 0.00086 -0.00135
Ni5 -0.00034 -0.00255 -0.00151
Ni6 -0.04061 -0.00063 0.00480
In1 -0.00015 0.00391 -0.00181
In2 0.00074 -0.00316 0.00575
In3 0.00279 -0.00147 0.00855
In4 0.00025 0.00221 -0.00838

Ni1 moved by 0.00000 0.01500 0.00001
Si1 0.00008 -0.00138 0.00266
Si2 0.00022 0.00203 -0.00253
Si3 -0.00001 0.00036 -0.00130
Si4 -0.00012 0.08928 0.00451
Si5 -0.00016 0.03271 0.01602
Si6 -0.00042 0.00031 -0.00106
Ni1 0.00060 -0.16459 0.01251
Ni2 -0.00016 -0.00014 -0.00270
Ni3 0.00007 0.00678 0.01810
Ni4 -0.00012 0.00886 -0.03038
Ni5 0.00005 -0.00292 -0.00361
Ni6 -0.00018 0.02583 -0.01310
In1 -0.00029 0.00398 -0.00226
In2 0.00033 -0.00260 0.00553
In3 -0.00010 -0.00061 0.00521
In4 0.00021 0.00207 -0.00761

Ni1 moved by 0.00000 -0.01500 -0.00001
Si1 0.00013 -0.00661 -0.00366
Si2 0.00017 0.00232 0.00006
Si3 -0.00001 -0.00146 -0.00129
Si4 -0.00010 -0.08417 -0.00125
Si5 -0.00030 -0.03092 -0.02149
Si6 -0.00038 -0.00052 -0.00510
Ni1 0.00074 0.16614 -0.00525
Ni2 -0.00017 0.00356 -0.00362
Ni3 -0.00011 -0.01001 -0.01828
Ni4 0.00006 -0.00735 0.02867
Ni5 0.00010 -0.00220 0.00056
Ni6 -0.00033 -0.02893 0.02333
In1 -0.00029 0.00380 -0.00131
In2 0.00038 -0.00350 0.00578
In3 -0.00005 -0.00251 0.01195
In4 0.00016 0.00237 -0.00910

Ni1 moved by -0.00205 -0.00131 0.01480
Si1 -0.00553 -0.00466 0.02429
Si2 0.00005 0.00193 0.00067
Si3 -0.00030 -0.00151 0.00088
Si4 0.00066 -0.00314 0.00653
Si5 -0.01118 0.02046 0.01532
Si6 -0.00044 -0.00018 -0.00074
Ni1 0.01839 0.02447 -0.15199
Ni2 -0.00004 0.00248 -0.01328
Ni3 0.00149 0.01107 0.02787
Ni4 0.00196 -0.02515 0.05218
Ni5 0.00007 -0.00295 0.00010
Ni6 -0.00576 -0.02246 0.00803
In1 -0.00026 0.00545 -0.00483
In2 0.00036 -0.00430 0.00956
In3 0.00032 -0.00351 0.03480
In4 0.00020 0.00199 -0.00940

Ni1 moved by 0.00205 0.00131 -0.01480
Si1 0.00501 -0.00309 -0.02387
Si2 0.00031 0.00232 -0.00314
Si3 0.00028 0.00042 -0.00331
Si4 -0.00089 0.00795 -0.00384
Si5 0.01151 -0.01905 -0.02024
Si6 -0.00037 -0.00004 -0.00549
Ni1 -0.01767 -0.02226 0.15581
Ni2 -0.00029 0.00091 0.00677
Ni3 -0.00144 -0.01333 -0.02714
Ni4 -0.00190 0.02482 -0.05151
Ni5 0.00007 -0.00204 -0.00320
Ni6 0.00566 0.01986 0.00332
In1 -0.00032 0.00223 0.00136
In2 0.00037 -0.00189 0.00172
In3 -0.00052 0.00076 -0.01994
In4 0.00018 0.00243 -0.00730

Ni2 moved by 0.01500 0.00000 0.00000
Si1 0.00182 -0.00393 -0.00030
Si2 0.03956 0.00231 -0.00270
Si3 -0.00609 -0.00038 -0.00126
Si4 0.00141 0.00237 0.00152
Si5 0.00049 0.00095 -0.00262
Si6 0.08182 -0.00152 -0.00171
Ni1 0.00007 0.00103 0.00355
Ni2 -0.14475 0.00127 -0.00421
Ni3 -0.01412 -0.00154 -0.00019
Ni4 -0.01050 0.00060 -0.00100
Ni5 0.05497 -0.00108 -0.00072
Ni6 -0.00030 -0.00159 0.00561
In1 -0.00031 0.00387 -0.00180
In2 -0.00001 -0.00301 0.00573
In3 0.00012 -0.00158 0.00844
In4 -0.00418 0.00220 -0.00834

Ni2 moved by -0.01500 0.00000 0.00000
Si1 -0.00162 -0.00406 -0.00028
Si2 -0.03916 0.00225 -0.00260
Si3 0.00607 -0.00039 -0.00124
Si4 -0.00163 0.00247 0.00145
Si5 -0.00095 0.00097 -0.00242
Si6 -0.08263 -0.00183 -0.00147
Ni1 0.00127 0.00102 0.00346
Ni2 0.14443 0.00190 -0.00455
Ni3 0.01408 -0.00164 -0.00016
Ni4 0.01044 0.00069 -0.00105
Ni5 -0.05482 -0.00132 -0.00076
Ni6 -0.00021 -0.00152 0.00564
In1 -0.00027 0.00391 -0.00176
In2 0.00072 -0.00312 0.00567
In3 -0.00027 -0.00152 0.00854
In4 0.00456 0.00218 -0.00847

Ni2 moved by 0.00000 0.01500 0.00001
Si1 0.00009 -0.00390 0.00140
Si2 0.00018 0.00428 -0.00587
Si3 0.00003 0.08584 -0.00167
Si4 -0.00013 0.00362 0.00043
Si5 -0.00021 0.00071 -0.00377
Si6 -0.00028 0.02964 -0.02115
Ni1 0.00070 -0.00082 0.00415
Ni2 -0.00045 -0.17187 -0.02371
Ni3 0.00000 0.00407 0.02668
Ni4 -0.00003 0.00735 -0.01435
Ni5 0.00019 0.03953 0.01765
Ni6 -0.00028 -0.00153 0.00771
In1 -0.00030 0.00345 -0.00092
In2 0.00037 -0.00266 0.00563
In3 -0.00006 -0.00163 0.00995
In4 0.00017 0.00391 -0.00213

Ni2 moved by 0.00000 -0.01500 -0.00001
Si1 0.00011 -0.00406 -0.00212
Si2 0.00020 0.00002 0.00347
Si3 -0.00005 -0.08833 -0.00158
Si4 -0.00010 0.00124 0.00251
Si5 -0.00025 0.00120 -0.00126
Si6 -0.00052 -0.02993 0.01564
Ni1 0.00064 0.00288 0.00290
Ni2 0.00013 0.17624 0.01718
Ni3 -0.00004 -0.00732 -0.02779
Ni4 -0.00003 -0.00576 0.01157
Ni5 -0.00004 -0.04445 -0.01963
Ni6 -0.00023 -0.00158 0.00353
In1 -0.00028 0.00436 -0.00254
In2 0.00035 -0.00347 0.00578
In3 -0.00009 -0.00146 0.00703
In4 0.00020 0.00042 -0.01470

Ni2 moved by -0.00205 -0.00131 0.01480
Si1 -0.00015 -0.00395 0.00216
Si2 -0.00490 0.00342 0.02333
Si3 0.00077 -0.00806 0.00452
Si4 -0.00029 0.00282 0.00308
Si5 -0.00033 0.00088 -0.00268
Si6 -0.01224 -0.02704 0.01914
Ni1 0.00066 0.00166 -0.00645
Ni2 0.02017 -0.00286 -0.14657
Ni3 0.00194 0.02046 0.04567
Ni4 0.00140 -0.00764 0.01967
Ni5 -0.00759 0.01353 -0.00743
Ni6 -0.00024 -0.00147 0.00914
In1 -0.00029 0.00219 0.00068
In2 0.00041 -0.00191 0.00376
In3 -0.00013 -0.00112 0.00722
In4 0.00080 0.00909 0.02475

Ni2 moved by 0.00205 0.00131 -0.01480
Si1 0.00038 -0.00411 -0.00290
Si2 0.00603 0.00122 -0.02706
Si3 -0.00079 0.00706 -0.00684
Si4 0.00007 0.00201 -0.00027
Si5 -0.00013 0.00111 -0.00233
Si6 0.01051 0.02604 -0.02491
Ni1 0.00070 0.00040 0.01367
Ni2 -0.01984 0.00672 0.14251
Ni3 -0.00211 -0.02525 -0.04886
Ni4 -0.00155 0.01012 -0.02353
Ni5 0.00742 -0.01880 0.00416
Ni6 -0.00028 -0.00159 0.00222
In1 -0.00031 0.00550 -0.00405
In2 0.00030 -0.00420 0.00752
In3 -0.00003 -0.00196 0.00979
In4 -0.00038 -0.00427 -0.03912

Ni3 moved by 0.01500 0.00000 0.00000
Si1 0.08886 -0.00600 -0.00143
Si2 0.05176 0.00354 -0.00061
Si3 0.00595 -0.00052 -0.00148
Si4 0.00387 0.00238 0.00173
Si5 -0.00151 0.00098 -0.00250
Si6 0.00160 -0.00007 -0.00318
Ni1 -0.01036 0.00115 0.00366
Ni2 -0.01426 0.00170 -0.00328
Ni3 -0.09562 -0.00110 0.00001
Ni4 -0.03271 0.00066 -0.00110
Ni5 -0.00015 -0.00261 -0.00144
Ni6 0.00216 -0.00161 0.00560
In1 0.00021 0.00389 -0.00175
In2 0.00032 -0.00307 0.00568
In3 0.00028 -0.00156 0.00850
In4 -0.00040 0.00222 -0.00839

Ni3 moved by -0.01500 0.00000 0.00000
Si1 -0.08865 -0.00591 -0.00153
Si2 -0.05137 0.00334 -0.00056
Si3 -0.00597 -0.00053 -0.00139
Si4 -0.00409 0.00239 0.00154
Si5 0.00105 0.00102 -0.00258
Si6 -0.00240 -0.00010 -0.00310
Ni1 0.01170 0.00098 0.00374
Ni2 0.01394 0.00166 -0.00347
Ni3 0.09557 -0.00091 0.00022
Ni4 0.03265 0.00073 -0.00111
Ni5 0.00029 -0.00264 -0.00150
Ni6 -0.00267 -0.00153 0.00562
In1 -0.00079 0.00385 -0.00176
In2 0.00040 -0.00305 0.00569
In3 -0.00043 -0.00154 0.00848
In4 0.00077 0.00226 -0.00828

Ni3 moved by 0.00000 0.01500 0.00001
Si1 0.00005 0.02774 0.01480
Si2 0.00028 0.02695 0.00764
Si3 0.00002 0.01165 -0.01206
Si4 -0.00015 0.01373 -0.01390
Si5 -0.00022 0.00368 -0.00140
Si6 -0.00041 0.00172 -0.00435
Ni1 0.00065 0.00934 0.01633
Ni2 -0.00011 0.00739 0.02085
Ni3 -0.00010 -0.30361 -0.03774
Ni4 -0.00002 0.20151 0.00596
Ni5 0.00008 0.00023 -0.00253
Ni6 -0.00026 -0.00197 0.00336
In1 -0.00028 0.00397 -0.00216
In2 0.00036 -0.00315 0.00589
In3 -0.00007 -0.00137 0.00826
In4 0.00019 0.00219 -0.00896

Ni3 moved by 0.00000 -0.01500 -0.00001
Si1 0.00016 -0.03630 -0.01651
Si2 0.00011 -0.02195 -0.00931
Si3 -0.00004 -0.01298 0.01037
Si4 -0.00007 -0.00875 0.01591
Si5 -0.00025 -0.00175 -0.00373
Si6 -0.00039 -0.00192 -0.00186
Ni1 0.00068 -0.00746 -0.00992
Ni2 -0.00021 -0.00401 -0.02656
Ni3 0.00006 0.30024 0.03729
Ni4 -0.00004 -0.19991 -0.00828
Ni5 0.00007 -0.00535 -0.00049
Ni6 -0.00025 -0.00121 0.00799
In1 -0.00030 0.00376 -0.00136
In2 0.00036 -0.00297 0.00549
In3 -0.00009 -0.00173 0.00872
In4 0.00018 0.00229 -0.00776

Ni3 moved by -0.00205 -0.00131 0.01480
Si1 -0.01163 0.01151 0.01414
Si2 -0.00698 0.00811 0.00983
Si3 -0.00080 -0.01333 0.02149
Si4 -0.00069 -0.01534 0.04234
Si5 -0.00011 0.00262 -0.00545
Si6 -0.00074 0.00004 0.00395
Ni1 0.00204 0.01762 0.03073
Ni2 0.00181 0.02890 0.04560
Ni3 0.01284 -0.01252 -0.14680
Ni4 0.00441 -0.02426 -0.03365
Ni5 0.00014 -0.00122 0.00266
Ni6 -0.00052 -0.00259 0.01213
In1 -0.00039 0.00477 -0.00134
In2 0.00043 -0.00352 0.00657
In3 -0.00010 -0.00140 0.00747
In4 0.00029 0.00061 -0.00968

Ni3 moved by 0.00205 0.00131 -0.01480
Si1 0.01248 -0.01984 -0.01464
Si2 0.00698 -0.00359 -0.01247
Si3 0.00077 0.01069 -0.02202
Si4 0.00042 0.02213 -0.04257
Si5 -0.00033 -0.00063 0.00030
Si6 -0.00007 -0.00017 -0.01035
Ni1 -0.00078 -0.01675 -0.02515
Ni2 -0.00202 -0.02379 -0.04952
Ni3 -0.01313 0.00843 0.14609
Ni4 -0.00447 0.02560 0.03139
Ni5 -0.00001 -0.00392 -0.00549
Ni6 0.00003 -0.00063 -0.00080
In1 -0.00019 0.00292 -0.00207
In2 0.00028 -0.00258 0.00479
In3 -0.00005 -0.00173 0.00948
In4 0.00008 0.00388 -0.00699

Ni4 moved by 0.01500 0.00000 0.00000
Si1 0.05650 -0.00258 -0.00102
Si2 0.08498 0.00043 -0.00013
Si3 0.00198 -0.00062 -0.00146
Si4 0.00585 0.00249 0.00157
Si5 0.00090 0.00099 -0.00242
Si6 -0.00275 -0.00008 -0.00312
Ni1 -0.01368 0.00091 0.00366
Ni2 -0.01063 0.00172 -0.00327
Ni3 -0.03270 -0.00167 -0.00044
Ni4 -0.09306 0.00105 -0.00152
Ni5 0.00280 -0.00255 -0.00155
Ni6 -0.00070 -0.00158 0.00564
In1 -0.00015 0.00383 -0.00175
In2 0.00053 -0.00305 0.00565
In3 -0.00054 -0.00154 0.00845
In4 0.00066 0.00226 -0.00831

Ni4 moved by -0.01500 0.00000 0.00000
Si1 -0.05630 -0.00254 -0.00105
Si2 -0.08460 0.00013 -0.00009
Si3 -0.00200 -0.00059 -0.00152
Si4 -0.00608 0.00241 0.00163
Si5 -0.00137 0.00091 -0.00243
Si6 0.00195 -0.00005 -0.00293
Ni1 0.01502 0.00110 0.00376
Ni2 0.01030 0.00172 -0.00336
Ni3 0.03265 -0.00166 -0.00036
Ni4 0.09301 0.00126 -0.00169
Ni5 -0.00265 -0.00254 -0.00151
Ni6 0.00019 -0.00166 0.00552
In1 -0.00043 0.00393 -0.00178
In2 0.00019 -0.00307 0.00573
In3 0.00040 -0.00153 0.00849
In4 -0.00029 0.00218 -0.00840

Ni4 moved by 0.00000 0.01500 0.00001
Si1 0.00009 0.02267 -0.00855
Si2 0.00035 0.03137 -0.01754
Si3 -0.00004 0.01158 0.01772
Si4 -0.00008 0.01312 0.01100
Si5 -0.00024 0.00288 -0.00182
Si6 -0.00039 0.00149 -0.00341
Ni1 0.00063 0.00915 -0.02139
Ni2 -0.00020 0.00812 -0.01127
Ni3 -0.00005 0.19894 -0.00788
Ni4 -0.00012 -0.29857 0.03266
Ni5 0.00010 -0.00314 -0.00026
Ni6 -0.00022 0.00059 0.00679
In1 -0.00032 0.00430 -0.00140
In2 0.00039 -0.00310 0.00541
In3 -0.00008 -0.00151 0.00863
In4 0.00019 0.00208 -0.00869

Ni4 moved by 0.00000 -0.01500 -0.00001
Si1 0.00011 -0.02996 0.00703
Si2 0.00004 -0.02750 0.01609
Si3 0.00002 -0.01260 -0.01930
Si4 -0.00015 -0.00834 -0.00886
Si5 -0.00022 -0.00094 -0.00314
Si6 -0.00041 -0.00168 -0.00262
Ni1 0.00071 -0.00705 0.02772
Ni2 -0.00012 -0.00498 0.00553
Ni3 0.00001 -0.20249 0.00717
Ni4 0.00007 0.30008 -0.03520
Ni5 0.00005 -0.00199 -0.00294
Ni6 -0.00029 -0.00373 0.00439
In1 -0.00026 0.00345 -0.00214
In2 0.00033 -0.00303 0.00598
In3 -0.00007 -0.00158 0.00834
In4 0.00019 0.00237 -0.00805

Ni4 moved by -0.00205 -0.00131 0.01480
Si1 -0.00742 -0.01604 0.01097
Si2 -0.01197 -0.02052 0.01485
Si3 -0.00024 0.02108 0.04491
Si4 -0.00084 0.01178 0.01686
Si5 -0.00036 -0.00062 0.00348
Si6 -0.00006 -0.00155 -0.00557
Ni1 0.00256 -0.02784 0.05344
Ni2 0.00134 -0.01229 0.01880
Ni3 0.00447 -0.01221 -0.03160
Ni4 0.01294 0.05984 -0.14625
Ni5 -0.00034 -0.00244 0.00659
Ni6 -0.00019 -0.00280 0.00804
In1 -0.00028 0.00335 -0.00160
In2 0.00033 -0.00245 0.00727
In3 -0.00003 -0.00064 0.00806
In4 0.00010 0.00334 -0.00824

Ni4 moved by 0.00205 0.00131 -0.01480
Si1 0.00816 0.00847 -0.01162
Si2 0.01153 0.02414 -0.01746
Si3 0.00028 -0.02031 -0.04477
Si4 0.00063 -0.00809 -0.01533
Si5 -0.00009 0.00260 -0.00824
Si6 -0.00075 0.00133 -0.00039
Ni1 -0.00136 0.03195 -0.04938
Ni2 -0.00159 0.01449 -0.02360
Ni3 -0.00451 0.00879 0.03087
Ni4 -0.01272 -0.05973 0.14420
Ni5 0.00047 -0.00269 -0.00976
Ni6 -0.00030 -0.00031 0.00298
In1 -0.00031 0.00442 -0.00198
In2 0.00039 -0.00368 0.00410
In3 -0.00011 -0.00245 0.00885
In4 0.00027 0.00106 -0.00847

Ni5 moved by 0.01500 0.00000 0.00000
Si1 0.00055 -0.00395 -0.00034
Si2 0.00138 0.00203 -0.00133
Si3 0.07477 0.00101 -0.00279
Si4 0.00015 0.00240 0.00146
Si5 -0.00077 0.00092 -0.00254
Si6 -0.00312 -0.00023 -0.00304
Ni1 0.00108 0.00100 0.00358
Ni2 0.05473 0.00048 -0.00384
Ni3 -0.00024 -0.00170 -0.00037
Ni4 0.00269 0.00071 -0.00111
Ni5 -0.14560 -0.00241 0.00029
Ni6 0.00024 -0.00154 0.00557
In1 -0.00156 0.00398 -0.00176
In2 -0.00088 -0.00307 0.00571
In3 0.00022 -0.00154 0.00854
In4 0.01635 0.00192 -0.00803

Ni5 moved by -0.01500 0.00000 0.00000
Si1 -0.00034 -0.00399 -0.00028
Si2 -0.00099 0.00209 -0.00127
Si3 -0.07478 0.00084 -0.00279
Si4 -0.00038 0.00247 0.00146
Si5 0.00031 0.00097 -0.00250
Si6 0.00232 -0.00028 -0.00325
Ni1 0.00026 0.00105 0.00346
Ni2 -0.05506 0.00023 -0.00389
Ni3 0.00020 -0.00172 -0.00046
Ni4 -0.00275 0.00066 -0.00105
Ni5 0.14575 -0.00208 0.00040
Ni6 -0.00075 -0.00159 0.00567
In1 0.00098 0.00382 -0.00180
In2 0.00159 -0.00303 0.00569
In3 -0.00037 -0.00156 0.00846
In4 -0.01598 0.00210 -0.00784

Ni5 moved by 0.00000 0.01500 0.00001
Si1 0.00011 -0.00366 0.00006
Si2 0.00020 -0.00028 0.00004
Si3 0.00001 0.02641 -0.02370
Si4 -0.00013 0.00238 0.00168
Si5 -0.00027 0.00072 -0.00212
Si6 -0.00040 0.09897 -0.00901
Ni1 0.00067 0.00067 0.00302
Ni2 -0.00005 0.04366 0.01645
Ni3 0.00000 0.00109 0.00119
Ni4 -0.00003 0.00013 -0.00101
Ni5 -0.00007 -0.17003 0.00685
Ni6 -0.00026 -0.00150 0.00510
In1 -0.00031 0.00583 0.00441
In2 0.00034 -0.00349 0.00594
In3 -0.00002 -0.00188 0.00838
In4 0.00023 0.00098 -0.01727

Ni5 moved by 0.00000 -0.01500 -0.00001
Si1 0.00010 -0.00431 -0.00063
Si2 0.00019 0.00437 -0.00296
Si3 -0.00003 -0.02717 0.02026
Si4 -0.00009 0.00248 0.00124
Si5 -0.00019 0.00120 -0.00293
Si6 -0.00040 -0.09629 0.00331
Ni1 0.00067 0.00139 0.00400
Ni2 -0.00028 -0.04033 -0.02379
Ni3 -0.00004 -0.00449 -0.00206
Ni4 -0.00003 0.00127 -0.00118
Ni5 0.00022 0.16190 -0.00838
Ni6 -0.00025 -0.00162 0.00614
In1 -0.00027 0.00192 -0.00774
In2 0.00038 -0.00263 0.00544
In3 -0.00013 -0.00121 0.00860
In4 0.00014 0.00351 0.00070

Ni5 moved by -0.00205 -0.00131 0.01480
Si1 0.00002 -0.00433 -0.00104
Si2 0.00008 -0.00152 0.00257
Si3 -0.00978 -0.02764 0.02734
Si4 -0.00013 0.00230 0.00091
Si5 -0.00016 0.00269 -0.00237
Si6 -0.00007 -0.00259 -0.00294
Ni1 0.00062 -0.00101 0.00502
Ni2 -0.00753 0.01645 -0.00900
Ni3 0.00004 -0.00287 0.00340
Ni4 -0.00042 0.00203 0.00719
Ni5 0.01949 0.01935 -0.05694
Ni6 -0.00027 -0.00177 0.00299
In1 -0.00016 0.00672 0.00878
In2 0.00060 -0.00440 0.00061
In3 -0.00016 0.00017 0.00642
In4 -0.00217 -0.00357 0.00705

Ni5 moved by 0.00205 0.00131 -0.01480
Si1 0.00017 -0.00355 0.00033
Si2 0.00029 0.00507 -0.00631
Si3 0.01073 0.02763 -0.03021
Si4 -0.00010 0.00259 0.00203
Si5 -0.00029 -0.00079 -0.00271
Si6 -0.00075 0.00217 -0.00352
Ni1 0.00072 0.00303 0.00201
Ni2 0.00749 -0.01295 0.00285
Ni3 -0.00007 -0.00036 -0.00428
Ni4 0.00036 -0.00069 -0.00938
Ni5 -0.02034 -0.02483 0.05442
Ni6 -0.00023 -0.00136 0.00817
In1 -0.00040 0.00135 -0.01150
In2 0.00013 -0.00171 0.01070
In3 0.00001 -0.00324 0.01056
In4 0.00229 0.00765 -0.02315

Ni6 moved by 0.01500 0.00000 0.00000
Si1 0.00100 -0.00410 -0.00039
Si2 0.00104 0.00216 -0.00130
Si3 0.00015 -0.00055 -0.00124
Si4 0.05501 0.00355 0.00294
Si5 -0.00062 0.00089 -0.00243
Si6 -0.00023 -0.00009 -0.00303
Ni1 0.04103 0.00009 0.00401
Ni2 -0.00021 0.00167 -0.00318
Ni3 0.00240 -0.00170 -0.00036
Ni4 -0.00047 0.00070 -0.00109
Ni5 0.00057 -0.00256 -0.00148
Ni6 -0.11860 -0.00128 0.00400
In1 0.00058 0.00392 -0.00180
In2 0.00073 -0.00310 0.00574
In3 0.01735 -0.00178 0.00803
In4 0.00026 0.00218 -0.00842

Ni6 moved by -0.01500 0.00000 0.00000
Si1 -0.00080 -0.00409 -0.00025
Si2 -0.00065 0.00219 -0.00127
Si3 -0.00017 -0.00055 -0.00129
Si4 -0.05524 0.00356 0.00258
Si5 0.00016 0.00082 -0.00246
Si6 -0.00057 -0.00009 -0.00310
Ni1 -0.03969 -0.00007 0.00437
Ni2 -0.00012 0.00172 -0.00320
Ni3 -0.00244 -0.00168 -0.00047
Ni4 0.00041 0.00064 -0.00108
Ni5 -0.00042 -0.00255 -0.00157
Ni6 0.11810 -0.00108 0.00418
In1 -0.00117 0.00384 -0.00176
In2 -0.00001 -0.00299 0.00568
In3 -0.01751 -0.00193 0.00797
In4 0.00011 0.00226 -0.00831

Ni6 moved by 0.00000 0.01500 0.00001
Si1 0.00011 -0.00647 0.00095
Si2 0.00021 0.00220 -0.00195
Si3 -0.00001 -0.00017 -0.00149
Si4 -0.00009 0.02322 0.01841
Si5 -0.00028 0.09631 0.00749
Si6 -0.00043 -0.00047 -0.00210
Ni1 0.00074 0.02844 -0.01504
Ni2 -0.00020 0.00173 -0.00310
Ni3 -0.00006 -0.00207 -0.00144
Ni4 0.00001 0.00284 -0.00214
Ni5 0.00010 -0.00250 -0.00170
Ni6 -0.00034 -0.15316 -0.00600
In1 -0.00026 0.00545 -0.00238
In2 0.00036 0.00098 -0.00086
In3 -0.00005 0.00155 0.01935
In4 0.00017 0.00211 -0.00800

Ni6 moved by 0.00000 -0.01500 -0.00001
Si1 0.00009 -0.00164 -0.00144
Si2 0.00018 0.00211 -0.00067
Si3 -0.00001 -0.00092 -0.00108
Si4 -0.00013 -0.01807 -0.01479
Si5 -0.00019 -0.09152 -0.01193
Si6 -0.00037 0.00028 -0.00402
Ni1 0.00059 -0.02632 0.02297
Ni2 -0.00013 0.00168 -0.00322
Ni3 0.00002 -0.00131 0.00061
Ni4 -0.00007 -0.00148 -0.00002
Ni5 0.00005 -0.00262 -0.00130
Ni6 -0.00017 0.14683 0.01546
In1 -0.00032 0.00231 -0.00117
In2 0.00036 -0.00708 0.01187
In3 -0.00010 -0.00459 -0.00257
In4 0.00020 0.00233 -0.00869

Ni6 moved by -0.00205 -0.00131 0.01480
Si1 -0.00004 0.00455 -0.00473
Si2 0.00007 0.00096 -0.00179
Si3 -0.00006 -0.00128 0.00016
Si4 -0.00798 0.02038 0.02706
Si5 -0.00019 -0.00730 -0.00384
Si6 -0.00035 0.00205 -0.00787
Ni1 -0.00498 -0.01960 0.00587
Ni2 -0.00017 0.00374 0.00048
Ni3 -0.00036 -0.00394 0.00593
Ni4 0.00008 0.00172 0.00167
Ni5 -0.00004 -0.00309 -0.00410
Ni6 0.01630 0.00101 -0.05169
In1 -0.00035 0.00360 -0.00174
In2 0.00021 -0.00655 0.01760
In3 -0.00228 0.00230 0.02580
In4 0.00014 0.00145 -0.00881

Ni6 moved by 0.00205 0.00131 -0.01480
Si1 0.00025 -0.01280 0.00452
Si2 0.00031 0.00341 -0.00075
Si3 0.00005 0.00021 -0.00277
Si4 0.00704 -0.01465 -0.02383
Si5 -0.00024 0.00883 -0.00094
Si6 -0.00045 -0.00228 0.00178
Ni1 0.00592 0.02115 0.00095
Ni2 -0.00016 -0.00037 -0.00678
Ni3 0.00031 0.00057 -0.00676
Ni4 -0.00015 -0.00026 -0.00380
Ni5 0.00019 -0.00206 0.00117
Ni6 -0.01597 -0.00417 0.06366
In1 -0.00023 0.00426 -0.00199
In2 0.00048 0.00092 -0.00735
In3 0.00241 -0.00571 -0.00927
In4 0.00024 0.00295 -0.00785

In1 moved by 0.01500 0.00000 0.00000
Si1 0.00020 -0.00402 -0.00037
Si2 0.00062 0.00217 -0.00124
Si3 0.00016 -0.00056 -0.00131
Si4 0.00039 0.00248 0.00145
Si5 -0.00214 0.00093 -0.00254
Si6 -0.00145 -0.00017 -0.00283
Ni1 0.00053 0.00103 0.00350
Ni2 -0.00018 0.00170 -0.00318
Ni3 0.00048 -0.00168 -0.00043
Ni4 0.00011 0.00066 -0.00109
Ni5 -0.00119 -0.00256 -0.00156
Ni6 0.00062 -0.00153 0.00571
In1 -0.03412 0.00449 -0.00173
In2 0.01216 -0.00304 0.00586
In3 -0.00349 -0.00155 0.00848
In4 0.02732 0.00165 -0.00873

In1 moved by -0.01500 0.00000 0.00000
Si1 0.00001 -0.00397 -0.00024
Si2 -0.00023 0.00215 -0.00133
Si3 -0.00018 -0.00056 -0.00127
Si4 -0.00061 0.00237 0.00148
Si5 0.00168 0.00097 -0.00253
Si6 0.00065 -0.00009 -0.00297
Ni1 0.00081 0.00103 0.00348
Ni2 -0.00015 0.00172 -0.00320
Ni3 -0.00052 -0.00170 -0.00037
Ni4 -0.00017 0.00072 -0.00115
Ni5 0.00134 -0.00251 -0.00145
Ni6 -0.00113 -0.00159 0.00558
In1 0.03354 0.00382 -0.00199
In2 -0.01145 -0.00277 0.00623
In3 0.00334 -0.00152 0.00836
In4 -0.02694 0.00194 -0.00864

In1 moved by 0.00000 0.01500 0.00001
Si1 0.00012 -0.00409 -0.00023
Si2 0.00014 0.00264 -0.00153
Si3 0.00005 -0.00057 -0.00087
Si4 -0.00014 0.00254 0.00091
Si5 -0.00018 0.00076 -0.00072
Si6 -0.00049 0.00700 -0.02118
Ni1 0.00064 0.00112 0.00515
Ni2 -0.00018 0.00125 -0.00489
Ni3 0.00000 -0.00158 0.00055
Ni4 -0.00008 0.00112 -0.00163
Ni5 0.00015 -0.00057 0.00133
Ni6 -0.00022 0.00000 0.00544
In1 0.00005 -0.06825 -0.00148
In2 0.00021 0.00294 0.01940
In3 -0.00004 -0.00106 0.00026
In4 -0.00003 0.05675 -0.00052

In1 moved by 0.00000 -0.01500 -0.00001
Si1 0.00008 -0.00392 -0.00041
Si2 0.00025 0.00165 -0.00104
Si3 -0.00007 -0.00054 -0.00171
Si4 -0.00008 0.00232 0.00202
Si5 -0.00028 0.00115 -0.00427
Si6 -0.00031 -0.00734 0.01462
Ni1 0.00070 0.00094 0.00188
Ni2 -0.00014 0.00215 -0.00145
Ni3 -0.00004 -0.00178 -0.00135
Ni4 0.00002 0.00026 -0.00060
Ni5 -0.00001 -0.00448 -0.00449
Ni6 -0.00029 -0.00313 0.00582
In1 -0.00063 0.07678 -0.00086
In2 0.00049 -0.00924 -0.00778
In3 -0.00012 -0.00191 0.01680
In4 0.00042 -0.05292 -0.01717

In1 moved by -0.00205 -0.00131 0.01480
Si1 0.00007 -0.00353 -0.00012
Si2 0.00013 0.00211 0.00022
Si3 -0.00003 -0.00135 0.00447
Si4 -0.00015 0.00264 0.00313
Si5 -0.00004 -0.00016 -0.00566
Si6 -0.00018 -0.01953 0.03269
Ni1 0.00073 0.00056 0.00022
Ni2 -0.00017 0.00255 -0.00062
Ni3 -0.00008 -0.00210 -0.00018
Ni4 -0.00003 0.00103 -0.00084
Ni5 0.00026 0.00305 0.00850
Ni6 -0.00040 -0.00230 0.00582
In1 0.00448 0.00950 -0.09689
In2 -0.00151 0.00990 0.02399
In3 0.00049 -0.01190 0.03736
In4 -0.00356 0.00953 -0.01210

In1 moved by 0.00205 0.00131 -0.01480
Si1 0.00013 -0.00446 -0.00053
Si2 0.00026 0.00217 -0.00281
Si3 0.00001 0.00026 -0.00711
Si4 -0.00007 0.00220 -0.00024
Si5 -0.00042 0.00210 0.00051
Si6 -0.00068 0.02055 -0.04106
Ni1 0.00061 0.00151 0.00676
Ni2 -0.00014 0.00087 -0.00578
Ni3 0.00005 -0.00129 -0.00068
Ni4 -0.00003 0.00037 -0.00137
Ni5 -0.00012 -0.00860 -0.01235
Ni6 -0.00012 -0.00082 0.00565
In1 -0.00499 -0.00267 0.09455
In2 0.00205 -0.01559 -0.01224
In3 -0.00059 0.00827 -0.01905
In4 0.00406 -0.00487 -0.00425

In2 moved by 0.01500 0.00000 0.00000
Si1 0.00012 -0.00394 -0.00036
Si2 0.00041 0.00211 -0.00127
Si3 -0.00047 -0.00059 -0.00129
Si4 0.00017 0.00240 0.00148
Si5 -0.00356 0.00089 -0.00247
Si6 0.00139 -0.00006 -0.00322
Ni1 0.00028 0.00100 0.00349
Ni2 -0.00053 0.00171 -0.00314
Ni3 -0.00006 -0.00169 -0.00032
Ni4 0.00014 0.00073 -0.00111
Ni5 -0.00116 -0.00258 -0.00143
Ni6 0.00012 -0.00154 0.00539
In1 0.01152 0.00359 -0.00232
In2 -0.02546 -0.00270 0.00609
In3 0.02044 -0.00153 0.00877
In4 -0.00334 0.00220 -0.00827

In2 moved by -0.01500 0.00000 0.00000
Si1 0.00009 -0.00405 -0.00028
Si2 -0.00002 0.00219 -0.00131
Si3 0.00046 -0.00051 -0.00129
Si4 -0.00039 0.00246 0.00150
Si5 0.00310 0.00095 -0.00269
Si6 -0.00220 -0.00015 -0.00292
Ni1 0.00105 0.00105 0.00361
Ni2 0.00020 0.00169 -0.00315
Ni3 0.00002 -0.00169 -0.00046
Ni4 -0.00020 0.00066 -0.00110
Ni5 0.00131 -0.00254 -0.00156
Ni6 -0.00063 -0.00155 0.00555
In1 -0.01209 0.00386 -0.00197
In2 0.02617 -0.00296 0.00565
In3 -0.02059 -0.00164 0.00874
In4 0.00372 0.00222 -0.00832

In2 moved by 0.00000 0.01500 0.00001
Si1 0.00003 -0.00374 -0.00023
Si2 0.00015 0.00217 -0.00103
Si3 -0.00005 -0.00056 -0.00152
Si4 -0.00006 0.00294 0.00087
Si5 -0.00020 0.00444 0.01353
Si6 -0.00036 -0.00010 -0.00247
Ni1 0.00076 0.00149 0.00236
Ni2 -0.00011 0.00211 -0.00197
Ni3 -0.00003 -0.00178 -0.00088
Ni4 -0.00002 0.00066 -0.00050
Ni5 0.00005 -0.00300 -0.00291
Ni6 -0.00031 0.00244 0.00235
In1 -0.00043 0.01005 0.01157
In2 0.00049 -0.06851 -0.00916
In3 -0.00014 0.04676 0.00518
In4 0.00023 0.00464 -0.01517

In2 moved by 0.00000 -0.01500 -0.00001
Si1 0.00017 -0.00423 -0.00039
Si2 0.00025 0.00214 -0.00156
Si3 0.00003 -0.00054 -0.00105
Si4 -0.00016 0.00188 0.00207
Si5 -0.00025 -0.00274 -0.01845
Si6 -0.00044 -0.00011 -0.00365
Ni1 0.00058 0.00059 0.00468
Ni2 -0.00022 0.00130 -0.00437
Ni3 -0.00001 -0.00161 0.00009
Ni4 -0.00004 0.00073 -0.00174
Ni5 0.00010 -0.00214 -0.00009
Ni6 -0.00020 -0.00561 0.00919
In1 -0.00015 -0.00214 -0.01534
In2 0.00022 0.06254 0.01961
In3 -0.00002 -0.04978 0.01264
In4 0.00015 -0.00027 -0.00165

In2 moved by -0.00205 -0.00131 0.01480
Si1 0.00012 -0.00402 -0.00025
Si2 0.00017 0.00204 -0.00242
Si3 0.00008 -0.00084 0.00064
Si4 -0.00018 0.00243 0.00738
Si5 0.00025 0.01626 0.02710
Si6 -0.00070 0.00089 -0.00294
Ni1 0.00065 0.00087 0.00754
Ni2 -0.00009 0.00159 -0.00515
Ni3 -0.00002 -0.00148 0.00055
Ni4 -0.00009 0.00041 0.00039
Ni5 0.00025 -0.00226 -0.00638
Ni6 -0.00026 -0.00853 0.01843
In1 -0.00199 0.01655 0.01619
In2 0.00405 -0.01156 -0.08021
In3 -0.00297 -0.00346 0.00657
In4 0.00074 -0.00888 0.01255

In2 moved by 0.00205 0.00131 -0.01480
Si1 0.00008 -0.00402 -0.00037
Si2 0.00023 0.00227 -0.00015
Si3 -0.00010 -0.00027 -0.00319
Si4 -0.00004 0.00243 -0.00435
Si5 -0.00065 -0.01348 -0.03045
Si6 -0.00009 -0.00107 -0.00334
Ni1 0.00068 0.00119 -0.00048
Ni2 -0.00024 0.00181 -0.00117
Ni3 -0.00002 -0.00189 -0.00133
Ni4 0.00003 0.00098 -0.00260
Ni5 -0.00011 -0.00285 0.00343
Ni6 -0.00023 0.00476 -0.00604
In1 0.00159 -0.00922 -0.02007
In2 -0.00343 0.00527 0.09031
In3 0.00271 0.00029 0.01010
In4 -0.00041 0.01381 -0.03031

In3 moved by 0.01500 0.00000 0.00000
Si1 0.00069 -0.00399 -0.00033
Si2 0.00057 0.00214 -0.00126
Si3 -0.00011 -0.00055 -0.00128
Si4 0.00194 0.00240 0.00148
Si5 0.01841 0.00072 -0.00211
Si6 -0.00030 -0.00008 -0.00310
Ni1 -0.00220 0.00101 0.00346
Ni2 0.00003 0.00171 -0.00317
Ni3 0.00033 -0.00168 -0.00037
Ni4 -0.00050 0.00069 -0.00113
Ni5 0.00037 -0.00250 -0.00154
Ni6 0.01718 -0.00122 0.00622
In1 -0.00371 0.00391 -0.00160
In2 0.02087 -0.00323 0.00543
In3 -0.05457 -0.00154 0.00771
In4 0.00098 0.00222 -0.00840

In3 moved by -0.01500 0.00000 0.00000
Si1 -0.00049 -0.00401 -0.00029
Si2 -0.00018 0.00216 -0.00136
Si3 0.00009 -0.00055 -0.00130
Si4 -0.00216 0.00250 0.00140
Si5 -0.01887 0.00072 -0.00209
Si6 -0.00050 -0.00011 -0.00303
Ni1 0.00354 0.00106 0.00340
Ni2 -0.00036 0.00168 -0.00312
Ni3 -0.00037 -0.00170 -0.00042
Ni4 0.00044 0.00069 -0.00108
Ni5 -0.00023 -0.00260 -0.00146
Ni6 -0.01768 -0.00129 0.00612
In1 0.00313 0.00384 -0.00176
In2 -0.02015 -0.00312 0.00550
In3 0.05441 -0.00149 0.00782
In4 -0.00061 0.00221 -0.00833

In3 moved by 0.00000 0.01500 0.00001
Si1 0.00015 -0.00383 -0.00019
Si2 0.00023 0.00167 -0.00163
Si3 0.00003 -0.00039 -0.00151
Si4 -0.00016 0.00724 0.00359
Si5 -0.00024 0.01070 -0.01682
Si6 -0.00045 0.00070 -0.00277
Ni1 0.00060 0.00199 0.00135
Ni2 -0.00019 0.00161 -0.00274
Ni3 -0.00003 -0.00151 -0.00022
Ni4 -0.00004 0.00072 -0.00019
Ni5 0.00009 -0.00290 0.00019
Ni6 -0.00018 0.00145 0.01012
In1 -0.00030 0.00423 -0.01195
In2 0.00041 0.04510 0.00767
In3 -0.00010 -0.06888 0.02167
In4 0.00018 0.00209 -0.00654

In3 moved by 0.00000 -0.01500 -0.00001
Si1 0.00006 -0.00415 -0.00043
Si2 0.00016 0.00262 -0.00096
Si3 -0.00005 -0.00071 -0.00104
Si4 -0.00006 -0.00242 -0.00055
Si5 -0.00022 -0.00877 0.01203
Si6 -0.00035 -0.00090 -0.00332
Ni1 0.00074 0.00008 0.00547
Ni2 -0.00013 0.00178 -0.00357
Ni3 -0.00001 -0.00186 -0.00058
Ni4 -0.00003 0.00065 -0.00204
Ni5 0.00006 -0.00223 -0.00322
Ni6 -0.00033 -0.00470 0.00141
In1 -0.00028 0.00338 0.00836
In2 0.00031 -0.05143 0.00290
In3 -0.00006 0.06627 -0.00433
In4 0.00019 0.00238 -0.01014

In3 moved by -0.00205 -0.00131 0.01480
Si1 0.00003 -0.00408 0.00272
Si2 0.00016 0.00198 -0.00008
Si3 0.00005 -0.00042 -0.00038
Si4 -0.00040 0.00311 0.00835
Si5 -0.00289 -0.01364 0.00815
Si6 -0.00051 0.00078 -0.00289
Ni1 0.00108 -0.00256 0.03189
Ni2 -0.00024 0.00315 -0.00438
Ni3 -0.00005 -0.00194 -0.00143
Ni4 0.00002 0.00084 -0.00157
Ni5 0.00007 -0.00265 -0.00374
Ni6 -0.00276 0.00922 0.02400
In1 0.00021 -0.00405 0.02594
In2 -0.00238 -0.01089 0.00351
In3 0.00754 0.01711 -0.08403
In4 0.00007 0.00406 -0.00607

In3 moved by 0.00205 0.00131 -0.01480
Si1 0.00017 -0.00390 -0.00328
Si2 0.00022 0.00231 -0.00251
Si3 -0.00007 -0.00065 -0.00218
Si4 0.00017 0.00174 -0.00527
Si5 0.00222 0.01507 -0.01281
Si6 -0.00028 -0.00101 -0.00320
Ni1 0.00029 0.00431 -0.02262
Ni2 -0.00009 0.00025 -0.00198
Ni3 0.00002 -0.00144 0.00065
Ni4 -0.00008 0.00055 -0.00064
Ni5 0.00007 -0.00249 0.00070
Ni6 0.00197 -0.01184 -0.01223
In1 -0.00085 0.01242 -0.03080
In2 0.00321 0.00489 0.00810
In3 -0.00730 -0.02055 0.09876
In4 0.00031 0.00033 -0.01068

In4 moved by 0.01500 0.00000 0.00000
Si1 0.00038 -0.00403 -0.00025
Si2 0.00050 0.00217 -0.00135
Si3 0.00321 -0.00053 -0.00120
Si4 0.00009 0.00243 0.00146
Si5 -0.00010 0.00099 -0.00252
Si6 0.01408 -0.00038 -0.00344
Ni1 0.00061 0.00106 0.00351
Ni2 -0.00453 0.00171 -0.00310
Ni3 -0.00061 -0.00169 -0.00038
Ni4 0.00045 0.00069 -0.00113
Ni5 0.01624 -0.00230 -0.00200
Ni6 -0.00018 -0.00157 0.00556
In1 0.02684 0.00411 -0.00159
In2 -0.00317 -0.00302 0.00571
In3 0.00072 -0.00154 0.00850
In4 -0.05452 0.00191 -0.00778

In4 moved by -0.01500 0.00000 0.00000
Si1 -0.00018 -0.00394 -0.00035
Si2 -0.00010 0.00211 -0.00126
Si3 -0.00323 -0.00050 -0.00127
Si4 -0.00031 0.00242 0.00147
Si5 -0.00036 0.00092 -0.00251
Si6 -0.01488 -0.00035 -0.00347
Ni1 0.00073 0.00101 0.00350
Ni2 0.00420 0.00174 -0.00307
Ni3 0.00057 -0.00170 -0.00043
Ni4 -0.00051 0.00070 -0.00109
Ni5 -0.01609 -0.00239 -0.00198
Ni6 -0.00033 -0.00155 0.00565
In1 -0.02742 0.00455 -0.00137
In2 0.00389 -0.00310 0.00552
In3 -0.00087 -0.00154 0.00852
In4 0.05490 0.00163 -0.00788

In4 moved by 0.00000 0.01500 0.00001
Si1 0.00012 -0.00408 -0.00038
Si2 0.00024 0.00175 -0.00173
Si3 -0.00005 0.00515 -0.00257
Si4 -0.00012 0.00254 0.00215
Si5 -0.00023 0.00056 -0.00367
Si6 -0.00033 0.01148 0.00997
Ni1 0.00069 0.00089 0.00328
Ni2 -0.00015 0.00350 0.00384
Ni3 -0.00004 -0.00175 -0.00206
Ni4 0.00001 0.00056 0.00004
Ni5 -0.00002 -0.00391 -0.00737
Ni6 -0.00029 -0.00167 0.00482
In1 -0.00045 0.05900 0.01079
In2 0.00035 -0.00056 -0.00548
In3 -0.00007 -0.00169 0.01037
In4 0.00034 -0.07177 -0.02200

In4 moved by 0.00000 -0.01500 -0.00001
Si1 0.00009 -0.00393 -0.00025
Si2 0.00015 0.00257 -0.00088
Si3 0.00003 -0.00627 -0.00007
Si4 -0.00011 0.00230 0.00078
Si5 -0.00023 0.00135 -0.00132
Si6 -0.00047 -0.01174 -0.01644
Ni1 0.00065 0.00118 0.00375
Ni2 -0.00018 0.00001 -0.01006
Ni3 0.00000 -0.00165 0.00128
Ni4 -0.00007 0.00085 -0.00226
Ni5 0.00017 -0.00137 0.00421
Ni6 -0.00021 -0.00146 0.00637
In1 -0.00015 -0.05066 -0.01348
In2 0.00037 -0.00548 0.01704
In3 -0.00008 -0.00140 0.00661
In4 0.00004 0.07570 0.00470

In4 moved by -0.00205 -0.00131 0.01480
Si1 0.00004 -0.00360 0.00154
Si2 0.00013 0.00267 0.00112
Si3 -0.00052 -0.00205 0.00646
Si4 -0.00012 0.00280 0.00203
Si5 -0.00021 0.00119 -0.00370
Si6 -0.00219 0.01062 0.00728
Ni1 0.00073 0.00178 0.00258
Ni2 0.00047 0.00746 0.02752
Ni3 0.00000 -0.00228 -0.00167
Ni4 -0.00005 0.00039 -0.00113
Ni5 -0.00210 -0.01112 0.01295
Ni6 -0.00032 -0.00121 0.00519
In1 -0.00410 0.00727 -0.00616
In2 0.00088 -0.01025 0.02803
In3 -0.00022 0.00026 0.01082
In4 0.00757 -0.00392 -0.09284

In4 moved by 0.00205 0.00131 -0.01480
Si1 0.00016 -0.00439 -0.00219
Si2 0.00026 0.00163 -0.00376
Si3 0.00051 0.00101 -0.00919
Si4 -0.00011 0.00205 0.00095
Si5 -0.00025 0.00072 -0.00132
Si6 0.00157 -0.01119 -0.01363
Ni1 0.00061 0.00029 0.00450
Ni2 -0.00085 -0.00460 -0.03625
Ni3 -0.00005 -0.00110 0.00086
Ni4 0.00000 0.00100 -0.00112
Ni5 0.00251 0.00643 -0.01668
Ni6 -0.00020 -0.00191 0.00596
In1 0.00339 0.00036 0.00234
In2 -0.00013 0.00359 -0.01560
In3 0.00006 -0.00331 0.00623
In4 -0.00751 0.00942 0.07890
```

### The stretched cell

Its vectors, as rows in Å, are:

```
 3.7702  -0.0002   0.0007
-0.0010   4.7239  -0.0097
-1.8707  -1.2334  13.6787
```

It returned this stress in GPa, positive in tension:

```
 1.0437  -0.0034  -0.0005
-0.0034   1.0430   0.0058
-0.0005   0.0058   1.0510
```

So its pressure is -1.0468 GPa from the relaxed cell's 0.0009, at a volume +1.20% from it. The largest force left on an atom is 7.7 meV/Å. Its displaced cells returned these forces in eV/Å, with the shifts in Å:

```
at rest
Si1 -0.00016 0.00349 0.00046
Si2 -0.00019 -0.00172 0.00098
Si3 0.00004 0.00047 0.00042
Si4 0.00037 -0.00234 -0.00115
Si5 0.00020 0.00099 0.00135
Si6 0.00021 0.00170 -0.00409
Ni1 -0.00008 -0.00158 -0.00393
Ni2 0.00024 -0.00102 0.00046
Ni3 -0.00021 0.00146 -0.00073
Ni4 0.00020 -0.00080 -0.00011
Ni5 -0.00042 -0.00204 0.00152
Ni6 0.00013 -0.00033 0.00321
In1 0.00005 0.00369 -0.00146
In2 0.00001 -0.00453 0.00173
In3 -0.00033 0.00209 0.00743
In4 -0.00007 0.00048 -0.00609

Si1 moved by 0.01500 0.00000 0.00000
Si1 -0.20740 0.00320 -0.00020
Si2 0.01940 -0.00163 0.00117
Si3 0.00106 0.00047 0.00045
Si4 0.00544 -0.00232 -0.00122
Si5 0.00346 0.00095 0.00140
Si6 0.00148 0.00167 -0.00405
Ni1 0.03478 -0.00169 -0.00547
Ni2 0.00180 -0.00106 0.00044
Ni3 0.08393 0.00329 0.00061
Ni4 0.05445 -0.00232 0.00067
Ni5 -0.00003 -0.00200 0.00148
Ni6 0.00096 -0.00030 0.00313
In1 0.00014 0.00369 -0.00148
In2 -0.00005 -0.00461 0.00171
In3 0.00038 0.00214 0.00744
In4 0.00021 0.00053 -0.00608

Si1 moved by -0.01500 0.00000 0.00000
Si1 0.20708 0.00304 -0.00029
Si2 -0.01979 -0.00174 0.00103
Si3 -0.00098 0.00045 0.00046
Si4 -0.00469 -0.00232 -0.00120
Si5 -0.00306 0.00097 0.00129
Si6 -0.00105 0.00172 -0.00413
Ni1 -0.03492 -0.00165 -0.00513
Ni2 -0.00132 -0.00101 0.00047
Ni3 -0.08435 0.00344 0.00049
Ni4 -0.05404 -0.00227 0.00074
Ni5 -0.00081 -0.00205 0.00149
Ni6 -0.00070 -0.00032 0.00315
In1 -0.00003 0.00369 -0.00144
In2 0.00007 -0.00445 0.00177
In3 -0.00104 0.00205 0.00739
In4 -0.00036 0.00045 -0.00608

Si1 moved by 0.00000 0.01500 -0.00003
Si1 -0.00004 -0.08555 -0.02564
Si2 -0.00015 0.02020 0.00314
Si3 0.00004 -0.00105 0.00021
Si4 0.00039 0.00710 -0.00044
Si5 0.00016 0.00355 0.00866
Si6 0.00024 0.00135 -0.00429
Ni1 -0.00010 0.00120 -0.00481
Ni2 0.00026 -0.00080 0.00053
Ni3 -0.00033 0.03255 0.01697
Ni4 0.00017 0.02412 -0.00949
Ni5 -0.00040 -0.00178 0.00091
Ni6 0.00013 -0.00285 0.01205
In1 0.00004 0.00364 -0.00106
In2 0.00003 -0.00449 0.00165
In3 -0.00035 0.00246 0.00747
In4 -0.00009 0.00038 -0.00587

Si1 moved by 0.00000 -0.01500 0.00003
Si1 -0.00028 0.09270 0.02416
Si2 -0.00024 -0.02363 0.00000
Si3 0.00003 0.00201 0.00070
Si4 0.00037 -0.01174 -0.00209
Si5 0.00024 -0.00154 -0.00611
Si6 0.00019 0.00202 -0.00386
Ni1 -0.00005 -0.00439 -0.00294
Ni2 0.00022 -0.00124 0.00043
Ni3 -0.00009 -0.02913 -0.01766
Ni4 0.00024 -0.02645 0.00992
Ni5 -0.00044 -0.00232 0.00204
Ni6 0.00013 0.00223 -0.00560
In1 0.00006 0.00371 -0.00190
In2 -0.00001 -0.00459 0.00184
In3 -0.00032 0.00174 0.00743
In4 -0.00006 0.00063 -0.00636

Si1 moved by -0.00202 -0.00133 0.01480
Si1 0.02804 -0.01277 -0.08570
Si2 -0.00283 -0.00527 0.00829
Si3 -0.00013 0.00037 0.01147
Si4 -0.00033 -0.00214 -0.00775
Si5 -0.00013 0.01184 0.02434
Si6 0.00008 0.00253 -0.00095
Ni1 -0.00453 0.00067 0.01808
Ni2 0.00001 0.00072 0.00284
Ni3 -0.01180 0.01288 0.01318
Ni4 -0.00734 -0.01030 0.01114
Ni5 -0.00049 -0.00179 0.00117
Ni6 -0.00003 0.00145 -0.00264
In1 -0.00001 0.00364 -0.00113
In2 -0.00002 -0.00461 0.00178
In3 -0.00043 0.00225 0.01016
In4 -0.00007 0.00052 -0.00427

Si1 moved by 0.00202 0.00133 -0.01480
Si1 -0.02801 0.02090 0.08882
Si2 0.00241 0.00154 -0.00603
Si3 0.00021 0.00063 -0.01047
Si4 0.00109 -0.00259 0.00573
Si5 0.00055 -0.01042 -0.02261
Si6 0.00034 0.00094 -0.00720
Ni1 0.00513 -0.00414 -0.02713
Ni2 0.00046 -0.00274 -0.00190
Ni3 0.01079 -0.00984 -0.01483
Ni4 0.00722 0.00831 -0.01146
Ni5 -0.00035 -0.00233 0.00180
Ni6 0.00032 -0.00194 0.00876
In1 0.00012 0.00371 -0.00177
In2 0.00004 -0.00443 0.00165
In3 -0.00024 0.00194 0.00455
In4 -0.00007 0.00046 -0.00792

Si2 moved by 0.01500 0.00000 0.00000
Si1 0.01944 0.00359 0.00040
Si2 -0.20036 -0.00241 0.00179
Si3 0.00473 0.00047 0.00046
Si4 0.00168 -0.00236 -0.00119
Si5 0.00119 0.00099 0.00137
Si6 0.00372 0.00169 -0.00405
Ni1 0.00099 -0.00157 -0.00393
Ni2 0.03684 -0.00117 0.00176
Ni3 0.04887 0.00022 -0.00141
Ni4 0.08045 0.00118 -0.00159
Ni5 0.00067 -0.00203 0.00158
Ni6 0.00086 -0.00031 0.00321
In1 0.00042 0.00367 -0.00147
In2 0.00012 -0.00462 0.00171
In3 0.00009 0.00216 0.00747
In4 0.00029 0.00050 -0.00609

Si2 moved by -0.01500 0.00000 0.00000
Si1 -0.01976 0.00350 0.00034
Si2 0.19996 -0.00155 0.00169
Si3 -0.00465 0.00050 0.00050
Si4 -0.00093 -0.00234 -0.00113
Si5 -0.00078 0.00098 0.00136
Si6 -0.00330 0.00163 -0.00408
Ni1 -0.00114 -0.00162 -0.00393
Ni2 -0.03636 -0.00118 0.00190
Ni3 -0.04930 -0.00007 -0.00163
Ni4 -0.08003 0.00077 -0.00131
Ni5 -0.00152 -0.00206 0.00147
Ni6 -0.00060 -0.00033 0.00324
In1 -0.00031 0.00371 -0.00147
In2 -0.00009 -0.00445 0.00175
In3 -0.00076 0.00203 0.00736
In4 -0.00044 0.00047 -0.00605

Si2 moved by 0.00000 0.01500 -0.00003
Si1 -0.00011 0.02535 -0.00158
Si2 -0.00059 -0.08871 0.02389
Si3 0.00002 0.01089 -0.00022
Si4 0.00036 -0.00335 -0.00073
Si5 0.00025 0.00122 0.00167
Si6 0.00021 0.00572 -0.01081
Ni1 -0.00007 -0.00136 -0.00412
Ni2 0.00030 0.00125 0.00218
Ni3 -0.00003 0.02437 0.00617
Ni4 0.00033 0.02757 -0.01959
Ni5 -0.00045 -0.00390 -0.00046
Ni6 0.00011 -0.00026 0.00187
In1 0.00005 0.00387 -0.00165
In2 0.00001 -0.00427 0.00170
In3 -0.00033 0.00129 0.00719
In4 -0.00006 0.00032 -0.00552

Si2 moved by 0.00000 -0.01500 0.00003
Si1 -0.00021 -0.01848 0.00138
Si2 0.00020 0.08555 -0.01971
Si3 0.00005 -0.00999 0.00129
Si4 0.00040 -0.00127 -0.00161
Si5 0.00016 0.00074 0.00102
Si6 0.00022 -0.00229 0.00276
Ni1 -0.00007 -0.00181 -0.00374
Ni2 0.00018 -0.00332 -0.00133
Ni3 -0.00040 -0.02213 -0.00829
Ni4 0.00008 -0.02879 0.01861
Ni5 -0.00040 -0.00006 0.00361
Ni6 0.00015 -0.00040 0.00454
In1 0.00006 0.00347 -0.00131
In2 0.00002 -0.00482 0.00178
In3 -0.00034 0.00290 0.00770
In4 -0.00009 0.00069 -0.00670

Si2 moved by -0.00202 -0.00133 0.01480
Si1 -0.00273 0.00318 0.00776
Si2 0.02672 0.02725 -0.09771
Si3 -0.00056 -0.00253 -0.00664
Si4 0.00015 -0.00157 0.00923
Si5 0.00003 0.00086 0.00538
Si6 -0.00032 -0.00746 0.01750
Ni1 -0.00024 -0.00278 -0.00220
Ni2 -0.00516 -0.00583 0.02362
Ni3 -0.00660 0.00688 0.01032
Ni4 -0.01034 -0.01854 0.01566
Ni5 -0.00060 0.00045 0.00870
Ni6 0.00005 -0.00095 0.00303
In1 0.00005 0.00358 -0.00016
In2 0.00002 -0.00450 0.00068
In3 -0.00035 0.00198 0.00856
In4 -0.00014 0.00000 -0.00373

Si2 moved by 0.00202 0.00133 -0.01480
Si1 0.00244 0.00397 -0.00712
Si2 -0.02753 -0.03101 0.09695
Si3 0.00064 0.00339 0.00722
Si4 0.00060 -0.00305 -0.01166
Si5 0.00038 0.00118 -0.00263
Si6 0.00072 0.01042 -0.02475
Ni1 0.00011 -0.00033 -0.00573
Ni2 0.00488 0.00361 -0.02154
Ni3 0.00655 -0.00411 -0.01172
Ni4 0.01154 0.01735 -0.01577
Ni5 -0.00026 -0.00403 -0.00471
Ni6 0.00021 0.00023 0.00341
In1 0.00005 0.00379 -0.00270
In2 0.00000 -0.00456 0.00277
In3 -0.00032 0.00222 0.00632
In4 -0.00001 0.00094 -0.00837

Si3 moved by 0.01500 0.00000 0.00000
Si1 0.00086 0.00350 0.00041
Si2 0.00450 -0.00178 0.00105
Si3 -0.12400 0.00113 -0.00206
Si4 -0.00003 -0.00233 -0.00114
Si5 0.00001 0.00089 0.00139
Si6 0.03534 0.00253 -0.00342
Ni1 0.00196 -0.00159 -0.00388
Ni2 -0.00537 -0.00112 0.00043
Ni3 0.00577 0.00146 -0.00065
Ni4 0.00221 -0.00079 0.00006
Ni5 0.07595 -0.00330 0.00299
Ni6 0.00039 -0.00033 0.00318
In1 -0.00001 0.00370 -0.00147
In2 -0.00037 -0.00455 0.00175
In3 -0.00042 0.00211 0.00750
In4 0.00322 0.00047 -0.00614

Si3 moved by -0.01500 0.00000 0.00000
Si1 -0.00118 0.00349 0.00047
Si2 -0.00489 -0.00175 0.00099
Si3 0.12409 0.00119 -0.00205
Si4 0.00077 -0.00234 -0.00110
Si5 0.00039 0.00107 0.00131
Si6 -0.03492 0.00253 -0.00349
Ni1 -0.00211 -0.00158 -0.00387
Ni2 0.00585 -0.00121 0.00051
Ni3 -0.00619 0.00142 -0.00065
Ni4 -0.00181 -0.00077 0.00001
Ni5 -0.07680 -0.00342 0.00304
Ni6 -0.00012 -0.00032 0.00323
In1 0.00012 0.00369 -0.00141
In2 0.00039 -0.00451 0.00173
In3 -0.00024 0.00208 0.00735
In4 -0.00337 0.00043 -0.00605

Si3 moved by 0.00000 0.01500 -0.00003
Si1 -0.00015 0.00195 0.00022
Si2 -0.00021 0.00870 -0.00112
Si3 0.00003 -0.17472 0.00107
Si4 0.00038 0.00103 -0.00111
Si5 0.00021 0.00057 0.00199
Si6 0.00019 0.02268 0.01525
Ni1 -0.00009 -0.00096 -0.00484
Ni2 0.00024 0.08426 0.00070
Ni3 -0.00023 0.01340 -0.01098
Ni4 0.00023 0.01063 0.02060
Ni5 -0.00035 0.02515 -0.02406
Ni6 0.00015 0.00004 0.00264
In1 0.00005 0.00373 -0.00233
In2 -0.00004 -0.00460 0.00141
In3 -0.00033 0.00228 0.00772
In4 -0.00007 0.00587 -0.00717

Si3 moved by 0.00000 -0.01500 0.00003
Si1 -0.00017 0.00501 0.00080
Si2 -0.00018 -0.01218 0.00296
Si3 0.00006 0.17364 -0.00088
Si4 0.00037 -0.00568 -0.00121
Si5 0.00020 0.00142 0.00075
Si6 0.00023 -0.01904 -0.02285
Ni1 -0.00006 -0.00218 -0.00298
Ni2 0.00024 -0.08456 0.00094
Ni3 -0.00019 -0.01024 0.00883
Ni4 0.00018 -0.01230 -0.02161
Ni5 -0.00049 -0.02940 0.02782
Ni6 0.00012 -0.00071 0.00378
In1 0.00006 0.00367 -0.00062
In2 0.00007 -0.00446 0.00207
In3 -0.00034 0.00191 0.00715
In4 -0.00007 -0.00491 -0.00494

Si3 moved by -0.00202 -0.00133 0.01480
Si1 -0.00030 0.00339 0.01136
Si2 -0.00084 -0.00345 -0.00580
Si3 0.01749 0.01714 -0.13775
Si4 0.00044 -0.00185 0.00805
Si5 0.00018 0.00121 0.00123
Si6 -0.00471 0.01516 0.00769
Ni1 -0.00030 -0.00165 -0.00157
Ni2 0.00097 -0.00862 0.00558
Ni3 -0.00107 -0.00881 0.01817
Ni4 -0.00009 0.01438 0.04078
Ni5 -0.01119 -0.02625 0.03051
Ni6 0.00012 -0.00066 0.00456
In1 0.00003 0.00412 0.00397
In2 0.00007 -0.00467 0.00360
In3 -0.00030 0.00186 0.00830
In4 -0.00050 -0.00131 0.00131

Si3 moved by 0.00202 0.00133 -0.01480
Si1 -0.00001 0.00356 -0.01059
Si2 0.00046 -0.00006 0.00785
Si3 -0.01605 -0.01521 0.14330
Si4 0.00031 -0.00280 -0.01061
Si5 0.00023 0.00076 0.00149
Si6 0.00481 -0.01132 -0.01594
Ni1 0.00016 -0.00149 -0.00623
Ni2 -0.00050 0.00638 -0.00500
Ni3 0.00062 0.01310 -0.02166
Ni4 0.00041 -0.01764 -0.04371
Ni5 0.00941 0.02137 -0.02719
Ni6 0.00015 -0.00001 0.00190
In1 0.00007 0.00329 -0.00674
In2 -0.00005 -0.00439 -0.00011
In3 -0.00037 0.00233 0.00659
In4 0.00035 0.00214 -0.01336

Si4 moved by 0.01500 0.00000 0.00000
Si1 0.00491 0.00345 0.00036
Si2 0.00111 -0.00173 0.00095
Si3 -0.00036 0.00048 0.00041
Si4 -0.11030 -0.00232 0.00089
Si5 0.04221 0.00203 0.00073
Si6 0.00012 0.00171 -0.00409
Ni1 -0.00477 -0.00164 -0.00390
Ni2 0.00169 -0.00103 0.00044
Ni3 0.00413 0.00146 -0.00087
Ni4 0.00627 -0.00080 -0.00005
Ni5 -0.00022 -0.00205 0.00150
Ni6 0.05269 -0.00124 0.00200
In1 0.00052 0.00370 -0.00142
In2 0.00022 -0.00448 0.00174
In3 0.00170 0.00203 0.00743
In4 0.00008 0.00044 -0.00612

Si4 moved by -0.01500 0.00000 0.00000
Si1 -0.00522 0.00342 0.00041
Si2 -0.00150 -0.00169 0.00105
Si3 0.00044 0.00046 0.00038
Si4 0.11106 -0.00223 0.00138
Si5 -0.04180 0.00195 0.00072
Si6 0.00030 0.00168 -0.00407
Ni1 0.00462 -0.00165 -0.00407
Ni2 -0.00122 -0.00101 0.00039
Ni3 -0.00455 0.00153 -0.00088
Ni4 -0.00586 -0.00085 -0.00027
Ni5 -0.00063 -0.00203 0.00150
Ni6 -0.05244 -0.00133 0.00188
In1 -0.00041 0.00369 -0.00150
In2 -0.00020 -0.00455 0.00170
In3 -0.00237 0.00208 0.00746
In4 -0.00023 0.00052 -0.00607

Si4 moved by 0.00000 0.01500 -0.00003
Si1 -0.00016 0.01286 0.00158
Si2 -0.00020 -0.00274 0.00159
Si3 0.00005 0.00384 0.00122
Si4 0.00035 -0.17240 0.00082
Si5 0.00026 0.02865 -0.01914
Si6 0.00020 0.00177 -0.00454
Ni1 -0.00009 0.08177 -0.00219
Ni2 0.00020 0.00005 0.00098
Ni3 -0.00017 0.01215 -0.01675
Ni4 0.00020 0.00930 0.01030
Ni5 -0.00045 -0.00208 0.00124
Ni6 0.00017 0.01983 0.02133
In1 0.00009 0.00381 -0.00121
In2 -0.00001 -0.00397 0.00198
In3 -0.00036 0.00653 0.00849
In4 -0.00007 0.00062 -0.00570

Si4 moved by 0.00000 -0.01500 0.00003
Si1 -0.00016 -0.00598 -0.00059
Si2 -0.00019 -0.00067 0.00032
Si3 0.00003 -0.00288 -0.00032
Si4 0.00040 0.16742 -0.00264
Si5 0.00015 -0.02632 0.02119
Si6 0.00023 0.00164 -0.00366
Ni1 -0.00005 -0.08497 -0.00610
Ni2 0.00027 -0.00207 -0.00015
Ni3 -0.00026 -0.00927 0.01597
Ni4 0.00021 -0.01074 -0.00994
Ni5 -0.00039 -0.00202 0.00180
Ni6 0.00009 -0.02064 -0.01545
In1 0.00002 0.00356 -0.00172
In2 0.00003 -0.00510 0.00151
In3 -0.00031 -0.00229 0.00627
In4 -0.00008 0.00035 -0.00649

Si4 moved by -0.00202 -0.00133 0.01480
Si1 -0.00085 0.00340 -0.00637
Si2 -0.00040 -0.00116 0.01149
Si3 0.00008 0.00023 0.00982
Si4 0.01450 0.01450 -0.12945
Si5 -0.00522 -0.01784 0.01421
Si6 0.00030 0.00097 -0.00250
Ni1 0.00049 -0.00624 0.00101
Ni2 0.00008 -0.00207 0.00231
Ni3 -0.00073 -0.01361 0.04105
Ni4 -0.00059 0.00784 0.01486
Ni5 -0.00043 -0.00192 0.00071
Ni6 -0.00647 0.01311 0.02719
In1 -0.00001 0.00300 0.00035
In2 -0.00004 -0.00473 0.00710
In3 -0.00060 0.00342 0.01391
In4 -0.00010 0.00110 -0.00568

Si4 moved by 0.00202 0.00133 -0.01480
Si1 0.00053 0.00348 0.00716
Si2 0.00001 -0.00226 -0.00937
Si3 0.00000 0.00069 -0.00870
Si4 -0.01496 -0.01864 0.12267
Si5 0.00607 0.02047 -0.01142
Si6 0.00013 0.00246 -0.00575
Ni1 -0.00063 0.00320 -0.00863
Ni2 0.00039 0.00007 -0.00142
Ni3 0.00037 0.01485 -0.03934
Ni4 0.00101 -0.00841 -0.01366
Ni5 -0.00041 -0.00220 0.00231
Ni6 0.00742 -0.01437 -0.02111
In1 0.00012 0.00435 -0.00326
In2 0.00007 -0.00431 -0.00379
In3 -0.00006 0.00075 0.00087
In4 -0.00005 -0.00014 -0.00654

Si5 moved by 0.01500 0.00000 0.00000
Si1 0.00310 0.00344 0.00056
Si2 0.00079 -0.00166 0.00094
Si3 -0.00015 0.00047 0.00037
Si4 0.04238 -0.00319 -0.00044
Si5 -0.13758 -0.00019 -0.00064
Si6 0.00102 0.00162 -0.00401
Ni1 0.07874 0.00008 -0.00246
Ni2 0.00090 -0.00101 0.00045
Ni3 -0.00134 0.00148 -0.00078
Ni4 0.00124 -0.00079 -0.00014
Ni5 -0.00095 -0.00208 0.00151
Ni6 0.00002 -0.00019 0.00331
In1 -0.00164 0.00367 -0.00158
In2 -0.00309 -0.00446 0.00181
In3 0.01646 0.00225 0.00714
In4 0.00011 0.00056 -0.00604

Si5 moved by -0.01500 0.00000 0.00000
Si1 -0.00342 0.00352 0.00037
Si2 -0.00118 -0.00175 0.00101
Si3 0.00023 0.00047 0.00047
Si4 -0.04163 -0.00331 -0.00052
Si5 0.13798 -0.00003 -0.00059
Si6 -0.00059 0.00174 -0.00414
Ni1 -0.07889 -0.00008 -0.00250
Ni2 -0.00042 -0.00102 0.00044
Ni3 0.00092 0.00146 -0.00070
Ni4 -0.00083 -0.00080 -0.00012
Ni5 0.00011 -0.00201 0.00152
Ni6 0.00025 -0.00010 0.00329
In1 0.00175 0.00368 -0.00138
In2 0.00311 -0.00456 0.00186
In3 -0.01713 0.00237 0.00711
In4 -0.00026 0.00042 -0.00613

Si5 moved by 0.00000 0.01500 -0.00003
Si1 -0.00017 0.00601 0.01203
Si2 -0.00019 -0.00151 0.00082
Si3 -0.00005 0.00004 0.00060
Si4 0.00041 0.02501 -0.01771
Si5 0.00014 -0.16466 -0.01493
Si6 0.00028 0.00195 -0.00570
Ni1 -0.00007 0.02928 0.01810
Ni2 0.00024 -0.00118 0.00011
Ni3 -0.00021 0.00417 0.00121
Ni4 0.00021 0.00101 -0.00136
Ni5 -0.00040 -0.00226 0.00334
Ni6 0.00014 0.08915 0.00265
In1 0.00005 0.00373 -0.00288
In2 -0.00001 -0.00189 0.01444
In3 -0.00030 0.01111 -0.00499
In4 -0.00006 0.00004 -0.00573

Si5 moved by 0.00000 -0.01500 0.00003
Si1 -0.00014 0.00091 -0.01088
Si2 -0.00019 -0.00198 0.00113
Si3 0.00013 0.00089 0.00025
Si4 0.00034 -0.02998 0.01620
Si5 0.00026 0.16973 0.01688
Si6 0.00014 0.00145 -0.00251
Ni1 -0.00008 -0.03222 -0.02523
Ni2 0.00023 -0.00084 0.00076
Ni3 -0.00021 -0.00124 -0.00255
Ni4 0.00020 -0.00263 0.00105
Ni5 -0.00045 -0.00184 -0.00028
Ni6 0.00014 -0.09280 0.00331
In1 0.00006 0.00364 -0.00002
In2 0.00003 -0.00699 -0.01117
In3 -0.00037 -0.00702 0.01954
In4 -0.00009 0.00092 -0.00646

Si5 moved by -0.00202 -0.00133 0.01480
Si1 -0.00053 0.01088 0.02401
Si2 -0.00032 -0.00142 0.00511
Si3 0.00011 0.00113 0.00032
Si4 -0.00551 -0.02504 0.01132
Si5 0.01930 -0.00018 -0.08847
Si6 0.00009 0.00063 -0.00314
Ni1 -0.01112 0.01329 0.01330
Ni2 0.00010 -0.00232 0.00031
Ni3 -0.00006 0.00230 -0.00349
Ni4 0.00009 -0.00020 0.00546
Ni5 -0.00034 -0.00184 0.00237
Ni6 0.00012 0.00076 0.00298
In1 0.00027 0.00538 -0.00354
In2 0.00044 0.00808 0.02436
In3 -0.00250 -0.01052 0.01635
In4 -0.00012 -0.00092 -0.00726

Si5 moved by 0.00202 0.00133 -0.01480
Si1 0.00024 -0.00337 -0.02221
Si2 -0.00006 -0.00202 -0.00300
Si3 -0.00003 -0.00017 0.00048
Si4 0.00583 0.01962 -0.01374
Si5 -0.01789 0.00185 0.09189
Si6 0.00033 0.00273 -0.00504
Ni1 0.01025 -0.01586 -0.02116
Ni2 0.00037 0.00025 0.00057
Ni3 -0.00037 0.00054 0.00208
Ni4 0.00034 -0.00141 -0.00575
Ni5 -0.00051 -0.00227 0.00077
Ni6 0.00014 -0.00111 0.00343
In1 -0.00017 0.00201 0.00066
In2 -0.00046 -0.01786 -0.02239
In3 0.00202 0.01521 -0.00171
In4 -0.00003 0.00186 -0.00488

Si6 moved by 0.01500 0.00000 0.00000
Si1 0.00111 0.00350 0.00050
Si2 0.00332 -0.00171 0.00093
Si3 0.03518 -0.00030 -0.00024
Si4 0.00028 -0.00236 -0.00109
Si5 0.00101 0.00106 0.00135
Si6 -0.12818 0.00045 -0.00222
Ni1 -0.00042 -0.00157 -0.00405
Ni2 0.07654 0.00050 -0.00101
Ni3 0.00184 0.00147 -0.00072
Ni4 -0.00205 -0.00077 -0.00012
Ni5 -0.00263 -0.00188 0.00159
Ni6 -0.00002 -0.00035 0.00321
In1 -0.00013 0.00359 -0.00146
In2 0.00137 -0.00449 0.00172
In3 -0.00048 0.00205 0.00737
In4 0.01328 0.00079 -0.00576

Si6 moved by -0.01500 0.00000 0.00000
Si1 -0.00142 0.00345 0.00042
Si2 -0.00371 -0.00170 0.00101
Si3 -0.03509 -0.00029 -0.00021
Si4 0.00046 -0.00233 -0.00123
Si5 -0.00060 0.00093 0.00136
Si6 0.12859 0.00067 -0.00233
Ni1 0.00027 -0.00159 -0.00380
Ni2 -0.07605 0.00029 -0.00099
Ni3 -0.00227 0.00149 -0.00069
Ni4 0.00246 -0.00079 -0.00012
Ni5 0.00179 -0.00186 0.00148
Ni6 0.00029 -0.00031 0.00325
In1 0.00024 0.00383 -0.00166
In2 -0.00135 -0.00457 0.00173
In3 -0.00019 0.00214 0.00751
In4 -0.01342 0.00063 -0.00573

Si6 moved by 0.00000 0.01500 -0.00003
Si1 -0.00019 0.00312 0.00125
Si2 -0.00017 0.00224 -0.00785
Si3 0.00003 0.02123 0.01537
Si4 0.00039 -0.00228 -0.00189
Si5 0.00014 0.00125 0.00031
Si6 0.00012 -0.16365 0.00906
Ni1 -0.00007 -0.00118 -0.00399
Ni2 0.00037 0.02741 -0.02266
Ni3 -0.00022 0.00299 -0.00047
Ni4 0.00021 0.00089 -0.00144
Ni5 -0.00040 0.08979 0.00710
Ni6 0.00015 -0.00074 0.00545
In1 0.00002 0.00952 -0.01692
In2 0.00007 -0.00470 0.00264
In3 -0.00034 0.00301 0.00824
In4 -0.00012 0.01107 0.00580

Si6 moved by 0.00000 -0.01500 0.00003
Si1 -0.00013 0.00380 -0.00029
Si2 -0.00022 -0.00576 0.00963
Si3 0.00005 -0.02047 -0.01517
Si4 0.00036 -0.00240 -0.00040
Si5 0.00027 0.00075 0.00242
Si6 0.00030 0.17000 -0.01579
Ni1 -0.00008 -0.00196 -0.00385
Ni2 0.00011 -0.02928 0.02292
Ni3 -0.00021 -0.00005 -0.00099
Ni4 0.00020 -0.00251 0.00113
Ni5 -0.00045 -0.09681 -0.00475
Ni6 0.00012 0.00005 0.00097
In1 0.00009 -0.00204 0.01431
In2 -0.00005 -0.00434 0.00085
In3 -0.00033 0.00116 0.00663
In4 -0.00003 -0.01012 -0.01763

Si6 moved by -0.00202 -0.00133 0.01480
Si1 -0.00029 0.00328 0.00342
Si2 -0.00067 -0.00848 0.02182
Si3 -0.00450 0.01715 0.01266
Si4 0.00037 -0.00277 0.00051
Si5 0.00017 -0.00059 0.00225
Si6 0.01711 0.02845 -0.10798
Ni1 0.00000 0.00039 -0.00183
Ni2 -0.00979 -0.01965 0.02243
Ni3 -0.00054 0.00043 0.00583
Ni4 0.00045 -0.00155 -0.00270
Ni5 -0.00006 -0.01539 0.00250
Ni6 0.00018 0.00069 -0.00110
In1 0.00013 -0.01212 0.03012
In2 -0.00026 -0.00366 0.00083
In3 -0.00037 0.00169 0.00784
In4 -0.00193 0.01213 0.00341

Si6 moved by 0.00202 0.00133 -0.01480
Si1 -0.00003 0.00364 -0.00266
Si2 0.00026 0.00554 -0.02079
Si3 0.00493 -0.01678 -0.01165
Si4 0.00037 -0.00191 -0.00278
Si5 0.00024 0.00262 0.00043
Si6 -0.01772 -0.02539 0.09836
Ni1 -0.00015 -0.00356 -0.00597
Ni2 0.01111 0.01831 -0.02181
Ni3 0.00012 0.00254 -0.00717
Ni4 -0.00003 -0.00008 0.00239
Ni5 -0.00080 0.01173 0.00089
Ni6 0.00008 -0.00139 0.00750
In1 0.00002 0.01849 -0.03095
In2 0.00028 -0.00541 0.00271
In3 -0.00030 0.00251 0.00694
In4 0.00161 -0.01085 -0.01545

Ni1 moved by 0.01500 0.00000 0.00000
Si1 0.03469 0.00357 0.00159
Si2 0.00087 -0.00172 0.00093
Si3 0.00207 0.00046 0.00043
Si4 -0.00432 -0.00225 -0.00125
Si5 0.07902 -0.00058 -0.00010
Si6 -0.00013 0.00169 -0.00405
Ni1 -0.12177 -0.00133 -0.00248
Ni2 -0.00034 -0.00097 0.00037
Ni3 -0.01119 0.00140 -0.00085
Ni4 -0.01369 -0.00072 -0.00036
Ni5 -0.00003 -0.00205 0.00150
Ni6 0.03811 0.00072 0.00257
In1 -0.00021 0.00371 -0.00143
In2 -0.00058 -0.00446 0.00171
In3 -0.00240 0.00205 0.00744
In4 -0.00012 0.00047 -0.00603

Ni1 moved by -0.01500 0.00000 0.00000
Si1 -0.03502 0.00360 0.00183
Si2 -0.00126 -0.00172 0.00099
Si3 -0.00199 0.00049 0.00034
Si4 0.00507 -0.00220 -0.00110
Si5 -0.07862 -0.00062 -0.00001
Si6 0.00056 0.00168 -0.00411
Ni1 0.12163 -0.00111 -0.00304
Ni2 0.00081 -0.00107 0.00055
Ni3 0.01077 0.00138 -0.00082
Ni4 0.01409 -0.00064 -0.00033
Ni5 -0.00082 -0.00201 0.00157
Ni6 -0.03785 0.00053 0.00249
In1 0.00032 0.00366 -0.00149
In2 0.00060 -0.00461 0.00175
In3 0.00174 0.00215 0.00750
In4 -0.00003 0.00050 -0.00611

Ni1 moved by 0.00000 0.01500 -0.00003
Si1 -0.00019 0.00629 0.00293
Si2 -0.00017 -0.00148 -0.00018
Si3 0.00004 0.00109 0.00038
Si4 0.00038 0.08118 0.00173
Si5 0.00027 0.03166 0.01864
Si6 0.00022 0.00208 -0.00207
Ni1 -0.00017 -0.16041 0.00411
Ni2 0.00025 -0.00293 0.00107
Ni3 -0.00013 0.00962 0.01720
Ni4 0.00013 0.00684 -0.02795
Ni5 -0.00047 -0.00228 -0.00044
Ni6 0.00022 0.02524 -0.01424
In1 0.00007 0.00351 -0.00208
In2 -0.00002 -0.00406 0.00154
In3 -0.00037 0.00308 0.00468
In4 -0.00006 0.00059 -0.00532

Ni1 moved by 0.00000 -0.01500 0.00003
Si1 -0.00013 0.00069 -0.00234
Si2 -0.00022 -0.00192 0.00227
Si3 0.00004 -0.00014 0.00044
Si4 0.00036 -0.08559 -0.00370
Si5 0.00014 -0.02983 -0.01639
Si6 0.00020 0.00129 -0.00614
Ni1 0.00002 0.15674 -0.01173
Ni2 0.00023 0.00091 -0.00020
Ni3 -0.00029 -0.00654 -0.01807
Ni4 0.00027 -0.00833 0.02821
Ni5 -0.00037 -0.00180 0.00348
Ni6 0.00005 -0.02586 0.01971
In1 0.00004 0.00388 -0.00085
In2 0.00004 -0.00498 0.00186
In3 -0.00029 0.00111 0.01032
In4 -0.00009 0.00036 -0.00686

Ni1 moved by -0.00202 -0.00133 0.01480
Si1 -0.00538 0.00247 0.02322
Si2 -0.00035 -0.00195 0.00293
Si3 -0.00023 -0.00048 0.00275
Si4 0.00109 -0.00783 0.00349
Si5 -0.01005 0.01943 0.01898
Si6 0.00013 0.00159 -0.00227
Ni1 0.01637 0.02014 -0.14872
Ni2 0.00032 -0.00035 -0.00974
Ni3 0.00130 0.01399 0.02673
Ni4 0.00210 -0.02533 0.05061
Ni5 -0.00044 -0.00226 0.00344
Ni6 -0.00492 -0.01996 0.00622
In1 0.00008 0.00485 -0.00417
In2 0.00008 -0.00603 0.00482
In3 -0.00006 0.00146 0.02883
In4 -0.00003 0.00026 -0.00713

Ni1 moved by 0.00202 0.00133 -0.01480
Si1 0.00438 0.00471 -0.02136
Si2 -0.00006 -0.00154 -0.00079
Si3 0.00032 0.00144 -0.00174
Si4 -0.00034 0.00311 -0.00605
Si5 0.01120 -0.01793 -0.01624
Si6 0.00029 0.00179 -0.00600
Ni1 -0.01711 -0.02316 0.13766
Ni2 0.00014 -0.00169 0.01040
Ni3 -0.00163 -0.00998 -0.02675
Ni4 -0.00159 0.02209 -0.04803
Ni5 -0.00041 -0.00171 -0.00052
Ni6 0.00557 0.01981 0.00034
In1 0.00003 0.00244 0.00131
In2 -0.00004 -0.00306 -0.00144
In3 -0.00065 0.00300 -0.01577
In4 -0.00012 0.00066 -0.00502

Ni2 moved by 0.01500 0.00000 0.00000
Si1 0.00140 0.00351 0.00047
Si2 0.03641 -0.00153 -0.00036
Si3 -0.00557 0.00063 0.00043
Si4 0.00183 -0.00238 -0.00108
Si5 0.00086 0.00099 0.00130
Si6 0.07651 0.00037 -0.00282
Ni1 -0.00065 -0.00157 -0.00391
Ni2 -0.13625 -0.00150 -0.00051
Ni3 -0.01371 0.00159 -0.00055
Ni4 -0.01003 -0.00088 0.00001
Ni5 0.05423 -0.00062 0.00228
Ni6 -0.00011 -0.00034 0.00319
In1 -0.00016 0.00366 -0.00151
In2 -0.00040 -0.00448 0.00178
In3 -0.00026 0.00208 0.00739
In4 -0.00412 0.00048 -0.00609

Ni2 moved by -0.01500 0.00000 0.00000
Si1 -0.00172 0.00348 0.00049
Si2 -0.03680 -0.00167 -0.00023
Si3 0.00565 0.00064 0.00047
Si4 -0.00108 -0.00231 -0.00116
Si5 -0.00046 0.00099 0.00139
Si6 -0.07609 0.00010 -0.00255
Ni1 0.00050 -0.00160 -0.00394
Ni2 0.13674 -0.00094 -0.00094
Ni3 0.01328 0.00153 -0.00050
Ni4 0.01044 -0.00083 -0.00007
Ni5 -0.05508 -0.00075 0.00225
Ni6 0.00037 -0.00030 0.00325
In1 0.00027 0.00372 -0.00143
In2 0.00042 -0.00458 0.00168
In3 -0.00041 0.00212 0.00746
In4 0.00397 0.00041 -0.00617

Ni2 moved by 0.00000 0.01500 -0.00003
Si1 -0.00018 0.00372 0.00216
Si2 -0.00019 0.00056 -0.00358
Si3 0.00009 0.08411 0.00008
Si4 0.00037 -0.00127 -0.00213
Si5 0.00021 0.00080 0.00003
Si6 0.00030 0.03001 -0.02049
Ni1 -0.00003 -0.00350 -0.00338
Ni2 -0.00002 -0.16917 -0.01960
Ni3 -0.00021 0.00682 0.02481
Ni4 0.00023 0.00508 -0.01235
Ni5 -0.00035 0.04014 0.01976
Ni6 0.00013 -0.00034 0.00540
In1 0.00005 0.00318 -0.00049
In2 0.00000 -0.00419 0.00163
In3 -0.00032 0.00208 0.00879
In4 -0.00007 0.00200 -0.00063

Ni2 moved by 0.00000 -0.01500 0.00003
Si1 -0.00013 0.00327 -0.00135
Si2 -0.00020 -0.00398 0.00567
Si3 -0.00001 -0.08472 0.00008
Si4 0.00038 -0.00340 -0.00015
Si5 0.00020 0.00115 0.00265
Si6 0.00012 -0.02671 0.01293
Ni1 -0.00012 0.00034 -0.00444
Ni2 0.00050 0.16826 0.02029
Ni3 -0.00022 -0.00377 -0.02654
Ni4 0.00018 -0.00650 0.01160
Ni5 -0.00049 -0.04400 -0.01570
Ni6 0.00014 -0.00030 0.00104
In1 0.00005 0.00425 -0.00235
In2 0.00002 -0.00487 0.00185
In3 -0.00034 0.00212 0.00607
In4 -0.00008 -0.00114 -0.01166

Ni2 moved by -0.00202 -0.00133 0.01480
Si1 -0.00037 0.00348 0.00258
Si2 -0.00487 0.00001 0.02363
Si3 0.00075 -0.00710 0.00584
Si4 0.00020 -0.00189 0.00077
Si5 0.00012 0.00072 0.00130
Si6 -0.01055 -0.02367 0.01772
Ni1 -0.00008 -0.00080 -0.01387
Ni2 0.01924 -0.00567 -0.13158
Ni3 0.00160 0.02264 0.04376
Ni4 0.00156 -0.00827 0.01940
Ni5 -0.00789 0.01268 -0.00424
Ni6 0.00008 -0.00020 0.00570
In1 0.00010 0.00178 0.00057
In2 0.00004 -0.00352 0.00038
In3 -0.00037 0.00236 0.00572
In4 0.00043 0.00743 0.02232

Ni2 moved by 0.00202 0.00133 -0.01480
Si1 0.00008 0.00342 -0.00184
Si2 0.00518 -0.00311 -0.02268
Si3 -0.00067 0.00813 -0.00471
Si4 0.00055 -0.00283 -0.00324
Si5 0.00029 0.00133 0.00136
Si6 0.01009 0.02632 -0.02547
Ni1 -0.00006 -0.00235 0.00628
Ni2 -0.01814 0.00416 0.13459
Ni3 -0.00215 -0.02107 -0.04753
Ni4 -0.00123 0.00769 -0.02117
Ni5 0.00674 -0.01696 0.00703
Ni6 0.00018 -0.00042 0.00100
In1 -0.00001 0.00551 -0.00333
In2 -0.00002 -0.00552 0.00298
In3 -0.00030 0.00184 0.00914
In4 -0.00054 -0.00614 -0.03240

Ni3 moved by 0.01500 0.00000 0.00000
Si1 0.08399 0.00151 -0.00060
Si2 0.04890 -0.00029 0.00173
Si3 0.00602 0.00048 0.00024
Si4 0.00471 -0.00234 -0.00093
Si5 -0.00093 0.00102 0.00132
Si6 0.00227 0.00170 -0.00421
Ni1 -0.01105 -0.00146 -0.00375
Ni2 -0.01325 -0.00103 0.00030
Ni3 -0.09037 0.00199 -0.00042
Ni4 -0.03193 -0.00085 -0.00010
Ni5 -0.00054 -0.00209 0.00159
Ni6 0.00251 -0.00037 0.00324
In1 0.00051 0.00368 -0.00144
In2 0.00001 -0.00449 0.00171
In3 -0.00013 0.00205 0.00743
In4 -0.00071 0.00049 -0.00609

Ni3 moved by -0.01500 0.00000 0.00000
Si1 -0.08431 0.00171 -0.00070
Si2 -0.04928 -0.00068 0.00160
Si3 -0.00594 0.00052 0.00031
Si4 -0.00396 -0.00242 -0.00103
Si5 0.00134 0.00103 0.00132
Si6 -0.00184 0.00171 -0.00411
Ni1 0.01090 -0.00162 -0.00374
Ni2 0.01373 -0.00105 0.00017
Ni3 0.08992 0.00224 -0.00009
Ni4 0.03234 -0.00077 -0.00012
Ni5 -0.00030 -0.00212 0.00154
Ni6 -0.00224 -0.00030 0.00318
In1 -0.00040 0.00367 -0.00145
In2 0.00001 -0.00455 0.00174
In3 -0.00053 0.00213 0.00742
In4 0.00056 0.00050 -0.00605

Ni3 moved by 0.00000 0.01500 -0.00003
Si1 -0.00025 0.03402 0.01420
Si2 -0.00006 0.02188 0.00909
Si3 0.00006 0.01218 -0.00923
Si4 0.00034 0.00845 -0.01513
Si5 0.00021 0.00370 0.00244
Si6 0.00020 0.00321 -0.00508
Ni1 -0.00006 0.00641 0.00859
Ni2 0.00027 0.00427 0.02326
Ni3 -0.00033 -0.29091 -0.03613
Ni4 0.00022 0.19471 0.00620
Ni5 -0.00041 0.00074 0.00016
Ni6 0.00012 -0.00072 0.00079
In1 0.00005 0.00416 -0.00185
In2 0.00004 -0.00454 0.00200
In3 -0.00034 0.00226 0.00729
In4 -0.00008 0.00018 -0.00660

Ni3 moved by 0.00000 -0.01500 0.00003
Si1 -0.00006 -0.02765 -0.01433
Si2 -0.00033 -0.02462 -0.00624
Si3 0.00002 -0.01146 0.01091
Si4 0.00041 -0.01299 0.01193
Si5 0.00020 -0.00171 0.00016
Si6 0.00023 0.00017 -0.00318
Ni1 -0.00009 -0.00973 -0.01704
Ni2 0.00021 -0.00631 -0.02179
Ni3 -0.00010 0.29384 0.03501
Ni4 0.00018 -0.19610 -0.00650
Ni5 -0.00044 -0.00483 0.00290
Ni6 0.00014 0.00001 0.00576
In1 0.00006 0.00318 -0.00105
In2 -0.00002 -0.00451 0.00146
In3 -0.00033 0.00193 0.00757
In4 -0.00007 0.00080 -0.00559

Ni3 moved by -0.00202 -0.00133 0.01480
Si1 -0.01115 0.01770 0.01478
Si2 -0.00691 0.00345 0.01195
Si3 -0.00077 -0.01105 0.02134
Si4 -0.00023 -0.01846 0.03726
Si5 0.00033 0.00263 -0.00144
Si6 -0.00009 0.00187 0.00240
Ni1 0.00135 0.01459 0.02257
Ni2 0.00208 0.02478 0.04752
Ni3 0.01171 -0.00822 -0.13999
Ni4 0.00456 -0.02588 -0.03165
Ni5 -0.00038 -0.00087 0.00556
Ni6 -0.00019 -0.00129 0.00913
In1 -0.00004 0.00452 -0.00100
In2 0.00008 -0.00494 0.00245
In3 -0.00036 0.00228 0.00647
In4 0.00001 -0.00110 -0.00736

Ni3 moved by 0.00202 0.00133 -0.01480
Si1 0.01143 -0.01107 -0.01377
Si2 0.00615 -0.00667 -0.01002
Si3 0.00084 0.01054 -0.01854
Si4 0.00094 0.01563 -0.04261
Si5 0.00009 -0.00059 0.00401
Si6 0.00050 0.00159 -0.01082
Ni1 -0.00157 -0.01890 -0.03178
Ni2 -0.00150 -0.02518 -0.04431
Ni3 -0.01235 0.01048 0.13865
Ni4 -0.00414 0.02422 0.03135
Ni5 -0.00048 -0.00324 -0.00234
Ni6 0.00047 0.00054 -0.00257
In1 0.00015 0.00278 -0.00180
In2 -0.00005 -0.00410 0.00100
In3 -0.00031 0.00187 0.00836
In4 -0.00017 0.00209 -0.00477

Ni4 moved by 0.01500 0.00000 0.00000
Si1 0.05409 0.00485 -0.00021
Si2 0.08005 -0.00338 0.00202
Si3 0.00205 0.00045 0.00025
Si4 0.00644 -0.00232 -0.00099
Si5 0.00124 0.00098 0.00145
Si6 -0.00204 0.00174 -0.00411
Ni1 -0.01397 -0.00168 -0.00377
Ni2 -0.01000 -0.00099 0.00032
Ni3 -0.03235 0.00149 -0.00071
Ni4 -0.08737 -0.00049 -0.00051
Ni5 0.00221 -0.00202 0.00149
Ni6 -0.00023 -0.00035 0.00317
In1 0.00016 0.00367 -0.00142
In2 0.00011 -0.00453 0.00173
In3 -0.00077 0.00210 0.00738
In4 0.00037 0.00048 -0.00609

Ni4 moved by -0.01500 0.00000 0.00000
Si1 -0.05441 0.00490 -0.00030
Si2 -0.08045 -0.00365 0.00222
Si3 -0.00197 0.00039 0.00019
Si4 -0.00569 -0.00232 -0.00103
Si5 -0.00083 0.00097 0.00142
Si6 0.00247 0.00173 -0.00399
Ni1 0.01381 -0.00153 -0.00371
Ni2 0.01047 -0.00103 0.00029
Ni3 0.03192 0.00148 -0.00073
Ni4 0.08780 -0.00026 -0.00063
Ni5 -0.00305 -0.00202 0.00151
Ni6 0.00050 -0.00041 0.00317
In1 -0.00006 0.00370 -0.00148
In2 -0.00008 -0.00453 0.00173
In3 0.00010 0.00212 0.00743
In4 -0.00052 0.00047 -0.00609

Ni4 moved by 0.00000 0.01500 -0.00003
Si1 -0.00019 0.02911 -0.00716
Si2 -0.00001 0.02625 -0.01412
Si3 0.00002 0.01197 0.01806
Si4 0.00040 0.00765 0.00759
Si5 0.00021 0.00282 0.00214
Si6 0.00023 0.00340 -0.00463
Ni1 -0.00011 0.00605 -0.02770
Ni2 0.00022 0.00465 -0.00688
Ni3 -0.00023 0.19676 -0.00842
Ni4 0.00009 -0.28953 0.03244
Ni5 -0.00041 -0.00267 0.00301
Ni6 0.00013 0.00173 0.00446
In1 0.00004 0.00385 -0.00111
In2 0.00001 -0.00471 0.00141
In3 -0.00031 0.00219 0.00748
In4 -0.00008 0.00049 -0.00657

Ni4 moved by 0.00000 -0.01500 0.00003
Si1 -0.00012 -0.02147 0.00720
Si2 -0.00039 -0.03012 0.01719
Si3 0.00006 -0.01094 -0.01626
Si4 0.00035 -0.01239 -0.01063
Si5 0.00020 -0.00083 0.00061
Si6 0.00020 0.00000 -0.00346
Ni1 -0.00004 -0.00915 0.01917
Ni2 0.00026 -0.00695 0.00833
Ni3 -0.00019 -0.19400 0.00702
Ni4 0.00032 0.28803 -0.03297
Ni5 -0.00043 -0.00142 -0.00012
Ni6 0.00013 -0.00240 0.00192
In1 0.00006 0.00351 -0.00180
In2 0.00001 -0.00435 0.00207
In3 -0.00036 0.00201 0.00736
In4 -0.00007 0.00047 -0.00564

Ni4 moved by -0.00202 -0.00133 0.01480
Si1 -0.00725 -0.00811 0.01150
Si2 -0.01159 -0.02339 0.01638
Si3 -0.00018 0.02128 0.04431
Si4 -0.00033 0.00625 0.01256
Si5 0.00005 -0.00031 0.00689
Si6 0.00051 0.00025 -0.00660
Ni1 0.00172 -0.02889 0.04356
Ni2 0.00169 -0.01390 0.02107
Ni3 0.00414 -0.00973 -0.03094
Ni4 0.01224 0.05627 -0.13614
Ni5 -0.00083 -0.00189 0.00922
Ni6 0.00024 -0.00160 0.00543
In1 0.00005 0.00309 -0.00140
In2 0.00000 -0.00372 0.00328
In3 -0.00032 0.00283 0.00696
In4 -0.00013 0.00158 -0.00607

Ni4 moved by 0.00202 0.00133 -0.01480
Si1 0.00746 0.01549 -0.01063
Si2 0.01040 0.01930 -0.01443
Si3 0.00032 -0.01854 -0.04089
Si4 0.00109 -0.01202 -0.01617
Si5 0.00036 0.00236 -0.00396
Si6 -0.00010 0.00310 -0.00140
Ni1 -0.00199 0.02769 -0.05426
Ni2 -0.00115 0.01072 -0.01873
Ni3 -0.00456 0.01263 0.02956
Ni4 -0.01157 -0.05913 0.13608
Ni5 -0.00003 -0.00221 -0.00630
Ni6 0.00005 0.00096 0.00082
In1 0.00005 0.00428 -0.00155
In2 0.00003 -0.00534 0.00017
In3 -0.00034 0.00136 0.00782
In4 -0.00002 -0.00065 -0.00611

Ni5 moved by 0.01500 0.00000 0.00000
Si1 0.00023 0.00353 0.00044
Si2 0.00090 -0.00183 0.00095
Si3 0.07642 0.00207 -0.00106
Si4 0.00058 -0.00236 -0.00114
Si5 -0.00033 0.00101 0.00135
Si6 -0.00200 0.00154 -0.00410
Ni1 0.00032 -0.00164 -0.00388
Ni2 0.05489 -0.00227 -0.00016
Ni3 -0.00033 0.00146 -0.00071
Ni4 0.00284 -0.00080 -0.00012
Ni5 -0.14461 -0.00195 0.00336
Ni6 0.00069 -0.00031 0.00319
In1 -0.00120 0.00377 -0.00143
In2 -0.00095 -0.00456 0.00172
In3 -0.00026 0.00212 0.00744
In4 0.01282 0.00024 -0.00586

Ni5 moved by -0.01500 0.00000 0.00000
Si1 -0.00055 0.00349 0.00046
Si2 -0.00129 -0.00178 0.00099
Si3 -0.07633 0.00191 -0.00110
Si4 0.00017 -0.00231 -0.00117
Si5 0.00073 0.00096 0.00132
Si6 0.00242 0.00150 -0.00424
Ni1 -0.00047 -0.00154 -0.00394
Ni2 -0.05441 -0.00243 -0.00029
Ni3 -0.00009 0.00143 -0.00078
Ni4 -0.00243 -0.00082 -0.00004
Ni5 0.14376 -0.00168 0.00344
Ni6 -0.00042 -0.00035 0.00327
In1 0.00131 0.00365 -0.00146
In2 0.00097 -0.00448 0.00176
In3 -0.00041 0.00208 0.00743
In4 -0.01297 0.00038 -0.00564

Ni5 moved by 0.00000 0.01500 -0.00003
Si1 -0.00014 0.00377 0.00077
Si2 -0.00018 -0.00374 0.00289
Si3 0.00008 0.02792 -0.02174
Si4 0.00036 -0.00237 -0.00102
Si5 0.00017 0.00077 0.00152
Si6 0.00021 0.09640 -0.00914
Ni1 -0.00010 -0.00182 -0.00422
Ni2 0.00029 0.04100 0.01880
Ni3 -0.00019 0.00425 0.00068
Ni4 0.00020 -0.00143 -0.00001
Ni5 -0.00054 -0.16505 0.01070
Ni6 0.00014 -0.00024 0.00247
In1 0.00002 0.00458 0.00243
In2 0.00001 -0.00479 0.00190
In3 -0.00031 0.00180 0.00740
In4 -0.00002 -0.00106 -0.01344

Ni5 moved by 0.00000 -0.01500 0.00003
Si1 -0.00018 0.00322 0.00017
Si2 -0.00021 0.00008 -0.00128
Si3 0.00000 -0.02664 0.02170
Si4 0.00039 -0.00231 -0.00129
Si5 0.00024 0.00120 0.00115
Si6 0.00022 -0.09016 0.00153
Ni1 -0.00006 -0.00134 -0.00361
Ni2 0.00019 -0.04314 -0.01888
Ni3 -0.00023 -0.00134 -0.00221
Ni4 0.00021 -0.00017 -0.00018
Ni5 -0.00031 0.15805 -0.00623
Ni6 0.00013 -0.00042 0.00397
In1 0.00009 0.00277 -0.00520
In2 0.00002 -0.00426 0.00155
In3 -0.00035 0.00240 0.00745
In4 -0.00013 0.00204 0.00138

Ni5 moved by -0.00202 -0.00133 0.01480
Si1 -0.00022 0.00295 0.00001
Si2 -0.00030 -0.00395 0.00675
Si3 -0.00983 -0.02698 0.02877
Si4 0.00035 -0.00259 -0.00200
Si5 0.00027 0.00280 0.00226
Si6 0.00056 -0.00085 -0.00244
Ni1 -0.00016 -0.00351 -0.00207
Ni2 -0.00700 0.01276 -0.00523
Ni3 -0.00016 -0.00006 0.00293
Ni4 -0.00016 0.00079 0.00780
Ni5 0.01853 0.02048 -0.05141
Ni6 0.00009 -0.00033 0.00131
In1 0.00022 0.00481 0.00366
In2 0.00019 -0.00592 -0.00240
In3 -0.00036 0.00331 0.00534
In4 -0.00202 -0.00371 0.00671

Ni5 moved by 0.00202 0.00133 -0.01480
Si1 -0.00011 0.00412 0.00080
Si2 -0.00011 -0.00032 -0.00595
Si3 0.01086 0.02898 -0.02817
Si4 0.00040 -0.00206 -0.00032
Si5 0.00013 -0.00081 0.00037
Si6 -0.00015 0.00405 -0.00604
Ni1 0.00001 0.00030 -0.00571
Ni2 0.00773 -0.01469 0.00624
Ni3 -0.00025 0.00314 -0.00447
Ni4 0.00056 -0.00244 -0.00800
Ni5 -0.02036 -0.02479 0.05533
Ni6 0.00018 -0.00033 0.00508
In1 -0.00010 0.00273 -0.00605
In2 -0.00016 -0.00316 0.00576
In3 -0.00031 0.00091 0.00947
In4 0.00166 0.00437 -0.01835

Ni6 moved by 0.01500 0.00000 0.00000
Si1 0.00067 0.00339 0.00038
Si2 0.00054 -0.00172 0.00101
Si3 0.00030 0.00049 0.00046
Si4 0.05294 -0.00120 0.00027
Si5 0.00009 0.00088 0.00139
Si6 0.00005 0.00172 -0.00406
Ni1 0.03790 -0.00245 -0.00340
Ni2 0.00000 -0.00103 0.00034
Ni3 0.00216 0.00146 -0.00076
Ni4 -0.00016 -0.00083 -0.00003
Ni5 0.00013 -0.00203 0.00155
Ni6 -0.11049 -0.00017 0.00164
In1 0.00069 0.00372 -0.00148
In2 0.00051 -0.00457 0.00177
In3 0.01481 0.00192 0.00706
In4 -0.00015 0.00043 -0.00613

Ni6 moved by -0.01500 0.00000 0.00000
Si1 -0.00099 0.00339 0.00052
Si2 -0.00092 -0.00168 0.00097
Si3 -0.00021 0.00046 0.00042
Si4 -0.05219 -0.00130 -0.00006
Si5 0.00032 0.00089 0.00144
Si6 0.00037 0.00169 -0.00412
Ni1 -0.03805 -0.00263 -0.00317
Ni2 0.00047 -0.00102 0.00049
Ni3 -0.00259 0.00147 -0.00074
Ni4 0.00057 -0.00083 -0.00013
Ni5 -0.00098 -0.00205 0.00148
Ni6 0.11076 0.00015 0.00182
In1 -0.00059 0.00366 -0.00146
In2 -0.00048 -0.00443 0.00170
In3 -0.01548 0.00172 0.00690
In4 0.00000 0.00051 -0.00607

Ni6 moved by 0.00000 0.01500 -0.00003
Si1 -0.00015 0.00088 0.00202
Si2 -0.00018 -0.00164 0.00038
Si3 0.00004 0.00086 0.00012
Si4 0.00041 0.01804 0.01489
Si5 0.00016 0.09343 0.01077
Si6 0.00019 0.00131 -0.00306
Ni1 0.00001 0.02399 -0.02134
Ni2 0.00022 -0.00104 0.00054
Ni3 -0.00024 0.00111 -0.00172
Ni4 0.00023 0.00124 -0.00119
Ni5 -0.00040 -0.00196 0.00156
Ni6 -0.00001 -0.14505 -0.00936
In1 0.00008 0.00512 -0.00200
In2 0.00002 -0.00181 -0.00286
In3 -0.00028 0.00510 0.01722
In4 -0.00009 0.00043 -0.00596

Ni6 moved by 0.00000 -0.01500 0.00003
Si1 -0.00017 0.00599 -0.00099
Si2 -0.00021 -0.00179 0.00156
Si3 0.00004 0.00010 0.00072
Si4 0.00034 -0.02243 -0.01652
Si5 0.00025 -0.08858 -0.00751
Si6 0.00023 0.00209 -0.00511
Ni1 -0.00016 -0.02710 0.01435
Ni2 0.00026 -0.00099 0.00033
Ni3 -0.00018 0.00183 0.00023
Ni4 0.00017 -0.00288 0.00103
Ni5 -0.00044 -0.00213 0.00153
Ni6 0.00027 0.14121 0.01405
In1 0.00003 0.00226 -0.00092
In2 0.00001 -0.00722 0.00600
In3 -0.00038 -0.00087 -0.00254
In4 -0.00006 0.00052 -0.00621

Ni6 moved by -0.00202 -0.00133 0.01480
Si1 -0.00028 0.01228 -0.00443
Si2 -0.00031 -0.00299 0.00078
Si3 -0.00001 -0.00011 0.00170
Si4 -0.00701 0.01449 0.02333
Si5 0.00024 -0.00760 0.00036
Si6 0.00021 0.00392 -0.00825
Ni1 -0.00535 -0.02085 -0.00091
Ni2 0.00024 0.00114 0.00292
Ni3 -0.00050 -0.00095 0.00495
Ni4 0.00024 0.00030 0.00245
Ni5 -0.00054 -0.00281 -0.00043
Ni6 0.01541 0.00078 -0.04639
In1 0.00000 0.00426 -0.00288
In2 -0.00012 -0.00673 0.00957
In3 -0.00213 0.00545 0.02304
In4 -0.00009 -0.00055 -0.00582

Ni6 moved by 0.00202 0.00133 -0.01480
Si1 -0.00004 -0.00557 0.00565
Si2 -0.00008 -0.00035 0.00131
Si3 0.00010 0.00108 -0.00089
Si4 0.00708 -0.01829 -0.02543
Si5 0.00018 0.00923 0.00249
Si6 0.00021 -0.00055 0.00014
Ni1 0.00483 0.01721 -0.00699
Ni2 0.00023 -0.00317 -0.00216
Ni3 0.00008 0.00387 -0.00650
Ni4 0.00016 -0.00185 -0.00257
Ni5 -0.00031 -0.00131 0.00349
Ni6 -0.01434 -0.00142 0.05357
In1 0.00011 0.00319 -0.00018
In2 0.00013 -0.00199 -0.00701
In3 0.00170 -0.00157 -0.00866
In4 -0.00005 0.00149 -0.00627

In1 moved by 0.01500 0.00000 0.00000
Si1 -0.00007 0.00348 0.00041
Si2 0.00017 -0.00172 0.00104
Si3 -0.00003 0.00046 0.00039
Si4 0.00084 -0.00231 -0.00115
Si5 -0.00149 0.00098 0.00131
Si6 0.00003 0.00164 -0.00392
Ni1 -0.00034 -0.00157 -0.00395
Ni2 0.00002 -0.00101 0.00044
Ni3 0.00024 0.00146 -0.00077
Ni4 0.00031 -0.00081 -0.00011
Ni5 -0.00168 -0.00206 0.00152
Ni6 0.00077 -0.00031 0.00327
In1 -0.02962 0.00434 -0.00124
In2 0.00961 -0.00457 0.00178
In3 -0.00284 0.00210 0.00745
In4 0.02407 -0.00008 -0.00649

In1 moved by -0.01500 0.00000 0.00000
Si1 -0.00025 0.00349 0.00051
Si2 -0.00056 -0.00171 0.00094
Si3 0.00011 0.00046 0.00045
Si4 -0.00009 -0.00238 -0.00114
Si5 0.00190 0.00099 0.00134
Si6 0.00040 0.00172 -0.00398
Ni1 0.00019 -0.00159 -0.00393
Ni2 0.00045 -0.00101 0.00039
Ni3 -0.00066 0.00147 -0.00070
Ni4 0.00009 -0.00079 -0.00013
Ni5 0.00083 -0.00200 0.00155
Ni6 -0.00051 -0.00035 0.00320
In1 0.02973 0.00355 -0.00178
In2 -0.00959 -0.00423 0.00231
In3 0.00218 0.00211 0.00730
In4 -0.02421 0.00027 -0.00633

In1 moved by 0.00000 0.01500 -0.00003
Si1 -0.00016 0.00344 0.00041
Si2 -0.00022 -0.00152 0.00089
Si3 0.00005 0.00050 0.00083
Si4 0.00038 -0.00221 -0.00183
Si5 0.00020 0.00104 0.00308
Si6 0.00010 0.00741 -0.01931
Ni1 -0.00005 -0.00176 -0.00271
Ni2 0.00021 -0.00156 -0.00151
Ni3 -0.00021 0.00197 0.00019
Ni4 0.00019 -0.00064 -0.00070
Ni5 -0.00037 -0.00112 0.00262
Ni6 0.00016 0.00110 0.00391
In1 0.00044 -0.05846 -0.00287
In2 -0.00017 -0.00074 0.01301
In3 -0.00028 0.00266 0.00289
In4 -0.00028 0.04992 0.00109

In1 moved by 0.00000 -0.01500 0.00003
Si1 -0.00016 0.00351 0.00049
Si2 -0.00017 -0.00192 0.00109
Si3 0.00004 0.00044 0.00000
Si4 0.00037 -0.00246 -0.00047
Si5 0.00021 0.00093 -0.00036
Si6 0.00033 -0.00415 0.01080
Ni1 -0.00010 -0.00140 -0.00514
Ni2 0.00027 -0.00049 0.00239
Ni3 -0.00021 0.00098 -0.00166
Ni4 0.00022 -0.00098 0.00048
Ni5 -0.00048 -0.00291 0.00037
Ni6 0.00011 -0.00177 0.00256
In1 -0.00035 0.06659 0.00104
In2 0.00019 -0.00849 -0.00939
In3 -0.00039 0.00163 0.01202
In4 0.00015 -0.04951 -0.01421

In1 moved by -0.00202 -0.00133 0.01480
Si1 -0.00019 0.00391 0.00082
Si2 -0.00024 -0.00191 0.00223
Si3 0.00002 -0.00036 0.00563
Si4 0.00035 -0.00211 0.00073
Si5 0.00033 -0.00043 -0.00111
Si6 0.00032 -0.01367 0.02544
Ni1 -0.00001 -0.00217 -0.00684
Ni2 0.00023 -0.00004 0.00260
Ni3 -0.00027 0.00102 -0.00047
Ni4 0.00022 -0.00047 0.00005
Ni5 -0.00024 0.00152 0.00635
Ni6 0.00003 -0.00100 0.00185
In1 0.00433 0.00663 -0.07445
In2 -0.00161 0.00676 0.01950
In3 0.00013 -0.00478 0.02695
In4 -0.00339 0.00710 -0.00929

In1 moved by 0.00202 0.00133 -0.01480
Si1 -0.00013 0.00307 0.00008
Si2 -0.00014 -0.00155 -0.00028
Si3 0.00006 0.00131 -0.00486
Si4 0.00040 -0.00259 -0.00305
Si5 0.00007 0.00241 0.00367
Si6 0.00006 0.01807 -0.03555
Ni1 -0.00014 -0.00097 -0.00106
Ni2 0.00025 -0.00198 -0.00179
Ni3 -0.00015 0.00190 -0.00105
Ni4 0.00018 -0.00113 -0.00027
Ni5 -0.00060 -0.00589 -0.00385
Ni6 0.00023 0.00034 0.00479
In1 -0.00417 -0.00026 0.07261
In2 0.00148 -0.01542 -0.01561
In3 -0.00076 0.00864 -0.01123
In4 0.00336 -0.00595 -0.00257

In2 moved by 0.01500 0.00000 0.00000
Si1 -0.00022 0.00351 0.00041
Si2 -0.00009 -0.00173 0.00101
Si3 -0.00034 0.00042 0.00041
Si4 0.00058 -0.00236 -0.00116
Si5 -0.00290 0.00095 0.00132
Si6 0.00157 0.00175 -0.00418
Ni1 -0.00066 -0.00162 -0.00391
Ni2 -0.00017 -0.00102 0.00043
Ni3 -0.00021 0.00150 -0.00066
Ni4 0.00030 -0.00081 -0.00011
Ni5 -0.00138 -0.00205 0.00159
Ni6 0.00063 -0.00031 0.00304
In1 0.00965 0.00339 -0.00205
In2 -0.02355 -0.00418 0.00219
In3 0.01922 0.00212 0.00766
In4 -0.00243 0.00044 -0.00600

In2 moved by -0.01500 0.00000 0.00000
Si1 -0.00010 0.00346 0.00048
Si2 -0.00030 -0.00172 0.00096
Si3 0.00042 0.00053 0.00041
Si4 0.00017 -0.00232 -0.00110
Si5 0.00331 0.00098 0.00125
Si6 -0.00115 0.00163 -0.00401
Ni1 0.00051 -0.00156 -0.00387
Ni2 0.00065 -0.00101 0.00049
Ni3 -0.00021 0.00144 -0.00079
Ni4 0.00011 -0.00081 -0.00010
Ni5 0.00054 -0.00204 0.00149
Ni6 -0.00036 -0.00032 0.00316
In1 -0.00955 0.00374 -0.00152
In2 0.02357 -0.00454 0.00153
In3 -0.01989 0.00205 0.00772
In4 0.00228 0.00049 -0.00610

In2 moved by 0.00000 0.01500 -0.00003
Si1 -0.00023 0.00354 0.00036
Si2 -0.00028 -0.00144 0.00103
Si3 0.00002 0.00040 0.00027
Si4 0.00041 -0.00179 -0.00132
Si5 0.00026 0.00345 0.01471
Si6 0.00025 0.00151 -0.00321
Ni1 0.00001 -0.00111 -0.00539
Ni2 0.00029 -0.00068 0.00148
Ni3 -0.00018 0.00144 -0.00115
Ni4 0.00021 -0.00098 0.00068
Ni5 -0.00047 -0.00232 0.00012
Ni6 0.00006 0.00236 0.00117
In1 -0.00012 0.00764 0.00998
In2 0.00020 -0.06275 -0.01397
In3 -0.00038 0.04816 0.00430
In4 -0.00004 0.00257 -0.00908

In2 moved by 0.00000 -0.01500 0.00003
Si1 -0.00008 0.00344 0.00056
Si2 -0.00011 -0.00200 0.00094
Si3 0.00006 0.00053 0.00058
Si4 0.00034 -0.00292 -0.00097
Si5 0.00015 -0.00166 -0.01195
Si6 0.00017 0.00187 -0.00497
Ni1 -0.00015 -0.00202 -0.00245
Ni2 0.00019 -0.00136 -0.00063
Ni3 -0.00024 0.00148 -0.00031
Ni4 0.00020 -0.00062 -0.00092
Ni5 -0.00038 -0.00179 0.00296
Ni6 0.00020 -0.00306 0.00554
In1 0.00023 -0.00011 -0.01306
In2 -0.00017 0.05373 0.01652
In3 -0.00029 -0.04386 0.01136
In4 -0.00011 -0.00167 -0.00318

In2 moved by -0.00202 -0.00133 0.01480
Si1 -0.00017 0.00337 0.00053
Si2 -0.00022 -0.00178 -0.00007
Si3 0.00010 0.00016 0.00226
Si4 0.00036 -0.00215 0.00438
Si5 0.00062 0.01381 0.02538
Si6 0.00003 0.00259 -0.00508
Ni1 -0.00002 -0.00177 -0.00066
Ni2 0.00034 -0.00116 -0.00094
Ni3 -0.00023 0.00173 0.00005
Ni4 0.00019 -0.00111 0.00134
Ni5 -0.00031 -0.00185 -0.00237
Ni6 0.00010 -0.00518 0.01180
In1 -0.00142 0.01426 0.01587
In2 0.00348 -0.01454 -0.06509
In3 -0.00314 0.00035 0.00560
In4 0.00029 -0.00673 0.00700

In2 moved by 0.00202 0.00133 -0.01480
Si1 -0.00015 0.00357 0.00040
Si2 -0.00017 -0.00165 0.00205
Si3 -0.00002 0.00078 -0.00142
Si4 0.00038 -0.00253 -0.00660
Si5 -0.00016 -0.01112 -0.02125
Si6 0.00041 0.00081 -0.00322
Ni1 -0.00014 -0.00139 -0.00715
Ni2 0.00014 -0.00088 0.00184
Ni3 -0.00019 0.00120 -0.00150
Ni4 0.00022 -0.00050 -0.00156
Ni5 -0.00054 -0.00223 0.00552
Ni6 0.00017 0.00401 -0.00440
In1 0.00168 -0.00728 -0.01918
In2 -0.00353 0.00551 0.06732
In3 0.00237 0.00376 0.00897
In4 -0.00047 0.00794 -0.01982

In3 moved by 0.01500 0.00000 0.00000
Si1 0.00055 0.00346 0.00045
Si2 0.00023 -0.00172 0.00102
Si3 -0.00005 0.00048 0.00044
Si4 0.00241 -0.00235 -0.00116
Si5 0.01699 0.00081 0.00173
Si6 0.00007 0.00170 -0.00415
Ni1 -0.00215 -0.00162 -0.00397
Ni2 0.00031 -0.00102 0.00044
Ni3 -0.00001 0.00146 -0.00073
Ni4 -0.00023 -0.00078 -0.00015
Ni5 -0.00035 -0.00202 0.00151
Ni6 0.01528 0.00000 0.00386
In1 -0.00245 0.00375 -0.00128
In2 0.01957 -0.00467 0.00139
In3 -0.05041 0.00206 0.00669
In4 0.00024 0.00044 -0.00608

In3 moved by -0.01500 0.00000 0.00000
Si1 -0.00087 0.00350 0.00045
Si2 -0.00062 -0.00173 0.00092
Si3 0.00013 0.00047 0.00040
Si4 -0.00166 -0.00229 -0.00117
Si5 -0.01659 0.00075 0.00170
Si6 0.00036 0.00170 -0.00405
Ni1 0.00199 -0.00153 -0.00401
Ni2 0.00016 -0.00103 0.00048
Ni3 -0.00041 0.00147 -0.00073
Ni4 0.00064 -0.00083 -0.00005
Ni5 -0.00050 -0.00205 0.00154
Ni6 -0.01501 -0.00011 0.00358
In1 0.00256 0.00363 -0.00151
In2 -0.01954 -0.00459 0.00163
In3 0.04974 0.00215 0.00692
In4 -0.00039 0.00050 -0.00612

In3 moved by 0.00000 0.01500 -0.00003
Si1 -0.00011 0.00385 0.00065
Si2 -0.00013 -0.00253 0.00079
Si3 0.00006 0.00065 0.00021
Si4 0.00035 0.00206 0.00063
Si5 0.00014 0.01006 -0.01080
Si6 0.00017 0.00262 -0.00443
Ni1 -0.00012 -0.00058 -0.00475
Ni2 0.00022 -0.00104 0.00071
Ni3 -0.00025 0.00164 -0.00051
Ni4 0.00020 -0.00072 0.00063
Ni5 -0.00040 -0.00235 0.00271
Ni6 0.00023 0.00259 0.00716
In1 0.00005 0.00414 -0.00826
In2 0.00005 0.04140 0.00377
In3 -0.00038 -0.06189 0.01639
In4 -0.00006 0.00009 -0.00491

In3 moved by 0.00000 -0.01500 0.00003
Si1 -0.00020 0.00313 0.00027
Si2 -0.00026 -0.00092 0.00117
Si3 0.00003 0.00029 0.00066
Si4 0.00040 -0.00677 -0.00283
Si5 0.00026 -0.00807 0.01369
Si6 0.00026 0.00078 -0.00375
Ni1 -0.00003 -0.00256 -0.00326
Ni2 0.00026 -0.00100 0.00018
Ni3 -0.00017 0.00130 -0.00094
Ni4 0.00021 -0.00091 -0.00087
Ni5 -0.00044 -0.00175 0.00032
Ni6 0.00003 -0.00335 -0.00045
In1 0.00006 0.00312 0.00532
In2 -0.00002 -0.05064 -0.00109
In3 -0.00030 0.06649 -0.00117
In4 -0.00008 0.00087 -0.00725

In3 moved by -0.00202 -0.00133 0.01480
Si1 -0.00023 0.00349 0.00327
Si2 -0.00020 -0.00191 0.00211
Si3 0.00012 0.00075 0.00134
Si4 0.00008 -0.00162 0.00538
Si5 -0.00214 -0.01215 0.01054
Si6 0.00017 0.00240 -0.00353
Ni1 0.00019 -0.00453 0.01915
Ni2 0.00019 0.00031 -0.00119
Ni3 -0.00023 0.00131 -0.00170
Ni4 0.00024 -0.00076 -0.00060
Ni5 -0.00043 -0.00206 -0.00065
Ni6 -0.00197 0.00941 0.01986
In1 0.00045 -0.00064 0.01740
In2 -0.00260 -0.01203 -0.00034
In3 0.00650 0.01624 -0.06656
In4 -0.00013 0.00179 -0.00450

In3 moved by 0.00202 0.00133 -0.01480
Si1 -0.00009 0.00350 -0.00231
Si2 -0.00019 -0.00154 -0.00012
Si3 -0.00004 0.00022 -0.00048
Si4 0.00066 -0.00306 -0.00754
Si5 0.00236 0.01365 -0.00752
Si6 0.00026 0.00097 -0.00463
Ni1 -0.00031 0.00111 -0.02506
Ni2 0.00028 -0.00236 0.00204
Ni3 -0.00020 0.00162 0.00026
Ni4 0.00017 -0.00085 0.00038
Ni5 -0.00042 -0.00205 0.00370
Ni6 0.00199 -0.00961 -0.01290
In1 -0.00038 0.00840 -0.02117
In2 0.00274 0.00312 0.00406
In3 -0.00684 -0.01224 0.07901
In4 -0.00002 -0.00088 -0.00773

In4 moved by 0.01500 0.00000 0.00000
Si1 0.00013 0.00347 0.00050
Si2 0.00017 -0.00172 0.00096
Si3 0.00333 0.00051 0.00048
Si4 0.00053 -0.00234 -0.00115
Si5 0.00039 0.00100 0.00133
Si6 0.01356 0.00141 -0.00444
Ni1 -0.00012 -0.00156 -0.00389
Ni2 -0.00381 -0.00100 0.00046
Ni3 -0.00085 0.00145 -0.00073
Ni4 0.00065 -0.00081 -0.00010
Ni5 0.01247 -0.00182 0.00103
Ni6 0.00005 -0.00034 0.00318
In1 0.02419 0.00386 -0.00132
In2 -0.00234 -0.00450 0.00175
In3 -0.00002 0.00211 0.00743
In4 -0.04832 0.00027 -0.00551

In4 moved by -0.01500 0.00000 0.00000
Si1 -0.00044 0.00351 0.00043
Si2 -0.00056 -0.00175 0.00099
Si3 -0.00325 0.00051 0.00044
Si4 0.00022 -0.00235 -0.00115
Si5 0.00002 0.00097 0.00137
Si6 -0.01314 0.00149 -0.00450
Ni1 -0.00003 -0.00160 -0.00397
Ni2 0.00428 -0.00100 0.00057
Ni3 0.00043 0.00147 -0.00074
Ni4 -0.00024 -0.00080 -0.00011
Ni5 -0.01331 -0.00194 0.00122
Ni6 0.00021 -0.00031 0.00325
In1 -0.02409 0.00429 -0.00104
In2 0.00237 -0.00457 0.00161
In3 -0.00065 0.00209 0.00745
In4 0.04818 -0.00001 -0.00582

In4 moved by 0.00000 0.01500 -0.00003
Si1 -0.00012 0.00335 0.00048
Si2 -0.00018 -0.00190 0.00047
Si3 0.00006 0.00585 -0.00089
Si4 0.00033 -0.00220 -0.00052
Si5 0.00027 0.00054 -0.00007
Si6 0.00029 0.01226 0.00833
Ni1 -0.00009 -0.00147 -0.00411
Ni2 0.00027 0.00060 0.00744
Ni3 -0.00021 0.00115 -0.00237
Ni4 0.00021 -0.00078 0.00102
Ni5 -0.00049 -0.00366 -0.00278
Ni6 0.00009 -0.00038 0.00216
In1 -0.00014 0.05365 0.01003
In2 -0.00001 -0.00239 -0.00548
In3 -0.00036 0.00171 0.00874
In4 0.00008 -0.06632 -0.02246

In4 moved by 0.00000 -0.01500 0.00003
Si1 -0.00020 0.00361 0.00044
Si2 -0.00021 -0.00153 0.00146
Si3 0.00003 -0.00492 0.00166
Si4 0.00042 -0.00248 -0.00178
Si5 0.00013 0.00143 0.00281
Si6 0.00014 -0.00893 -0.01684
Ni1 -0.00006 -0.00169 -0.00373
Ni2 0.00020 -0.00254 -0.00648
Ni3 -0.00021 0.00177 0.00092
Ni4 0.00019 -0.00081 -0.00124
Ni5 -0.00035 -0.00057 0.00575
Ni6 0.00018 -0.00028 0.00426
In1 0.00023 -0.04578 -0.01213
In2 0.00004 -0.00660 0.00906
In3 -0.00031 0.00249 0.00611
In4 -0.00021 0.06686 0.00974

In4 moved by -0.00202 -0.00133 0.01480
Si1 -0.00020 0.00374 0.00227
Si2 -0.00027 -0.00112 0.00337
Si3 -0.00045 -0.00106 0.00769
Si4 0.00033 -0.00196 -0.00073
Si5 0.00022 0.00139 0.00033
Si6 -0.00153 0.01216 0.00515
Ni1 -0.00003 -0.00083 -0.00486
Ni2 0.00080 0.00411 0.02661
Ni3 -0.00015 0.00099 -0.00193
Ni4 0.00014 -0.00127 -0.00025
Ni5 -0.00216 -0.00903 0.01345
Ni6 0.00011 -0.00020 0.00352
In1 -0.00333 0.00677 -0.00527
In2 0.00039 -0.00777 0.01585
In3 -0.00036 0.00331 0.00907
In4 0.00647 -0.00922 -0.07427

In4 moved by 0.00202 0.00133 -0.01480
Si1 -0.00012 0.00323 -0.00141
Si2 -0.00012 -0.00232 -0.00145
Si3 0.00054 0.00207 -0.00699
Si4 0.00041 -0.00272 -0.00155
Si5 0.00019 0.00060 0.00237
Si6 0.00212 -0.00914 -0.01354
Ni1 -0.00012 -0.00233 -0.00293
Ni2 -0.00036 -0.00662 -0.02788
Ni3 -0.00028 0.00194 0.00046
Ni4 0.00026 -0.00035 0.00000
Ni5 0.00153 0.00530 -0.01105
Ni6 0.00015 -0.00046 0.00286
In1 0.00331 0.00047 0.00205
In2 -0.00034 -0.00161 -0.01173
In3 -0.00031 0.00093 0.00586
In4 -0.00687 0.01102 0.06493
```

### The modes' shifts

Each relaxed mode's eigenvector was applied to the two cells' dynamical matrices, which gives its frequency in each to first order and keeps the modes paired. The bulk modulus from the two cells is 2.1859/0.02400 = 91.1 GPa. For the highest mode the slope is (403.78 − 393.51)/2.1859 = 4.70 cm⁻¹ per GPa, and its Grüneisen parameter, the modulus times the slope over the frequency, is 91.1 × 4.70/398.6 = 1.07. An error bar is half the difference between the slopes from squeezing and from stretching, so it holds both the noise and the curvature.

| cm⁻¹ | Symmetry | Squeezed | Stretched | Slope (cm⁻¹ per GPa) | Grüneisen parameter | Kinetic energy and motion |
| --- | --- | --- | --- | --- | --- | --- |
| 41.48 | A | 42.76 | 39.85 | 1.33 ± 0.23 | 2.92 | In 75%, Ni 17% |
| 45.11 | A | 46.36 | 43.88 | 1.14 ± 0.04 | 2.30 | In 64%, Ni 25% |
| 45.84 | A | 48.43 | 43.49 | 2.26 ± 0.02 | 4.49 | In 85% |
| 53.20 | A | 55.95 | 50.68 | 2.41 ± 0.01 | 4.13 | In 57%, Ni 29% |
| 76.39 | A | 78.58 | 74.19 | 2.01 ± 0.09 | 2.39 | In 45%, Ni 41% |
| 80.37 | A | 84.58 | 76.38 | 3.75 ± 0.07 | 4.25 | Ni 59%, In 25%, Si 16% |
| 86.19 | A | 90.38 | 82.79 | 3.47 ± 0.22 | 3.67 | In 48%, Ni 43% |
| 86.84 | A | 88.27 | 85.39 | 1.32 ± 0.07 | 1.38 | Ni 54%, In 32% |
| 96.36 | A | 99.64 | 93.14 | 2.97 ± 0.11 | 2.81 | In 75%, Ni 21% |
| 106.62 | A | 110.13 | 103.54 | 3.01 ± 0.08 | 2.57 | Ni 46%, In 28%, Si 26% |
| 108.00 | A | 114.40 | 102.16 | 5.60 ± 0.02 | 4.72 | In 71%, Ni 23% |
| 109.65 | A | 112.19 | 106.97 | 2.39 ± 0.17 | 1.98 | In 56%, Ni 37% |
| 112.63 | A | 115.92 | 109.35 | 3.00 ± 0.12 | 2.43 | In 80%, Ni 17% |
| 119.21 | A | 122.64 | 115.94 | 3.06 ± 0.06 | 2.34 | In 46%, Ni 44% |
| 122.64 | A | 124.18 | 121.28 | 1.33 ± 0.03 | 0.99 | Ni 61%, In 29% |
| 126.88 | A | 131.48 | 122.70 | 4.02 ± 0.03 | 2.88 | Ni 52%, In 42% |
| 129.73 | A | 132.33 | 127.05 | 2.42 ± 0.15 | 1.70 | Ni 97% |
| 132.17 | A | 135.75 | 128.83 | 3.16 ± 0.03 | 2.18 | In 80%, Ni 16% |
| 147.42 | A | 150.51 | 144.39 | 2.80 ± 0.10 | 1.73 | In 47%, Ni 40% |
| 152.57 | A | 157.72 | 147.63 | 4.62 ± 0.10 | 2.76 | In 51%, Ni 37% |
| 188.11 | A | 191.13 | 185.11 | 2.75 ± 0.11 | 1.33 | Ni 84%, Si 15% |
| 193.02 | A | 197.04 | 189.06 | 3.65 ± 0.13 | 1.72 | Ni 75% |
| 199.62 | A | 201.24 | 197.98 | 1.49 ± 0.07 | 0.68 | Ni 75%, Si 24% |
| 214.20 | A | 216.42 | 212.02 | 2.01 ± 0.07 | 0.86 | Ni 83%, Si 17% |
| 219.26 | A | 222.08 | 216.54 | 2.53 ± 0.07 | 1.05 | Si 65%, Ni 33% |
| 229.67 | A | 232.00 | 227.25 | 2.18 ± 0.14 | 0.86 | Ni 62%, Si 38% |
| 237.69 | A | 240.04 | 235.36 | 2.14 ± 0.09 | 0.82 | Si 58%, Ni 40%; stretches Ni–Si |
| 242.10 | A | 245.18 | 239.04 | 2.81 ± 0.11 | 1.06 | Si 61%, Ni 37% |
| 256.15 | A | 259.02 | 253.32 | 2.61 ± 0.10 | 0.93 | Si 55%, Ni 43% |
| 262.54 | A | 266.97 | 258.20 | 4.01 ± 0.14 | 1.39 | Si 71%, Ni 26% |
| 263.09 | A | 265.97 | 260.21 | 2.64 ± 0.12 | 0.91 | Si 74%, Ni 26%; stretches Ni–Si |
| 282.09 | A | 285.72 | 278.47 | 3.32 ± 0.14 | 1.07 | Si 77%, Ni 23%; stretches Ni–Si |
| 282.67 | A | 284.33 | 281.09 | 1.48 ± 0.04 | 0.48 | Si 73%, Ni 27%; stretches Ni–Si |
| 287.51 | A | 291.45 | 283.52 | 3.62 ± 0.18 | 1.15 | Si 86%; stretches Ni–Si |
| 319.68 | A | 323.82 | 315.58 | 3.77 ± 0.14 | 1.07 | Si 77%, Ni 23%; stretches Ni–Si |
| 332.12 | A | 336.60 | 327.79 | 4.03 ± 0.11 | 1.11 | Si 85%; stretches Ni–Si |
| 353.85 | A | 358.10 | 349.63 | 3.88 ± 0.16 | 1.00 | Si 83%, Ni 17%; stretches Ni–Si |
| 354.47 | A | 358.37 | 350.59 | 3.56 ± 0.15 | 0.91 | Si 82%, Ni 18%; stretches Ni–Si |
| 366.77 | A | 370.71 | 362.85 | 3.60 ± 0.15 | 0.89 | Si 74%, Ni 26%; stretches Ni–Si |
| 372.84 | A | 377.30 | 368.42 | 4.06 ± 0.16 | 0.99 | Si 75%, Ni 25%; stretches Ni–Si |
| 377.28 | A | 381.22 | 373.27 | 3.64 ± 0.19 | 0.88 | Si 85%; stretches Ni–Si |
| 378.30 | A | 382.39 | 374.16 | 3.76 ± 0.19 | 0.91 | Si 85%; stretches Ni–Si |
| 388.86 | A | 393.66 | 384.10 | 4.37 ± 0.17 | 1.02 | Si 93%; stretches Ni–Si |
| 397.38 | A | 400.88 | 393.89 | 3.20 ± 0.14 | 0.73 | Ni 93% |
| 398.64 | A | 403.78 | 393.51 | 4.70 ± 0.20 | 1.07 | Si 78%, Ni 22%; stretches Ni–Si |

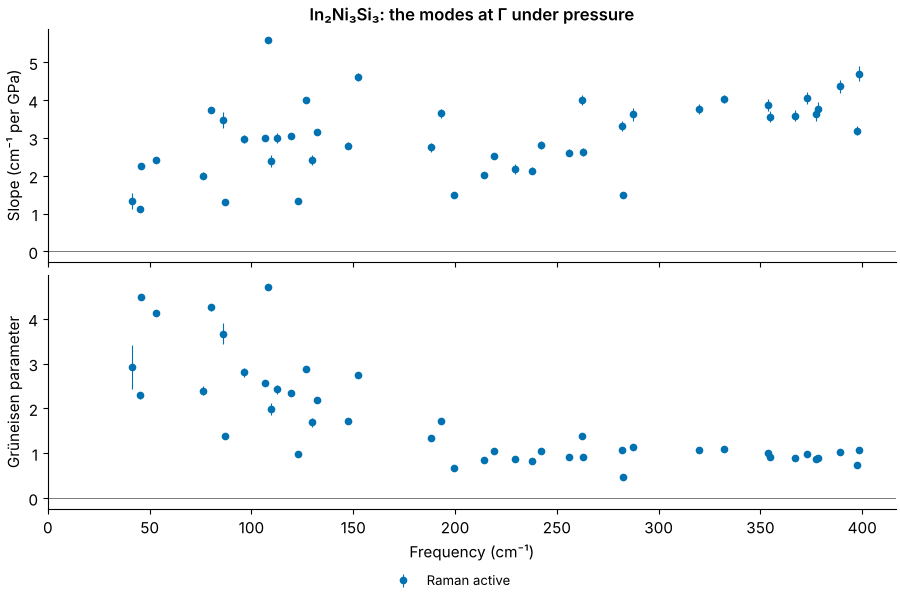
The slope with pressure (top) and the Grüneisen parameter (bottom) of each mode at Γ of polymorph S9 of In2Ni3Si3. An error bar is half the difference between the slopes from squeezing and from stretching.

The error bars are numerical, and rounded up. They leave out the functional's own error, which is usually the larger, and all effects of temperature.


```
Our DFT code, r²SCAN+rVV10, the stress and forces of a strained cell: 16 atoms (P1 at rest), 11×8×3 k-points, 500 eV, 10 s (median of 12 runs) on one NVIDIA H100 GPU
Our DFT code, r²SCAN+rVV10, the forces in the squeezed cell: 16 atoms (P1 at rest), 10×8×3 k-points, 500 eV, 4 s (median of 97 runs) on one NVIDIA H100 GPU
Our DFT code, r²SCAN+rVV10, the forces in the stretched cell: 16 atoms (P1 at rest), 10×8×3 k-points, 500 eV, 4 s (median of 97 runs) on one NVIDIA H100 GPU
```

## Thermal expansion and heat capacity of polymorph S9

The phonons here are calculated in the learned interatomic potential that was used for the structure search.

A harmonic crystal doesn't expand. A real one does because its frequencies change with strain, so that straining it can lower the phonons' free energy at the cost of some elastic energy. Two routes are taken. The first expands to first order about the static structure, which gives every direction. The second finds the least of the free energy over several volumes, which also gives the bulk modulus against temperature, but it keeps the static shape of the cell at each volume. Neither includes the change of frequency that the phonons' own amplitudes bring.

### Polymorph S9

The structure (Cm, 16 atoms) was taken from DFT and relaxed again in the learned potential, since phonons need a structure at rest in the forces that are used. Its volume went from 15.050 to 15.011 Å³ per atom, a change of −0.3%, and the furthest that an atom moved within the cell was 0.105 Å. The conventional cell is then a = 27.011, b = 3.759 and c = 4.745 Å, with α = 90.0°, β = 94.3° and γ = 90.0°.

The force constants come from moving each of the 16 atoms of the primitive cell by ±0.02 Å along three axes, in a supercell of 2768 atoms whose shortest repeat is 36.4 Å. On a mesh of 16×14×4 wave vectors, which avoids Γ, the frequencies reach 13.37 THz and average 6.09 THz. The lowest is 0.32 THz, so none is imaginary.

The mesh's modes are spread as follows, per atom of the crystal. Each mode is divided among the elements by their shares of its kinetic energy.

| Frequency (THz) | All | Si | Ni | In |
| --- | --- | --- | --- | --- |
| 0.00 to 0.45 | 0.0011 | 0.0002 | 0.0004 | 0.0006 |
| 0.45 to 0.89 | 0.0186 | 0.0012 | 0.0025 | 0.0149 |
| 0.89 to 1.34 | 0.0749 | 0.0024 | 0.0058 | 0.0668 |
| 1.34 to 1.78 | 0.1064 | 0.0043 | 0.0160 | 0.0862 |
| 1.78 to 2.23 | 0.1385 | 0.0079 | 0.0360 | 0.0947 |
| 2.23 to 2.67 | 0.1403 | 0.0113 | 0.0357 | 0.0934 |
| 2.67 to 3.12 | 0.1709 | 0.0153 | 0.0569 | 0.0986 |
| 3.12 to 3.57 | 0.1829 | 0.0197 | 0.0790 | 0.0841 |
| 3.57 to 4.01 | 0.2107 | 0.0216 | 0.1144 | 0.0746 |
| 4.01 to 4.46 | 0.1910 | 0.0172 | 0.0872 | 0.0867 |
| 4.46 to 4.90 | 0.1197 | 0.0185 | 0.0742 | 0.0270 |
| 4.90 to 5.35 | 0.0847 | 0.0172 | 0.0636 | 0.0039 |
| 5.35 to 5.80 | 0.0933 | 0.0209 | 0.0691 | 0.0033 |
| 5.80 to 6.24 | 0.1332 | 0.0527 | 0.0765 | 0.0041 |
| 6.24 to 6.69 | 0.0975 | 0.0508 | 0.0437 | 0.0030 |
| 6.69 to 7.13 | 0.1187 | 0.0556 | 0.0603 | 0.0029 |
| 7.13 to 7.58 | 0.1116 | 0.0509 | 0.0587 | 0.0020 |
| 7.58 to 8.02 | 0.0866 | 0.0457 | 0.0399 | 0.0011 |
| 8.02 to 8.47 | 0.1145 | 0.0809 | 0.0332 | 0.0004 |
| 8.47 to 8.92 | 0.0978 | 0.0709 | 0.0266 | 0.0003 |
| 8.92 to 9.36 | 0.0699 | 0.0515 | 0.0182 | 0.0001 |
| 9.36 to 9.81 | 0.1003 | 0.0788 | 0.0212 | 0.0003 |
| 9.81 to 10.25 | 0.0942 | 0.0739 | 0.0200 | 0.0003 |
| 10.25 to 10.70 | 0.0552 | 0.0393 | 0.0158 | 0.0001 |
| 10.70 to 11.15 | 0.1357 | 0.1150 | 0.0204 | 0.0004 |
| 11.15 to 11.59 | 0.1243 | 0.1037 | 0.0203 | 0.0003 |
| 11.59 to 12.04 | 0.0134 | 0.0100 | 0.0034 | 0.0000 |
| 12.04 to 12.48 | 0.0525 | 0.0419 | 0.0105 | 0.0000 |
| 12.48 to 12.93 | 0.0458 | 0.0370 | 0.0087 | 0.0000 |
| 12.93 to 13.37 | 0.0156 | 0.0087 | 0.0070 | 0.0000 |

#### Heat capacity and entropy

With x = hν/kT, a mode adds k·x²eˣ/(eˣ − 1)² to the heat capacity, k[x/(eˣ − 1) − ln(1 − e⁻ˣ)] to the entropy, and hν/2 + kT ln(1 − e⁻ˣ) to the free energy. These are averaged over the mesh, and given per atom. The mean square frequency is 47.72 THz², which corresponds to a Debye temperature of (h/k)·√(5⟨ν²⟩/3) = 428 K.

| T (K) | Free energy (meV) | Energy (meV) | Entropy (k) | Cv (k) | Cv (J/(g K)) |
| --- | --- | --- | --- | --- | --- |
| 0 | 37.76 | 37.76 | 0.0000 | 0.0000 | 0.0000 |
| 30 | 37.65 | 38.04 | 0.1526 | 0.3461 | 0.0470 |
| 40 | 37.46 | 38.43 | 0.2818 | 0.5637 | 0.0765 |
| 50 | 37.16 | 39.01 | 0.4308 | 0.7780 | 0.1056 |
| 75 | 35.79 | 41.22 | 0.8398 | 1.2565 | 0.1706 |
| 100 | 33.53 | 44.36 | 1.2563 | 1.6419 | 0.2229 |
| 125 | 30.39 | 48.23 | 1.6561 | 1.9387 | 0.2632 |
| 150 | 26.42 | 52.66 | 2.0302 | 2.1617 | 0.2935 |
| 200 | 16.20 | 62.66 | 2.6960 | 2.4535 | 0.3331 |
| 250 | 3.33 | 73.63 | 3.2633 | 2.6225 | 0.3560 |
| 300 | −11.81 | 85.17 | 3.7513 | 2.7260 | 0.3701 |
| 350 | −28.91 | 97.07 | 4.1769 | 2.7931 | 0.3792 |
| 400 | −47.73 | 109.21 | 4.5530 | 2.8386 | 0.3854 |
| 450 | −68.09 | 121.51 | 4.8893 | 2.8709 | 0.3897 |
| 500 | −89.82 | 133.93 | 5.1931 | 2.8944 | 0.3929 |
| 600 | −136.92 | 159.02 | 5.7238 | 2.9258 | 0.3972 |
| 700 | −188.25 | 184.32 | 6.1764 | 2.9451 | 0.3998 |
| 800 | −243.20 | 209.76 | 6.5705 | 2.9577 | 0.4015 |
| 900 | −301.36 | 235.29 | 6.9194 | 2.9665 | 0.4027 |
| 1000 | −362.35 | 260.88 | 7.2323 | 2.9728 | 0.4036 |

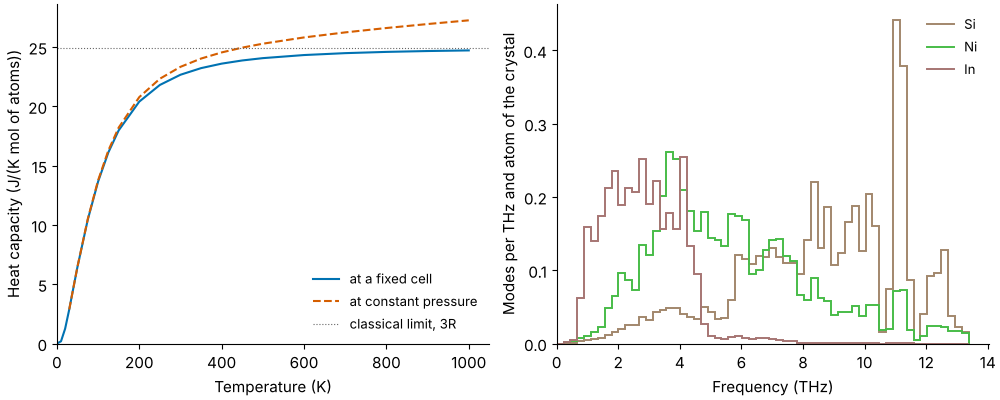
The lattice's heat capacity in S9 (left), and the density of the phonons from which it comes, divided among the elements by their shares of each mode's kinetic energy (right).

#### Stiffness

The cell was strained by ±0.6% in each of the six Voigt directions, with shears as engineering strains, and its atoms were relaxed each time. x, y and z are the Cartesian axes in which the conventional cell's unit vectors are a = (−0.002, 0.078, −0.997), b = (1.000, 0.001, −0.002), c = (0.001, −1.000, −0.004). Stresses are in GPa, and positive in tension.

| Strain | xx | yy | zz | yz | xz | xy | Energy (meV/atom) | Largest shift (Å) |
| --- | --- | --- | --- | --- | --- | --- | --- | --- |
| +xx | 1.150 | 0.495 | 0.400 | 0.017 | −0.001 | 0.000 | 0.325 | 0.015 |
| −xx | −1.199 | −0.522 | −0.427 | −0.018 | 0.001 | 0.000 | 0.335 | 0.014 |
| +yy | 0.499 | 1.348 | 0.384 | −0.014 | 0.000 | 0.000 | 0.384 | 0.012 |
| −yy | −0.516 | −1.454 | −0.402 | 0.011 | 0.000 | 0.000 | 0.404 | 0.011 |
| +zz | 0.396 | 0.381 | 0.735 | 0.025 | 0.000 | 0.000 | 0.210 | 0.015 |
| −zz | −0.432 | −0.405 | −0.818 | −0.017 | 0.000 | 0.000 | 0.226 | 0.013 |
| +yz | 0.015 | −0.018 | 0.015 | 0.178 | 0.000 | 0.000 | 0.050 | 0.015 |
| −yz | −0.020 | 0.006 | −0.028 | −0.186 | 0.000 | 0.000 | 0.052 | 0.014 |
| +xz | −0.006 | 0.000 | −0.014 | 0.000 | 0.092 | 0.045 | 0.026 | 0.021 |
| −xz | −0.004 | 0.000 | −0.014 | 0.001 | −0.092 | −0.045 | 0.026 | 0.021 |
| +xy | −0.010 | −0.004 | −0.001 | 0.000 | 0.045 | 0.399 | 0.112 | 0.022 |
| −xy | −0.010 | −0.003 | 0.000 | 0.001 | −0.045 | −0.399 | 0.112 | 0.022 |

Each column of the stiffness is the difference between two such stresses over 0.012. So C₁₁ = (1.150 − (−1.199))/0.012 = 195.7 GPa. Making the matrix symmetric and giving it the relaxed structure's symmetry changes no entry by more than 0.1 GPa.

| C (GPa) | xx | yy | zz | yz | xz | xy |
| --- | --- | --- | --- | --- | --- | --- |
| xx | 195.7 | 84.7 | 69.0 | 2.9 | −0.2 | 0.0 |
| yy | 84.7 | 233.5 | 65.5 | −2.0 | 0.0 | 0.0 |
| zz | 69.0 | 65.5 | 129.4 | 3.6 | 0.0 | 0.0 |
| yz | 2.9 | −2.0 | 3.6 | 30.3 | 0.0 | 0.0 |
| xz | −0.2 | 0.0 | 0.0 | 0.0 | 15.3 | 7.4 |
| xy | 0.0 | 0.0 | 0.0 | 0.0 | 7.4 | 66.6 |

Its least eigenvalue is 14.2 GPa, so it resists every strain. Its inverse is the compliance S, and one over the sum of S's upper left nine entries is the static bulk modulus under even pressure, 102.3 GPa.

#### Grüneisen parameters

The force constants were calculated again in each of the twelve strained cells. A mode with eigenvector e and angular frequency ω then has γᵢ = −⟨e|∂D/∂εᵢ|e⟩/(2ω²) = −∂ln ω/∂εᵢ, where D is the dynamical matrix, and its volume parameter is the mean of γ along x, y and z. The optical modes at Γ are these. Each tensor is given the relaxed structure's symmetry, since a supercell can have less. Modes within 0.005 THz share their mean. No separate long-range electric term is added to the phonons, so the splitting of longitudinal from transverse optical modes is missing at Γ and rough near it.

| Mode | THz | Mostly | γ xx | γ yy | γ zz | γ volume |
| --- | --- | --- | --- | --- | --- | --- |
| 4 | 1.16 | In 79% | 3.68 | 0.78 | 4.05 | 2.84 |
| 5 | 1.25 | In 67% | 2.91 | 3.15 | 0.88 | 2.31 |
| 6 | 1.35 | In 87% | 1.95 | 2.83 | 4.07 | 2.95 |
| 7 | 1.66 | In 55% | 3.83 | 3.29 | 4.89 | 4.01 |
| 8 | 2.15 | In 46% | 4.76 | 1.84 | 2.33 | 2.98 |
| 9 | 2.53 | In 48% | 3.06 | 2.23 | 5.87 | 3.72 |
| 10 | 2.55 | Ni 51% | 7.29 | 0.69 | −0.14 | 2.62 |
| 11 | 2.57 | Ni 68% | 2.32 | 2.78 | 4.59 | 3.23 |
| 12 | 2.89 | In 68% | 3.00 | 2.32 | 3.77 | 3.03 |
| 13 | 3.30 | In 49% | 5.35 | 2.42 | 1.09 | 2.96 |
| 14 | 3.35 | In 70% | 2.36 | 2.09 | 2.27 | 2.24 |
| 15 | 3.37 | In 74% | 3.08 | 3.46 | 2.22 | 2.92 |
| 16 | 3.40 | Ni 43% | 1.13 | 1.11 | 4.04 | 2.09 |
| 17 | 3.48 | Ni 59% | 1.43 | 1.51 | 2.08 | 1.67 |
| 18 | 3.62 | In 51% | 2.08 | 1.42 | 3.73 | 2.41 |
| 19 | 3.95 | Ni 62% | 2.48 | 1.76 | 2.51 | 2.25 |
| 20 | 4.15 | In 90% | 2.07 | 1.99 | 5.29 | 3.12 |
| 21 | 4.16 | Ni 98% | 8.95 | 1.32 | 0.20 | 3.49 |
| 22 | 4.38 | In 64% | 2.34 | 1.93 | 2.20 | 2.16 |
| 23 | 4.67 | Ni 42% | 2.15 | 1.99 | 2.78 | 2.31 |
| 24 | 5.49 | Ni 85% | 2.36 | 2.10 | 1.51 | 1.99 |
| 25 | 5.57 | Ni 78% | 0.56 | 1.18 | 2.89 | 1.54 |
| 26 | 5.82 | Ni 78% | 2.17 | 1.68 | 0.57 | 1.47 |
| 27 | 6.18 | Ni 84% | 1.17 | 1.57 | 1.22 | 1.32 |
| 28 | 6.54 | Si 63% | 2.11 | 1.19 | 1.38 | 1.56 |
| 29 | 6.78 | Ni 70% | 1.55 | 1.33 | 1.33 | 1.40 |
| 30 | 6.97 | Si 72% | 2.08 | 1.14 | 1.01 | 1.41 |
| 31 | 7.20 | Si 59% | 0.88 | 1.48 | 1.27 | 1.21 |
| 32 | 7.59 | Si 74% | 1.97 | −0.98 | 1.59 | 0.86 |
| 33 | 7.63 | Si 62% | 1.17 | 1.25 | 1.33 | 1.25 |
| 34 | 7.89 | Si 66% | 1.34 | 1.17 | 1.59 | 1.37 |
| 35 | 8.05 | Si 73% | 1.84 | −0.76 | 0.68 | 0.59 |
| 36 | 8.39 | Si 69% | 2.11 | 1.21 | 1.01 | 1.44 |
| 37 | 8.74 | Si 91% | 1.06 | 2.16 | 1.03 | 1.42 |
| 38 | 9.38 | Si 78% | 1.32 | 0.78 | 1.64 | 1.25 |
| 39 | 9.79 | Si 84% | 1.16 | 0.76 | 1.49 | 1.14 |
| 40 | 10.30 | Si 81% | 1.91 | 0.40 | 1.28 | 1.20 |
| 41 | 10.47 | Si 86% | 2.06 | 0.86 | 1.21 | 1.38 |
| 42 | 10.74 | Si 75% | 0.98 | 3.80 | 0.83 | 1.87 |
| 43 | 10.95 | Si 78% | 0.74 | 3.79 | 0.68 | 1.73 |
| 44 | 11.09 | Si 87% | 0.78 | 4.06 | 0.75 | 1.86 |
| 45 | 11.14 | Si 84% | 0.92 | 3.96 | 0.82 | 1.90 |
| 46 | 11.82 | Si 96% | 3.20 | 1.10 | 0.54 | 1.61 |
| 47 | 11.85 | Ni 95% | 0.87 | 3.61 | 0.35 | 1.61 |
| 48 | 12.21 | Si 77% | 3.35 | 1.47 | 0.55 | 1.79 |

Over the whole mesh, with the branches numbered by frequency at each wave vector:

| Branch | Range (THz) | Mean γ | Its standard deviation | Heat capacity at 300 K (k) | Mostly |
| --- | --- | --- | --- | --- | --- |
| 1 | 0.32 to 1.41 | 2.68 | 0.59 | 0.998 | In 92% |
| 2 | 0.36 to 1.88 | 3.20 | 0.42 | 0.996 | In 83% |
| 3 | 0.64 to 1.93 | 3.16 | 0.44 | 0.994 | In 78% |
| 4 | 1.01 to 2.26 | 2.87 | 0.42 | 0.993 | In 80% |
| 5 | 1.25 to 2.32 | 3.35 | 0.50 | 0.991 | In 70% |
| 6 | 1.37 to 2.46 | 2.88 | 0.48 | 0.989 | In 65% |
| 7 | 1.70 to 2.67 | 2.87 | 0.39 | 0.987 | In 69% |
| 8 | 1.91 to 2.78 | 3.02 | 0.49 | 0.985 | In 58% |
| 9 | 2.12 to 3.14 | 2.63 | 0.34 | 0.983 | In 59% |
| 10 | 2.42 to 3.25 | 2.51 | 0.37 | 0.981 | In 59% |
| 11 | 2.63 to 3.61 | 2.37 | 0.30 | 0.979 | In 46% |
| 12 | 2.84 to 3.67 | 2.54 | 0.26 | 0.977 | In 46% |
| 13 | 3.07 to 3.73 | 2.37 | 0.37 | 0.975 | Ni 52% |
| 14 | 3.15 to 3.87 | 2.43 | 0.25 | 0.973 | In 45% |
| 15 | 3.31 to 3.99 | 2.41 | 0.27 | 0.971 | Ni 47% |
| 16 | 3.41 to 4.09 | 2.34 | 0.37 | 0.969 | Ni 53% |
| 17 | 3.55 to 4.25 | 2.33 | 0.38 | 0.967 | Ni 53% |
| 18 | 3.69 to 4.45 | 2.54 | 0.40 | 0.965 | Ni 49% |
| 19 | 3.93 to 4.58 | 2.61 | 0.41 | 0.962 | Ni 50% |
| 20 | 4.06 to 4.64 | 2.66 | 0.43 | 0.960 | Ni 50% |
| 21 | 4.17 to 4.92 | 2.01 | 0.49 | 0.955 | Ni 65% |
| 22 | 4.37 to 5.19 | 1.79 | 0.37 | 0.951 | Ni 68% |
| 23 | 4.64 to 5.47 | 1.69 | 0.42 | 0.946 | Ni 71% |
| 24 | 5.12 to 5.94 | 1.65 | 0.25 | 0.937 | Ni 73% |
| 25 | 5.30 to 6.04 | 1.55 | 0.13 | 0.932 | Ni 57% |
| 26 | 5.71 to 6.27 | 1.50 | 0.13 | 0.927 | Ni 57% |
| 27 | 5.99 to 6.55 | 1.48 | 0.18 | 0.922 | Ni 64% |
| 28 | 6.25 to 6.88 | 1.54 | 0.10 | 0.915 | Si 55% |
| 29 | 6.50 to 7.02 | 1.57 | 0.13 | 0.908 | Ni 55% |
| 30 | 6.87 to 7.27 | 1.46 | 0.11 | 0.902 | Si 51% |
| 31 | 7.03 to 7.48 | 1.44 | 0.10 | 0.896 | Ni 52% |
| 32 | 7.12 to 7.81 | 1.29 | 0.14 | 0.888 | Ni 57% |
| 33 | 7.35 to 8.18 | 1.31 | 0.12 | 0.883 | Si 52% |
| 34 | 7.83 to 8.53 | 1.21 | 0.11 | 0.871 | Si 68% |
| 35 | 8.07 to 8.60 | 1.14 | 0.23 | 0.864 | Si 71% |
| 36 | 8.33 to 8.84 | 1.29 | 0.16 | 0.857 | Si 70% |
| 37 | 8.70 to 9.15 | 1.41 | 0.07 | 0.847 | Si 79% |
| 38 | 8.78 to 9.53 | 1.40 | 0.09 | 0.836 | Si 73% |
| 39 | 9.23 to 9.78 | 1.29 | 0.15 | 0.826 | Si 79% |
| 40 | 9.48 to 10.30 | 1.40 | 0.15 | 0.813 | Si 75% |
| 41 | 9.78 to 10.46 | 1.38 | 0.09 | 0.807 | Si 81% |
| 42 | 9.90 to 10.83 | 1.49 | 0.16 | 0.799 | Si 70% |
| 43 | 10.88 to 11.18 | 1.70 | 0.06 | 0.777 | Si 85% |
| 44 | 10.91 to 11.32 | 1.73 | 0.06 | 0.773 | Si 85% |
| 45 | 11.02 to 11.37 | 1.77 | 0.07 | 0.771 | Si 86% |
| 46 | 11.11 to 11.68 | 1.67 | 0.06 | 0.766 | Si 81% |
| 47 | 11.88 to 12.62 | 1.70 | 0.04 | 0.731 | Si 85% |
| 48 | 12.08 to 13.37 | 1.70 | 0.03 | 0.719 | Si 70% |

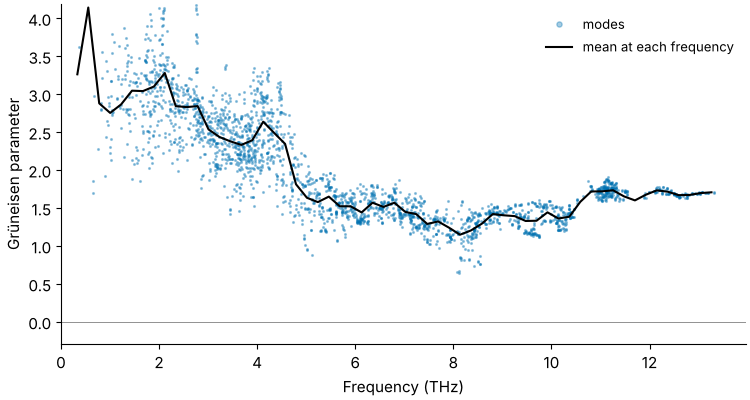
The volume Grüneisen parameters of 2,500 modes of S9 picked at random from the mesh, of which 9 lie outside the plot. A positive one softens as the crystal swells. Modes with a negative one hold 0.0% of the heat capacity at 300 K.

#### Expansion to first order

Warming at a fixed cell builds up a thermal pressure, positive in compression, whose slope with temperature is Σ c·γᵢ/V over the modes, where c is a mode's heat capacity. Letting the cell yield turns that into α = S·Σ c·γ/V. At 300 K, Cv = 2.7260 k per atom and V = 15.011 Å³ per atom, so Cv/V = 2.5072 MPa/K.

| Direction | γ, weighted by heat capacity | Thermal pressure's slope (MPa/K) | α (10⁻⁶/K) |
| --- | --- | --- | --- |
| xx | 2.151 | 5.393 | 14.70 |
| yy | 2.104 | 5.276 | 10.82 |
| zz | 1.882 | 4.718 | 23.07 |
| yz | 0.077 | 0.193 | 2.97 |
| xz | −0.001 | −0.001 | 0.02 |
| xy | 0.000 | 0.000 | 0.01 |

The first three add up to a volume coefficient of 48.6×10⁻⁶/K, and the shears are engineering strains. The tensor's principal values are 10.6, 14.7, 23.2×10⁻⁶/K. Zero-point motion alone swells the static cell by 0.64% in volume. The heat capacity at constant pressure adds T·V·α·C·α, which is 0.0802 k per atom at 300 K.

| T (K) | γ = αBV/Cv | α along a (10⁻⁶/K) | along b | along c | α volume | Volume over the static one (%) | Cp (J/(K mol of atoms)) |
| --- | --- | --- | --- | --- | --- | --- | --- |
| 30 | 2.820 | 4.48 | 2.57 | 1.37 | 8.77 | 0.645 | 2.880 |
| 40 | 2.724 | 7.34 | 3.88 | 2.19 | 13.80 | 0.656 | 4.694 |
| 50 | 2.625 | 9.90 | 5.05 | 3.00 | 18.35 | 0.672 | 6.485 |
| 75 | 2.410 | 14.60 | 7.46 | 4.79 | 27.22 | 0.730 | 10.500 |
| 100 | 2.263 | 17.48 | 9.32 | 6.24 | 33.39 | 0.806 | 13.756 |
| 125 | 2.169 | 19.27 | 10.76 | 7.42 | 37.78 | 0.896 | 16.287 |
| 150 | 2.108 | 20.43 | 11.85 | 8.34 | 40.94 | 0.994 | 18.209 |
| 200 | 2.038 | 21.73 | 13.31 | 9.60 | 44.95 | 1.210 | 20.779 |
| 250 | 2.003 | 22.39 | 14.17 | 10.36 | 47.21 | 1.441 | 22.328 |
| 300 | 1.983 | 22.76 | 14.70 | 10.83 | 48.59 | 1.681 | 23.332 |
| 350 | 1.971 | 22.99 | 15.04 | 11.14 | 49.47 | 1.926 | 24.030 |
| 400 | 1.963 | 23.15 | 15.28 | 11.35 | 50.07 | 2.175 | 24.547 |
| 450 | 1.957 | 23.25 | 15.45 | 11.50 | 50.49 | 2.426 | 24.951 |
| 500 | 1.953 | 23.33 | 15.57 | 11.61 | 50.80 | 2.680 | 25.283 |
| 600 | 1.948 | 23.43 | 15.74 | 11.76 | 51.21 | 3.190 | 25.811 |
| 700 | 1.944 | 23.49 | 15.84 | 11.85 | 51.46 | 3.703 | 26.237 |
| 800 | 1.942 | 23.53 | 15.91 | 11.91 | 51.63 | 4.219 | 26.605 |
| 900 | 1.941 | 23.56 | 15.95 | 11.95 | 51.74 | 4.736 | 26.940 |
| 1000 | 1.940 | 23.57 | 15.99 | 11.98 | 51.83 | 5.254 | 27.253 |

Under 30 K the mesh is too coarse for the few modes that count.

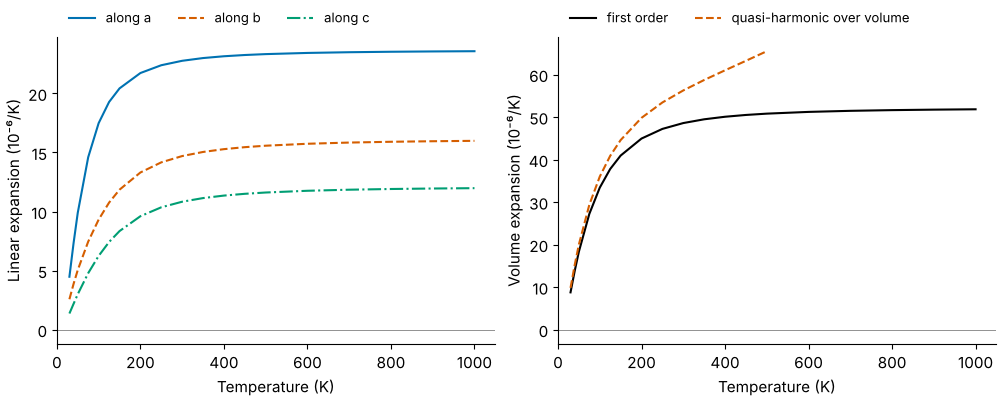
The coefficients of thermal expansion of S9, along the conventional cell's axes to first order (left) and of its volume (right). The quasi-harmonic curve ends where its least free energy leaves the volumes in the fit, or at 1,000 K.

#### The quasi-harmonic approximation over volume

At each of these volumes the cell's shape and the atoms were relaxed in the static potential, and the phonons were calculated again. Energies are in meV per atom, the static one being measured from the static minimum.

| Change (%) | Volume (Å³/atom) | Static energy | Static pressure (GPa) | Lowest mode (THz) | Mean (THz) | Phonons' free energy at 0 K | 300 K | 600 K | 900 K | In the fit |
| --- | --- | --- | --- | --- | --- | --- | --- | --- | --- | --- |
| −3.5 | 14.486 | 6.60 | 4.243 | 0.37 | 6.457 | 40.06 | −6.13 | −126.21 | −285.48 | yes |
| −2.0 | 14.711 | 2.06 | 2.266 | 0.36 | 6.294 | 39.05 | −8.53 | −130.72 | −292.15 | yes |
| −1.0 | 14.861 | 0.50 | 1.078 | 0.34 | 6.188 | 38.39 | −10.18 | −133.83 | −296.77 | yes |
| 0.0 | 15.011 | 0.00 | 0.000 | 0.32 | 6.087 | 37.76 | −11.81 | −136.92 | −301.35 | yes |
| 1.0 | 15.161 | 0.46 | −0.966 | 0.30 | 5.992 | 37.17 | −13.39 | −139.93 | −305.82 | yes |
| 2.0 | 15.311 | 1.77 | −1.809 | 0.28 | 5.903 | 36.62 | −14.96 | −142.93 | −310.28 | yes |
| 3.5 | 15.537 | 5.05 | −2.801 | 0.22 | 5.790 | 35.92 | −17.12 | −147.08 | −316.46 | yes |
| 5.0 | 15.762 | 0.97 | −0.769 | 0.37i | 6.101 | 37.85 | −13.20 | −139.69 | −305.43 | no |
| 7.0 | 16.062 | 3.87 | −2.264 | 0.06 | 5.953 | 36.93 | −15.70 | −144.53 | −312.69 | no |
| 9.5 | 16.437 | 10.90 | −3.648 | 0.25 | 5.799 | 35.98 | −18.39 | −149.68 | −320.38 | no |

Modes that are imaginary or under 0.1 THz are left out of the sums, and take their entropy with them. So the fit uses the longest run of volumes round the static one in which a real lowest mode keeps a third of its frequency, the share that is left out changes by under 0.05%, the cell relaxed, and the results lie on smooth curves.

The static energy is fitted by a third-order Birch–Murnaghan curve, which gives the calculated pressures within 0.07 GPa, and the phonons' free energy by a parabola, which misses it at 300 K by at most 0.055 meV per atom. Their sum F is least at the equilibrium volume. There B = V·∂²F/∂V², α = (∂s/∂V)/B with s the entropy, and Cp = Cv + T·V·B·α².

| T (K) | Volume (Å³/atom) | B (GPa) | α volume (10⁻⁶/K) | The same to first order | Cp (J/(K mol of atoms)) |
| --- | --- | --- | --- | --- | --- |
| 0 | 15.1058 | 98.0 | 0.0 | 0.0 | 0.000 |
| 50 | 15.1119 | 97.2 | 20.0 | 18.4 | 6.615 |
| 75 | 15.1213 | 96.3 | 29.4 | 27.2 | 10.647 |
| 100 | 15.1337 | 95.3 | 36.0 | 33.4 | 13.913 |
| 125 | 15.1481 | 94.2 | 40.9 | 37.8 | 16.446 |
| 150 | 15.1644 | 93.0 | 44.6 | 40.9 | 18.369 |
| 200 | 15.2004 | 90.6 | 49.8 | 44.9 | 20.938 |
| 250 | 15.2398 | 88.1 | 53.4 | 47.2 | 22.493 |
| 300 | 15.2816 | 85.7 | 56.3 | 48.6 | 23.511 |
| 350 | 15.3257 | 83.1 | 58.7 | 49.5 | 24.235 |
| 400 | 15.3717 | 80.6 | 61.0 | 50.1 | 24.789 |
| 450 | 15.4195 | 78.0 | 63.2 | 50.5 | 25.242 |
| 500 | 15.4691 | 75.4 | 65.5 | 50.8 | 25.634 |

By 600 K the least free energy has left the volumes in the fit, and no value is given.

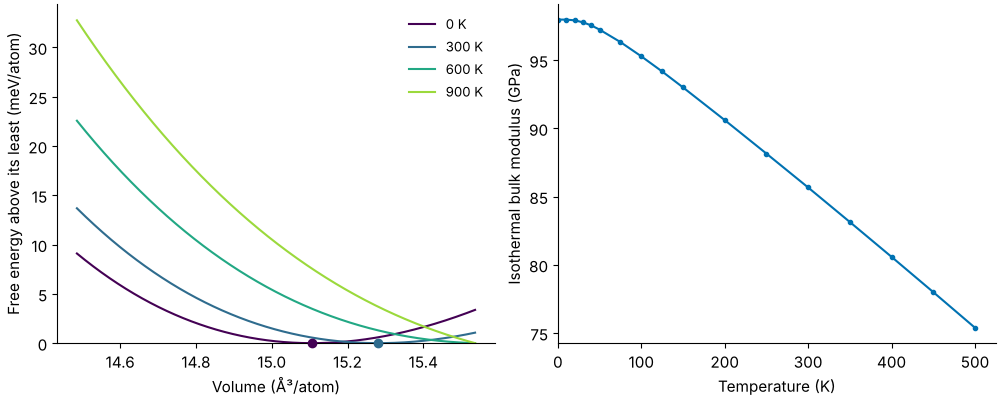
The fitted quasi-harmonic free energy of S9 against volume, each curve measured from its own lowest value, with a dot on each minimum that lies inside the range (left). The bulk modulus is the curvature at the minimum (right).

#### Error bars

The first-order calculation was repeated with a supercell of 1136 atoms, a mesh of 12×10×4 and strains of ±1.0%. Its lowest mode is 0.38 THz. At 300 K the two runs give the following.

| Run | α along a (10⁻⁶/K) | along b | along c | α volume | γ = αBV/Cv | Static B (GPa) | Cp (J/(K mol of atoms)) | Entropy (J/(K mol of atoms)) |
| --- | --- | --- | --- | --- | --- | --- | --- | --- |
| Main | 22.76 | 14.70 | 10.83 | 48.59 | 1.98 | 102.34 | 23.33 | 31.19 |
| Repeated | 22.75 | 14.81 | 10.74 | 48.56 | 1.98 | 102.32 | 23.33 | 31.19 |

The fit over volume was repeated without an outer volume.

| Fit | B (GPa) | α volume (10⁻⁶/K) |
| --- | --- | --- |
| All volumes | 85.66 | 56.26 |
| Without the smallest | 86.98 | 54.97 |
| Without the largest | 86.42 | 57.79 |

| Value | Source | Arithmetic | Change |
| --- | --- | --- | --- |
| Volume expansion, first order (10⁻⁶/K) | supercell, mesh and strain | 48.56 − 48.59 | −0.03 |
| Volume expansion, first order (10⁻⁶/K) | the two theories | 56.26 − 48.59 | 7.67 |
| Volume expansion, quasi-harmonic over volume (10⁻⁶/K) | the two theories | 48.59 − 56.26 | −7.67 |
| Volume expansion, quasi-harmonic over volume (10⁻⁶/K) | the fit's range | 57.79 − 56.26 | 1.53 |
| Grüneisen parameter, αBV/Cv | supercell, mesh and strain | 1.98 − 1.98 | 0.00 |
| Grüneisen parameter, αBV/Cv | the two theories | 7.67 × 0.0408, which is BV/Cv in 10⁶ K | 0.31 |
| Cp (J/(K mol of atoms)) | supercell, mesh and strain | 23.33 − 23.33 | 0.00 |
| Cp (J/(K mol of atoms)) | the expansion's bar | 2 × 7.67/48.59 × 0.67, which is Cp − Cv | 0.21 |
| Vibrational entropy (J/(K mol of atoms)) | supercell, mesh and strain | 31.19 − 31.19 | 0.00 |
| Static bulk modulus (GPa) | supercell, mesh and strain | 102.32 − 102.34 | −0.02 |
| Bulk modulus, quasi-harmonic over volume (GPa) | the fit's range | 86.98 − 85.66 | 1.32 |

A value's bar is the root of the sum of the squares of its changes, and at least one in the last place that is printed.

### The polymorph's values

| At 300 K | Value | Error bar | The bar covers |
| --- | --- | --- | --- |
| Volume expansion, first order (10⁻⁶/K) | 48.6 | ±7.7 | supercell, mesh and strain; the two theories |
| Volume expansion, quasi-harmonic over volume (10⁻⁶/K) | 56.3 | ±7.8 | the two theories; the fit's range |
| Grüneisen parameter, αBV/Cv | 1.98 | ±0.31 | supercell, mesh and strain; the two theories |
| Cp (J/(K mol of atoms)) | 23.33 | ±0.21 | supercell, mesh and strain; the expansion's bar |
| Vibrational entropy (J/(K mol of atoms)) | 31.19 | ±0.01 | supercell, mesh and strain |
| Static bulk modulus (GPa) | 102.3 | ±0.1 | supercell, mesh and strain |
| Bulk modulus, quasi-harmonic over volume (GPa) | 85.7 | ±1.3 | the fit's range |
| Cp (J/(g K)) | 0.381 | ±0.003 | supercell, mesh and strain; the expansion's bar |
| Debye temperature of the hot limit, from the mean square frequency (K) | 428 | not calculated | nothing |

The linear expansion of S9 at 300 K, to first order and in 10⁻⁶/K, is:

| Run | Along a | Along b | Along c | Least principal value | Middle | Greatest |
| --- | --- | --- | --- | --- | --- | --- |
| Main | 22.8 | 14.7 | 10.8 | 10.6 | 14.7 | 23.2 |
| Repeated with other settings | 22.8 | 14.8 | 10.7 | 10.6 | 14.8 | 23.2 |

As a test, six supercells were drawn from the harmonic phonons' own distribution of displacements, with zero-point motion. This is the rms force that the harmonic constants miss in them, as a share of the whole, at the first of 100, 300 and 600 K where it passes 40%. The test's supercell is smaller than the phonons', and has harmonic constants of its own. A large share need not shift an element's mean frequency much.

| T (K) | All atoms of S9 | Si | Ni | In |
| --- | --- | --- | --- | --- |
| 600 | 40% | 37% | 38% | 48% |

No bar covers anharmonicity beyond the quasi-harmonic level or the functional's error. For In in S9 48% of the rms force isn't harmonic at 600 K, so that element's motion is rough from there. No separate long-range electric term is added to the phonons, so the splitting of longitudinal from transverse optical modes is missing at Γ and rough near it. Values above room temperature assume that the phase survives. The electrons' heat capacity is left out.

The route over volume fits a parabola to the phonons' free energy and entropy. On the same volumes, other polynomials give:

| T (K) | Fit | Volume expansion (10⁻⁶/K) | Bulk modulus (GPa) |
| --- | --- | --- | --- |
| 300 | Parabola, as above | 56.3 | 85.7 |
| 300 | Cubic | 53.2 | 90.5 |
| 300 | Quartic | 53.2 | 90.5 |

So these quasi-harmonic values hang on the fit's order, which no bar covers. The higher orders also follow the noise more, so they don't replace the parabola's.

## Inelastic neutron scattering of polymorph S9

The phonons here are calculated in the learned interatomic potential that was used for the structure search.

A neutron that creates a phonon loses that phonon's energy, so the scattering at each momentum transfer Q maps the spectrum. For one mode of angular frequency ω and eigenvector e, the strength is |Σ b·exp(−Q·U·Q/2)·(Q·e)/√m|²·(n + 1)·ħ/(2ω). Σ runs over the primitive cell's N atoms, b is the natural element's coherent scattering length in pymatgen's table, U the atom's mean square displacement, m its mass and n the mode's occupation. The dynamical matrix is taken at Q with the atoms' positions in its phases, so e already holds the phase factor through which the atoms interfere. S(Q, E) is the sum of the strengths in an energy bin, averaged over the directions of Q, and divided by N and by the bin's width. Modes under 0.1 THz are left out.

### Polymorph S9

The phonons are the learned potential's, from a supercell of 2768 atoms. In each of 40 shells of Q, 0.25 1/Å thick, 100 vectors were drawn at random. The table gives S(Q, E) in thousandths of fm² per meV and atom, averaged over ranges of Q in 1/Å. Empty rows are skipped. Below the optical modes the scattering comes from few of the vectors, and is the least sure. Warming fills the low modes, but its thermal factor also weakens every one-phonon line, so the warm spectrum can lie under the cold one at high energies.

| Energy (meV) | 20 K, Q 0 to 2 | 20 K, Q 2 to 4 | 20 K, Q 4 to 6 | 20 K, Q 6 to 8 | 20 K, Q 8 to 10 | 300 K, Q 2 to 10 |
| --- | --- | --- | --- | --- | --- | --- |
| 0.0 to 1.4 | 0.1 | 2.9 | 1.3 | 0.4 | 36.6 | 88.8 |
| 1.4 to 2.9 | 0.6 | 2.4 | 26.1 | 32.7 | 56.1 | 191.0 |
| 2.9 to 4.3 | 0.8 | 22.5 | 39.4 | 58.6 | 98.3 | 217.6 |
| 4.3 to 5.8 | 1.2 | 21.2 | 44.6 | 76.9 | 138.0 | 228.2 |
| 5.8 to 7.2 | 1.5 | 24.7 | 60.2 | 109.0 | 161.6 | 234.7 |
| 7.2 to 8.6 | 2.3 | 36.6 | 93.0 | 163.0 | 265.2 | 318.1 |
| 8.6 to 10.1 | 2.1 | 38.5 | 90.8 | 172.1 | 245.4 | 292.6 |
| 10.1 to 11.5 | 2.0 | 37.9 | 85.6 | 155.7 | 244.5 | 257.4 |
| 11.5 to 12.9 | 2.1 | 37.2 | 87.5 | 157.0 | 251.8 | 246.8 |
| 12.9 to 14.4 | 2.4 | 45.0 | 106.3 | 179.8 | 301.4 | 277.2 |
| 14.4 to 15.8 | 2.9 | 58.4 | 142.0 | 249.2 | 385.3 | 343.8 |
| 15.8 to 17.3 | 3.8 | 52.3 | 114.7 | 216.2 | 346.7 | 278.9 |
| 17.3 to 18.7 | 3.5 | 35.1 | 86.3 | 158.6 | 265.3 | 190.5 |
| 18.7 to 20.1 | 2.3 | 25.9 | 64.1 | 120.3 | 186.3 | 136.0 |
| 20.1 to 21.6 | 2.2 | 25.1 | 57.9 | 94.0 | 159.8 | 111.8 |
| 21.6 to 23.0 | 1.8 | 20.7 | 47.1 | 92.0 | 146.3 | 97.3 |
| 23.0 to 24.4 | 2.5 | 24.7 | 57.5 | 105.1 | 174.5 | 111.0 |
| 24.4 to 25.9 | 2.8 | 24.9 | 62.0 | 113.7 | 189.6 | 115.3 |
| 25.9 to 27.3 | 1.9 | 14.5 | 38.6 | 65.3 | 111.9 | 65.8 |
| 27.3 to 28.8 | 2.3 | 17.1 | 42.9 | 82.4 | 139.6 | 79.0 |
| 28.8 to 30.2 | 2.4 | 18.0 | 45.6 | 88.0 | 124.3 | 77.0 |
| 30.2 to 31.6 | 2.3 | 14.2 | 35.9 | 75.7 | 118.9 | 66.2 |
| 31.6 to 33.1 | 1.9 | 8.7 | 23.4 | 46.9 | 73.0 | 40.1 |
| 33.1 to 34.5 | 1.3 | 8.8 | 23.7 | 43.4 | 63.7 | 36.8 |
| 34.5 to 36.0 | 1.8 | 9.8 | 28.8 | 54.7 | 77.1 | 44.2 |
| 36.0 to 37.4 | 1.7 | 7.0 | 21.2 | 40.2 | 60.3 | 32.8 |
| 37.4 to 38.8 | 1.3 | 5.1 | 15.7 | 32.0 | 46.3 | 24.9 |
| 38.8 to 40.3 | 1.8 | 6.4 | 20.8 | 37.9 | 56.6 | 30.2 |
| 40.3 to 41.7 | 1.5 | 4.6 | 15.2 | 30.0 | 42.5 | 22.7 |
| 41.7 to 43.1 | 2.3 | 6.2 | 21.2 | 39.3 | 54.0 | 29.1 |
| 43.1 to 44.6 | 0.4 | 2.0 | 4.6 | 10.3 | 12.3 | 7.2 |
| 44.6 to 46.0 | 2.6 | 7.1 | 23.1 | 49.6 | 66.3 | 34.5 |
| 46.0 to 47.5 | 3.2 | 6.3 | 27.4 | 49.6 | 66.2 | 35.0 |
| 47.5 to 48.9 | 0.4 | 0.9 | 3.8 | 5.8 | 6.8 | 4.1 |
| 48.9 to 50.3 | 0.8 | 1.4 | 5.1 | 8.7 | 11.3 | 6.2 |
| 50.3 to 51.8 | 1.1 | 2.5 | 9.9 | 17.1 | 24.4 | 12.4 |
| 51.8 to 53.2 | 0.7 | 1.8 | 6.6 | 13.7 | 17.8 | 9.3 |
| 53.2 to 54.6 | 0.5 | 0.4 | 3.9 | 6.2 | 9.2 | 4.5 |
| 54.6 to 56.1 | 0.3 | 0.2 | 1.8 | 2.4 | 3.1 | 1.7 |

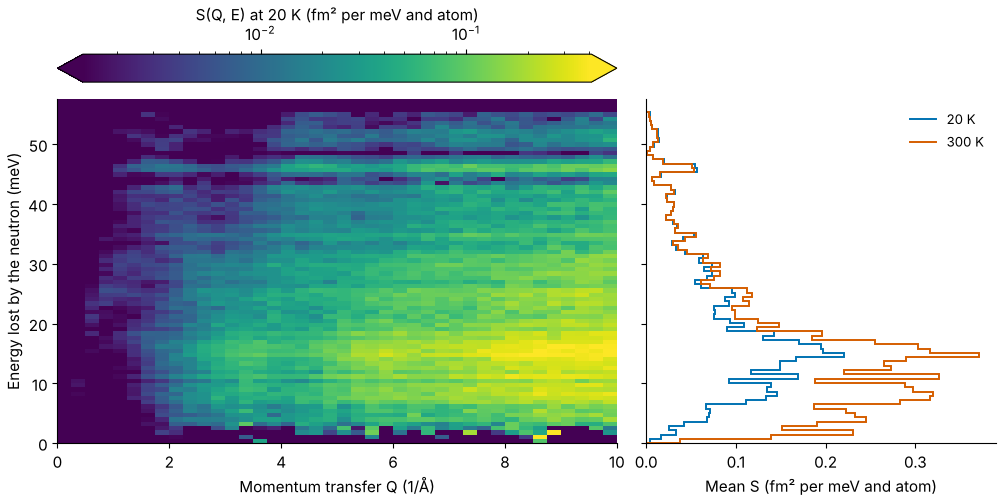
The coherent one-phonon scattering by a powder of S9 at 20 K (left, on a logarithmic scale), and its mean over Q from 2 to 10 1/Å at two temperatures (right). The speckle comes from sampling 100 vectors in each shell of Q.

These are the peaks of the mean spectrum at 20 K. A peak is a bin, 0.72 meV wide, that stands over three combined standard errors above the dip between it and any higher one. The search starts after the first bin that lies wholly above 0.1 THz, and at most the ten highest are listed.

| Energy (meV) | THz | S (fm² per meV and atom) | Standard error of S over ten batches of directions |
| --- | --- | --- | --- |
| 8.3 | 2.00 | 0.1453 | ±0.0039 |
| 11.1 | 2.69 | 0.1696 | ±0.0028 |
| 14.7 | 3.56 | 0.2201 | ±0.0066 |
| 19.8 | 4.78 | 0.1085 | ±0.0037 |
| 24.8 | 6.00 | 0.0994 | ±0.0029 |
| 28.4 | 6.87 | 0.0737 | ±0.0023 |
| 29.8 | 7.22 | 0.0735 | ±0.0017 |
| 34.9 | 8.43 | 0.0536 | ±0.0015 |
| 42.1 | 10.17 | 0.0324 | ±0.0013 |
| 45.7 | 11.04 | 0.0569 | ±0.0025 |

### Limits

As a test, six supercells were drawn from the harmonic phonons' own distribution of displacements, with zero-point motion. This is the rms force that the harmonic constants miss in them, as a share of the whole, at the first of 100, 300 and 600 K where it passes 40%. The test's supercell is smaller than the phonons', and has harmonic constants of its own. A large share need not shift an element's mean frequency much.

| T (K) | All atoms of S9 | Si | Ni | In |
| --- | --- | --- | --- | --- |
| 600 | 40% | 37% | 38% | 48% |

The bars cover the sampling alone. Incoherent scattering, absorption, scattering by several phonons and the modes' widths are left out, as is which Q and E an instrument can reach. For In in S9 48% of the rms force isn't harmonic at 600 K, so that element's motion is rough from there. No separate long-range electric term is added to the phonons, so the splitting of longitudinal from transverse optical modes is missing at Γ and rough near it. Neutrons are strongly absorbed by natural In, and that absorption is left out.

## Powder patterns and thermal motion of polymorph S9

DFT here is VASP in r²SCAN+rVV10.

The phonons here are calculated in the learned interatomic potential that was used for the structure search.

A powder pattern is how a laboratory would recognise the phase. The lines' places follow from the cell by Bragg's law, λ = 2d sin θ, and their strengths from the structure factor F = Σ f·exp(−2π² g·U·g)·exp(2πi g·r), summed over the atoms. Here g is the reciprocal vector of length 1/d, r an atom's place, U its tensor of mean square displacements, and f its scattering strength. For X-rays f starts at the atomic number and falls with sin θ/λ, and for neutrons it's a fixed length, which doesn't grow with the atomic number. Both come from standard tables for neutral, natural atoms. The wavelength is set to λ = 1.5406 Å (copper Kα₁) throughout.

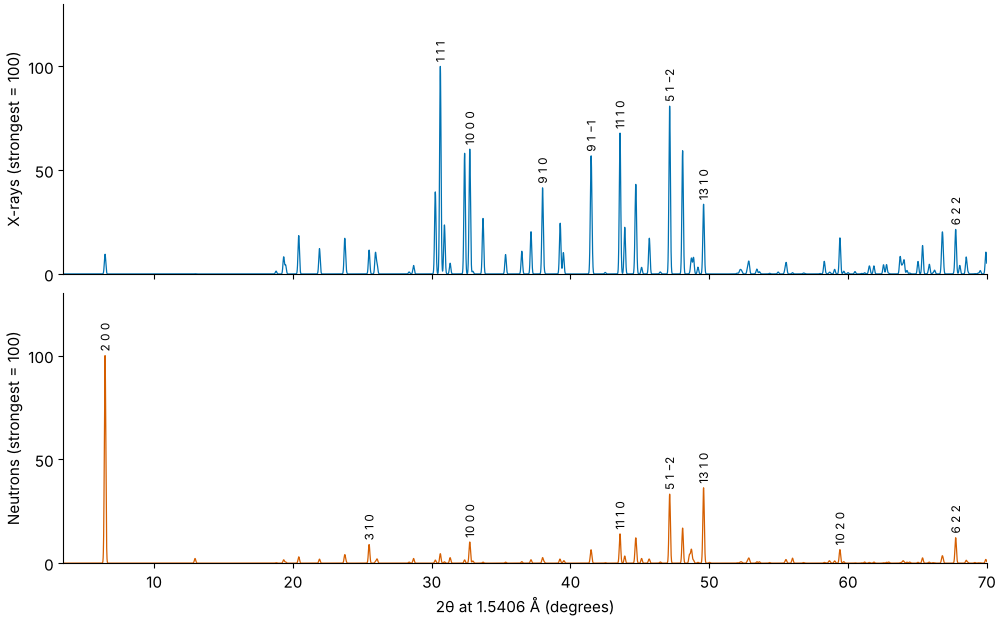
The calculated powder pattern of S9, for X-rays (top) and neutrons (bottom). Lines are given a full width of 0.12°, and some strong peaks are labelled, in the conventional cell of S9, by the reflection that adds the most at their top.

### Polymorph S9

DFT's static cell, in Cm, has a = 27.233, b = 3.762 and c = 4.719 Å, with α = 90.0°, β = 95.1° and γ = 90.0°. The thermal strain comes from the learned potential's phonons in twelve strained cells. To first order it is the elastic compliance times Σ E·γ/V, where E is a mode's energy with its zero-point part, γ its Grüneisen tensor and V the volume. At 300 K that gives 0.74%, 0.53% and 0.40% along a, b and c. The cell then has a = 27.434, b = 3.782 and c = 4.738 Å, with α = 90.0°, β = 95.0° and γ = 90.0°, which is 1.7% larger in volume. The fractional coordinates are left as DFT's.

#### Thermal motion

An atom of mass m has U = Σ E·e·e*/(m·ω²), averaged over the mesh's wave vectors and summed over the branches, where E is a mode's energy with its zero-point part and e the atom's part of its eigenvector. These come from the learned potential's harmonic phonons, on a mesh of 16×14×4. A finite mesh misses a little of the longest waves' motion. At 300 K the distinct sites have the following, in Å², with B = 8π²U for the mean.

| Element and Wyckoff letter | x | y | z | Least U | Middle | Greatest | Mean U | B |
| --- | --- | --- | --- | --- | --- | --- | --- | --- |
| Si a | 0.0488 | 0.5005 | 0.1959 | 0.0041 | 0.0069 | 0.0111 | 0.0074 | 0.58 |
| Si a | 0.9950 | 0.5000 | 0.6673 | 0.0041 | 0.0070 | 0.0106 | 0.0072 | 0.57 |
| Si a | 0.9468 | 0.0000 | 0.1803 | 0.0046 | 0.0068 | 0.0071 | 0.0062 | 0.49 |
| Si a | 0.0997 | 0.0014 | 0.7584 | 0.0046 | 0.0068 | 0.0068 | 0.0061 | 0.48 |
| Si a | 0.1383 | 0.5020 | 0.4850 | 0.0056 | 0.0065 | 0.0106 | 0.0075 | 0.60 |
| Si a | 0.9042 | 0.5001 | 0.8726 | 0.0055 | 0.0064 | 0.0090 | 0.0070 | 0.55 |
| Ni a | 0.1047 | 0.0019 | 0.2585 | 0.0055 | 0.0071 | 0.0074 | 0.0067 | 0.53 |
| Ni a | 0.9394 | 0.0004 | 0.6839 | 0.0053 | 0.0073 | 0.0075 | 0.0067 | 0.53 |
| Ni a | 0.0224 | 0.0001 | 0.9475 | 0.0033 | 0.0074 | 0.0076 | 0.0061 | 0.48 |
| Ni a | 0.0231 | 0.9996 | 0.4492 | 0.0033 | 0.0077 | 0.0080 | 0.0064 | 0.50 |
| Ni a | 0.9109 | 0.4998 | 0.3591 | 0.0061 | 0.0064 | 0.0208 | 0.0111 | 0.88 |
| Ni a | 0.1406 | 0.5019 | 0.9692 | 0.0065 | 0.0068 | 0.0125 | 0.0086 | 0.68 |
| In a | 0.8120 | 0.5000 | 0.0637 | 0.0079 | 0.0139 | 0.0268 | 0.0162 | 1.28 |
| In a | 0.2344 | 0.5022 | 0.7447 | 0.0090 | 0.0131 | 0.0309 | 0.0177 | 1.39 |
| In a | 0.2051 | 0.0023 | 0.2333 | 0.0074 | 0.0108 | 0.0152 | 0.0111 | 0.88 |
| In a | 0.8413 | 0.9995 | 0.5358 | 0.0084 | 0.0118 | 0.0158 | 0.0120 | 0.95 |

| T (K) | Mean U of Si | Mean U of Ni | Mean U of In |
| --- | --- | --- | --- |
| 0 | 0.0025 | 0.0019 | 0.0020 |
| 100 | 0.0033 | 0.0031 | 0.0051 |
| 200 | 0.0050 | 0.0052 | 0.0096 |
| 300 | 0.0069 | 0.0076 | 0.0143 |
| 400 | 0.0089 | 0.0100 | 0.0189 |
| 600 | 0.0131 | 0.0148 | 0.0283 |
| 900 | 0.0194 | 0.0221 | 0.0425 |

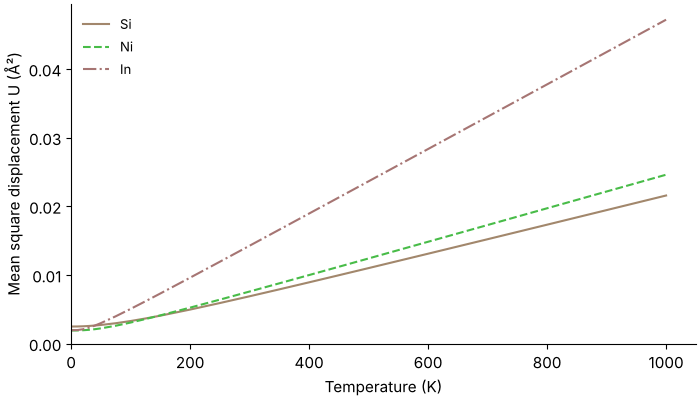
The harmonic mean square displacement along one direction in S9, averaged over directions and over each element's atoms. What remains at 0 K is zero-point motion.

#### The strongest X-ray line, worked through

For 1 1 1, d = 2.9173 Å, so 2θ = 30.62° and sin θ/λ = 0.1714 per Å. Each element's sum is over its atoms in the calculated cell of 16, and holds their phases and thermal factors.

| Element | f (electrons) | Sum, real part | Imaginary part |
| --- | --- | --- | --- |
| Si | 10.26 | 2.330 | 1.467 |
| Ni | 23.17 | −1.985 | −1.576 |
| In | 41.33 | −3.214 | 1.813 |

Adding f times each sum gives |F| = 163.9 electrons. The line's strength is |F|² times the number of equivalent reflections, 4, times the Lorentz and polarisation factor (1 + cos²2θ)/(sin²θ·cos θ) = 25.9. Neutrons have the same form without the factor 1 + cos²2θ.

#### Lines

From 2θ = 3.1° to 70°, 93 distinct reflections reach 1% of the strongest for X-rays or for neutrons. Reflections that overlap are listed apart.

| h k l | d (Å) | 2θ (°) | Equivalents | X-ray F (electrons) | X-ray strength (strongest = 100) | Neutron F (fm) | Neutron strength (strongest = 100) |
| --- | --- | --- | --- | --- | --- | --- | --- |
| 2 0 0 | 13.6643 | 6.46 | 2 | 14.5 | 9.5 | 34.5 | 100.0 |
| 4 0 0 | 6.8322 | 12.95 | 2 | 3.1 | 0.1 | 10.3 | 2.2 |
| 0 0 1 | 4.7204 | 18.78 | 2 | 16.3 | 1.4 | 4.8 | 0.2 |
| 2 0 −1 | 4.5871 | 19.33 | 2 | 40.8 | 8.2 | 12.9 | 1.6 |
| 6 0 0 | 4.5548 | 19.47 | 2 | 29.4 | 4.2 | 7.7 | 0.6 |
| 2 0 1 | 4.3460 | 20.42 | 2 | 65.0 | 18.5 | 18.8 | 3.1 |
| 4 0 −1 | 4.0527 | 21.91 | 2 | 56.8 | 12.2 | 16.0 | 1.9 |
| 1 1 0 | 3.7456 | 23.74 | 4 | 51.0 | 16.7 | 17.3 | 3.9 |
| 4 0 1 | 3.7340 | 23.81 | 2 | 22.0 | 1.5 | 10.8 | 0.8 |
| 3 1 0 | 3.4917 | 25.49 | 4 | 45.7 | 11.5 | 28.3 | 9.0 |
| 6 0 −1 | 3.4309 | 25.95 | 2 | 61.6 | 10.1 | 11.3 | 0.7 |
| 8 0 0 | 3.4161 | 26.06 | 2 | 41.6 | 4.5 | 19.3 | 2.0 |
| 5 1 0 | 3.1087 | 28.69 | 4 | 30.9 | 4.1 | 15.8 | 2.2 |
| 1 1 −1 | 2.9513 | 30.26 | 4 | 101.7 | 39.5 | 13.5 | 1.5 |
| 1 1 1 | 2.9173 | 30.62 | 4 | 163.9 | 100.0 | 24.0 | 4.6 |
| 8 0 −1 | 2.8900 | 30.92 | 2 | 113.8 | 23.6 | 12.7 | 0.6 |
| 3 1 −1 | 2.8531 | 31.33 | 4 | 38.2 | 5.2 | 18.7 | 2.6 |
| 3 1 1 | 2.7634 | 32.37 | 4 | 132.7 | 58.2 | 14.8 | 1.6 |
| 10 0 0 | 2.7329 | 32.74 | 2 | 193.2 | 60.2 | 54.1 | 10.2 |
| 7 1 0 | 2.7152 | 32.96 | 4 | 20.1 | 1.3 | 12.3 | 1.0 |
| 8 0 1 | 2.6593 | 33.68 | 2 | 43.5 | 2.9 | 0.3 | 0.0 |
| 5 1 −1 | 2.6575 | 33.70 | 4 | 89.3 | 24.1 | 8.5 | 0.5 |
| 5 1 1 | 2.5390 | 35.32 | 4 | 58.5 | 9.3 | 8.7 | 0.5 |
| 10 0 −1 | 2.4601 | 36.49 | 2 | 92.8 | 10.9 | 15.8 | 0.7 |
| 7 1 −1 | 2.4179 | 37.15 | 4 | 91.2 | 20.3 | 17.2 | 1.6 |
| 9 1 0 | 2.3667 | 37.99 | 4 | 133.3 | 41.4 | 22.2 | 2.6 |
| 7 1 1 | 2.2942 | 39.24 | 4 | 34.7 | 2.6 | 18.6 | 1.7 |
| 4 0 −2 | 2.2935 | 39.25 | 2 | 92.9 | 9.4 | 6.4 | 0.1 |
| 2 0 2 | 2.2924 | 39.27 | 2 | 110.2 | 13.1 | 7.5 | 0.1 |
| 10 0 1 | 2.2803 | 39.49 | 2 | 97.8 | 10.2 | 12.9 | 0.4 |
| 9 1 −1 | 2.1759 | 41.47 | 4 | 124.6 | 29.7 | 30.0 | 4.1 |
| 6 0 −2 | 2.1746 | 41.49 | 2 | 126.6 | 15.3 | 26.8 | 1.6 |
| 4 0 2 | 2.1730 | 41.52 | 2 | 138.9 | 18.4 | 24.3 | 1.3 |
| 11 1 0 | 2.0756 | 43.57 | 4 | 198.9 | 67.9 | 58.3 | 14.1 |
| 9 1 1 | 2.0603 | 43.91 | 4 | 115.5 | 22.5 | 28.9 | 3.4 |
| 8 0 −2 | 2.0264 | 44.68 | 2 | 166.1 | 22.4 | 57.2 | 6.5 |
| 6 0 2 | 2.0245 | 44.73 | 2 | 175.1 | 24.8 | 58.5 | 6.8 |
| 1 1 −2 | 2.0076 | 45.12 | 4 | 44.8 | 3.2 | 24.0 | 2.2 |
| 12 0 1 | 1.9844 | 45.68 | 2 | 147.6 | 16.8 | 27.5 | 1.5 |
| 5 1 −2 | 1.9264 | 47.14 | 4 | 184.3 | 48.8 | 70.2 | 17.9 |
| 3 1 2 | 1.9258 | 47.16 | 4 | 152.0 | 33.2 | 66.0 | 15.8 |
| 0 2 0 | 1.8909 | 48.08 | 2 | 294.0 | 59.4 | 98.1 | 16.9 |
| 2 2 0 | 1.8728 | 48.57 | 4 | 11.4 | 0.2 | 33.5 | 3.9 |
| 10 0 −2 | 1.8689 | 48.68 | 2 | 74.0 | 3.7 | 44.6 | 3.4 |
| 8 0 2 | 1.8670 | 48.73 | 2 | 86.3 | 5.0 | 48.9 | 4.1 |
| 14 0 −1 | 1.8623 | 48.87 | 2 | 108.8 | 7.8 | 28.1 | 1.3 |
| 11 1 1 | 1.8509 | 49.19 | 4 | 50.1 | 3.3 | 10.6 | 0.4 |
| 7 1 −2 | 1.8374 | 49.57 | 4 | 83.7 | 9.0 | 52.8 | 9.3 |
| 13 1 0 | 1.8367 | 49.59 | 4 | 104.5 | 14.0 | 71.0 | 16.8 |
| 5 1 2 | 1.8364 | 49.60 | 4 | 94.2 | 11.3 | 57.2 | 10.9 |
| 14 0 1 | 1.7507 | 52.21 | 2 | 54.1 | 1.7 | 14.5 | 0.3 |
| 2 2 −1 | 1.7479 | 52.30 | 4 | 35.4 | 1.4 | 13.2 | 0.5 |
| 2 2 1 | 1.7337 | 52.76 | 4 | 47.1 | 2.5 | 18.0 | 1.0 |
| 9 1 −2 | 1.7312 | 52.84 | 4 | 59.5 | 3.9 | 21.7 | 1.4 |
| 7 1 2 | 1.7300 | 52.88 | 4 | 44.6 | 2.2 | 19.0 | 1.1 |
| 4 2 −1 | 1.7132 | 53.44 | 4 | 35.6 | 1.4 | 14.7 | 0.6 |
| 16 0 0 | 1.7080 | 53.61 | 2 | 44.8 | 1.1 | 21.1 | 0.7 |
| 6 2 −1 | 1.6555 | 55.46 | 4 | 41.0 | 1.7 | 11.1 | 0.3 |
| 8 2 0 | 1.6538 | 55.52 | 4 | 27.9 | 0.8 | 19.5 | 1.1 |
| 16 0 −1 | 1.6530 | 55.55 | 2 | 95.2 | 4.5 | 21.2 | 0.6 |
| 15 1 0 | 1.6408 | 56.00 | 4 | 25.4 | 0.6 | 29.6 | 2.4 |
| 8 2 −1 | 1.5817 | 58.29 | 4 | 82.8 | 6.1 | 11.6 | 0.3 |
| 4 0 −3 | 1.5635 | 59.03 | 2 | 70.0 | 2.1 | 27.4 | 0.9 |
| 10 2 0 | 1.5543 | 59.42 | 4 | 143.1 | 17.4 | 51.2 | 6.5 |
| 2 0 3 | 1.5478 | 59.69 | 2 | 55.9 | 1.3 | 23.9 | 0.7 |
| 6 0 −3 | 1.5290 | 60.50 | 2 | 52.9 | 1.1 | 10.3 | 0.1 |
| 13 1 −2 | 1.5063 | 61.51 | 4 | 53.1 | 2.2 | 10.5 | 0.3 |
| 11 1 2 | 1.5051 | 61.57 | 4 | 51.9 | 2.1 | 6.2 | 0.1 |
| 10 2 −1 | 1.4986 | 61.86 | 4 | 70.7 | 3.9 | 15.0 | 0.5 |
| 18 0 −1 | 1.4836 | 62.56 | 2 | 108.2 | 4.4 | 13.3 | 0.2 |
| 17 1 0 | 1.4790 | 62.78 | 4 | 70.7 | 3.8 | 4.8 | 0.1 |
| 4 2 −2 | 1.4587 | 63.75 | 4 | 67.2 | 3.3 | 5.6 | 0.1 |
| 2 2 2 | 1.4586 | 63.75 | 4 | 79.7 | 4.6 | 6.1 | 0.1 |
| 1 1 −3 | 1.4569 | 63.84 | 4 | 55.9 | 2.3 | 8.0 | 0.1 |
| 10 2 1 | 1.4551 | 63.93 | 4 | 69.1 | 3.4 | 12.0 | 0.3 |
| 3 1 −3 | 1.4528 | 64.04 | 4 | 94.7 | 6.5 | 12.7 | 0.4 |
| 6 0 3 | 1.4487 | 64.25 | 2 | 68.5 | 1.7 | 20.3 | 0.5 |
| 5 1 −3 | 1.4328 | 65.04 | 4 | 93.1 | 6.0 | 13.6 | 0.4 |
| 6 2 −2 | 1.4266 | 65.36 | 4 | 95.7 | 6.3 | 25.7 | 1.4 |
| 4 2 2 | 1.4263 | 65.38 | 4 | 104.3 | 7.5 | 22.8 | 1.1 |
| 3 1 3 | 1.4169 | 65.86 | 4 | 79.7 | 4.3 | 13.4 | 0.4 |
| 18 0 1 | 1.4099 | 66.24 | 2 | 73.1 | 1.8 | 10.5 | 0.1 |
| 15 1 −2 | 1.3998 | 66.77 | 4 | 138.6 | 12.6 | 33.0 | 2.3 |
| 13 1 2 | 1.3987 | 66.83 | 4 | 126.0 | 10.4 | 29.8 | 1.9 |
| 7 1 −3 | 1.3987 | 66.83 | 4 | 40.8 | 1.1 | 7.2 | 0.1 |
| 8 2 −2 | 1.3821 | 67.75 | 4 | 127.3 | 10.3 | 54.5 | 6.1 |
| 6 2 2 | 1.3817 | 67.77 | 4 | 134.8 | 11.6 | 55.9 | 6.4 |
| 5 1 3 | 1.3766 | 68.05 | 4 | 80.7 | 4.1 | 4.4 | 0.0 |
| 12 2 1 | 1.3684 | 68.51 | 4 | 113.9 | 8.1 | 25.9 | 1.4 |
| 20 0 0 | 1.3664 | 68.63 | 2 | 56.8 | 1.0 | 19.3 | 0.4 |
| 12 0 −3 | 1.3509 | 69.53 | 2 | 73.4 | 1.6 | 12.1 | 0.1 |
| 20 0 −1 | 1.3443 | 69.92 | 2 | 90.3 | 2.4 | 31.7 | 1.0 |
| 19 1 0 | 1.3440 | 69.94 | 4 | 116.9 | 8.2 | 20.3 | 0.8 |

### Limits

As a test, six supercells were drawn from the harmonic phonons' own distribution of displacements, with zero-point motion. This is the rms force that the harmonic constants miss in them, as a share of the whole, at the first of 100, 300 and 600 K where it passes 40%. The test's supercell is smaller than the phonons', and has harmonic constants of its own. A large share need not shift an element's mean frequency much.

| T (K) | All atoms of S9 | Si | Ni | In |
| --- | --- | --- | --- | --- |
| 600 | 40% | 37% | 38% | 48% |

Texture, absorption, anomalous scattering and diffuse scattering are left out. Neutrons are strongly absorbed by natural In, and that absorption is left out. For In in S9 48% of the rms force isn't harmonic at 600 K, so that element's motion is rough from there. No separate long-range electric term is added to the phonons, so the splitting of longitudinal from transverse optical modes is missing at Γ and rough near it.

## Local structure and the atoms' vibrations of polymorph S9

The phonons here are calculated in the learned interatomic potential that was used for the structure search.

Total scattering and X-ray absorption fine structure see distances between atoms, blurred by vibration. Neighbours tend to move together, so the blur is less than their separate motions would give. For two atoms joined by the unit vector d, the mean square relative displacement is σ² = d·U₁·d + d·U₂·d − 2⟨(d·u₁)(d·u₂)⟩, where U is an atom's own mean square displacement and the last term is summed over all the phonons with their phases.

### Polymorph S9

The phonons are the learned potential's, from a supercell of 2768 atoms and a mesh of 16×14×4 wave vectors. Distances are those of its static structure, with no thermal expansion.

#### Near contacts

Each row is a set of contacts that symmetry makes equal, in the first shell of its two elements. Two elements are listed if their shortest distance is within 1.25 times the larger of their nearest-neighbour distances. A shell ends at the widest gap in their distances that begins within 1.35 times the shortest. σ² is in Å². The last column is the share of the two atoms' separate motion at 300 K that their moving together removes.

| Pair | Length (Å) | In the primitive cell | σ² at 20 K | σ² at 100 K | σ² at 200 K | σ² at 300 K | σ² at 450 K | σ² at 600 K | Correlation |
| --- | --- | --- | --- | --- | --- | --- | --- | --- | --- |
| Si–Si | 2.560 | 2 | 0.0038 | 0.0041 | 0.0053 | 0.0069 | 0.0096 | 0.0124 | 48% |
| Si–Si | 2.587 | 2 | 0.0039 | 0.0043 | 0.0055 | 0.0072 | 0.0101 | 0.0131 | 45% |
| Si–Si | 2.700 | 1 | 0.0047 | 0.0053 | 0.0074 | 0.0100 | 0.0142 | 0.0186 | 43% |
| Si–Si | 2.736 | 1 | 0.0045 | 0.0050 | 0.0069 | 0.0092 | 0.0130 | 0.0170 | 41% |
| Si–Si | 2.751 | 1 | 0.0055 | 0.0067 | 0.0100 | 0.0139 | 0.0201 | 0.0265 | 19% |
| Si–Si | 2.762 | 1 | 0.0055 | 0.0067 | 0.0100 | 0.0138 | 0.0200 | 0.0262 | 19% |
| Si–Ni | 2.294 | 1 | 0.0029 | 0.0030 | 0.0039 | 0.0050 | 0.0070 | 0.0091 | 59% |
| Si–Ni | 2.298 | 2 | 0.0028 | 0.0031 | 0.0040 | 0.0052 | 0.0073 | 0.0094 | 54% |
| Si–Ni | 2.298 | 1 | 0.0028 | 0.0030 | 0.0039 | 0.0050 | 0.0070 | 0.0090 | 59% |
| Si–Ni | 2.307 | 2 | 0.0029 | 0.0031 | 0.0041 | 0.0053 | 0.0075 | 0.0097 | 54% |
| Si–Ni | 2.316 | 2 | 0.0030 | 0.0033 | 0.0043 | 0.0056 | 0.0078 | 0.0102 | 60% |
| Si–Ni | 2.331 | 2 | 0.0031 | 0.0034 | 0.0045 | 0.0059 | 0.0083 | 0.0108 | 57% |
| Si–Ni | 2.343 | 2 | 0.0032 | 0.0036 | 0.0048 | 0.0063 | 0.0089 | 0.0116 | 58% |
| Si–Ni | 2.353 | 2 | 0.0032 | 0.0036 | 0.0049 | 0.0065 | 0.0092 | 0.0120 | 48% |
| Si–Ni | 2.355 | 1 | 0.0032 | 0.0035 | 0.0048 | 0.0063 | 0.0089 | 0.0116 | 54% |
| Si–Ni | 2.357 | 1 | 0.0030 | 0.0034 | 0.0045 | 0.0060 | 0.0084 | 0.0109 | 42% |
| Si–Ni | 2.361 | 1 | 0.0030 | 0.0033 | 0.0043 | 0.0056 | 0.0079 | 0.0102 | 44% |
| Si–Ni | 2.367 | 2 | 0.0032 | 0.0037 | 0.0050 | 0.0068 | 0.0096 | 0.0125 | 46% |
| Si–Ni | 2.371 | 1 | 0.0033 | 0.0036 | 0.0049 | 0.0066 | 0.0093 | 0.0121 | 51% |
| Si–Ni | 2.384 | 2 | 0.0035 | 0.0039 | 0.0053 | 0.0072 | 0.0102 | 0.0134 | 49% |
| Si–Ni | 2.395 | 1 | 0.0031 | 0.0035 | 0.0047 | 0.0063 | 0.0088 | 0.0115 | 38% |
| Si–Ni | 2.397 | 1 | 0.0032 | 0.0037 | 0.0050 | 0.0068 | 0.0096 | 0.0126 | 34% |
| Si–Ni | 2.414 | 1 | 0.0034 | 0.0039 | 0.0054 | 0.0074 | 0.0105 | 0.0137 | 43% |
| Si–Ni | 2.423 | 2 | 0.0035 | 0.0041 | 0.0059 | 0.0080 | 0.0115 | 0.0150 | 40% |
| Si–Ni | 2.435 | 2 | 0.0036 | 0.0043 | 0.0062 | 0.0085 | 0.0121 | 0.0159 | 37% |
| Si–Ni | 2.437 | 1 | 0.0036 | 0.0042 | 0.0060 | 0.0082 | 0.0117 | 0.0154 | 39% |
| Si–Ni | 2.451 | 1 | 0.0035 | 0.0042 | 0.0060 | 0.0083 | 0.0119 | 0.0155 | 30% |
| Si–Ni | 2.456 | 1 | 0.0037 | 0.0045 | 0.0065 | 0.0090 | 0.0130 | 0.0170 | 28% |
| Si–Ni | 2.714 | 1 | 0.0071 | 0.0122 | 0.0216 | 0.0315 | 0.0467 | 0.0620 | −6% |
| Si–Ni | 2.891 | 1 | 0.0065 | 0.0099 | 0.0170 | 0.0247 | 0.0364 | 0.0483 | −7% |
| In–Si | 2.721 | 1 | 0.0031 | 0.0037 | 0.0054 | 0.0075 | 0.0107 | 0.0140 | 55% |
| In–Si | 2.796 | 1 | 0.0035 | 0.0043 | 0.0066 | 0.0091 | 0.0132 | 0.0174 | 52% |
| In–Si | 2.932 | 2 | 0.0037 | 0.0052 | 0.0083 | 0.0117 | 0.0171 | 0.0225 | 38% |
| In–Si | 2.937 | 2 | 0.0037 | 0.0049 | 0.0077 | 0.0109 | 0.0158 | 0.0209 | 39% |
| Ni–Ni | 2.367 | 1 | 0.0018 | 0.0019 | 0.0024 | 0.0031 | 0.0043 | 0.0055 | 55% |
| Ni–Ni | 2.378 | 1 | 0.0018 | 0.0019 | 0.0024 | 0.0032 | 0.0044 | 0.0057 | 54% |
| Ni–Ni | 2.479 | 1 | 0.0024 | 0.0026 | 0.0036 | 0.0049 | 0.0070 | 0.0092 | 62% |
| Ni–Ni | 2.485 | 1 | 0.0023 | 0.0026 | 0.0036 | 0.0049 | 0.0069 | 0.0091 | 61% |
| Ni–Ni | 2.531 | 2 | 0.0027 | 0.0031 | 0.0046 | 0.0064 | 0.0092 | 0.0120 | 58% |
| Ni–Ni | 2.562 | 1 | 0.0027 | 0.0032 | 0.0047 | 0.0065 | 0.0094 | 0.0124 | 49% |
| Ni–Ni | 2.587 | 2 | 0.0029 | 0.0034 | 0.0051 | 0.0071 | 0.0103 | 0.0136 | 52% |
| Ni–Ni | 2.595 | 1 | 0.0029 | 0.0036 | 0.0055 | 0.0078 | 0.0113 | 0.0149 | 43% |
| In–Ni | 2.714 | 1 | 0.0027 | 0.0039 | 0.0064 | 0.0092 | 0.0135 | 0.0178 | 41% |
| In–Ni | 2.744 | 1 | 0.0028 | 0.0039 | 0.0064 | 0.0091 | 0.0134 | 0.0177 | 37% |
| In–Ni | 2.764 | 2 | 0.0032 | 0.0049 | 0.0083 | 0.0120 | 0.0178 | 0.0236 | 37% |
| In–Ni | 2.791 | 2 | 0.0034 | 0.0054 | 0.0093 | 0.0135 | 0.0200 | 0.0266 | 39% |
| In–Ni | 2.801 | 1 | 0.0037 | 0.0059 | 0.0104 | 0.0152 | 0.0225 | 0.0298 | 32% |
| In–Ni | 2.841 | 1 | 0.0042 | 0.0078 | 0.0141 | 0.0207 | 0.0307 | 0.0408 | 29% |
| In–In | 2.974 | 1 | 0.0023 | 0.0036 | 0.0062 | 0.0091 | 0.0134 | 0.0178 | 42% |
| In–In | 2.978 | 2 | 0.0027 | 0.0044 | 0.0078 | 0.0114 | 0.0169 | 0.0224 | 65% |
| In–In | 3.011 | 1 | 0.0025 | 0.0041 | 0.0073 | 0.0106 | 0.0158 | 0.0209 | 45% |
| In–In | 3.116 | 2 | 0.0033 | 0.0066 | 0.0122 | 0.0180 | 0.0268 | 0.0356 | 45% |
| In–In | 3.142 | 2 | 0.0032 | 0.0060 | 0.0111 | 0.0163 | 0.0243 | 0.0323 | 49% |
| In–In | 3.147 | 2 | 0.0034 | 0.0069 | 0.0127 | 0.0188 | 0.0280 | 0.0373 | 45% |
| In–In | 3.274 | 2 | 0.0037 | 0.0080 | 0.0150 | 0.0221 | 0.0330 | 0.0439 | 30% |
| In–In | 3.759 | 1 | 0.0061 | 0.0181 | 0.0352 | 0.0526 | 0.0787 | 0.1048 | 2% |
| In–In | 3.759 | 1 | 0.0066 | 0.0199 | 0.0388 | 0.0579 | 0.0867 | 0.1155 | 6% |
| In–In | 3.759 | 1 | 0.0034 | 0.0066 | 0.0122 | 0.0180 | 0.0267 | 0.0356 | 17% |
| In–In | 3.759 | 1 | 0.0035 | 0.0073 | 0.0137 | 0.0202 | 0.0301 | 0.0401 | 14% |

Where a shell is narrow, a measurement sees its thermal σ² and the static variance of its lengths added together. By kind, and split at any gap of over 0.2 Å, these are:

| Pair | Contacts in the primitive cell | Mean length (Å) | Static variance (Å²) | Thermal σ² at 20 K (Å²) | At 300 K | Range of lengths (Å) | Range of σ² at 300 K |
| --- | --- | --- | --- | --- | --- | --- | --- |
| Si–Si | 8 | 2.655 | 0.0071 | 0.0045 | 0.0094 | 2.560 to 2.762 | 0.0069 to 0.0139 |
| Si–Ni from 2.29 Å | 32 | 2.366 | 0.0024 | 0.0032 | 0.0066 | 2.294 to 2.456 | 0.0050 to 0.0090 |
| Si–Ni from 2.71 Å | 2 | 2.803 | 0.0078 | 0.0068 | 0.0281 | 2.714 to 2.891 | 0.0247 to 0.0315 |
| In–Si | 6 | 2.876 | 0.0074 | 0.0035 | 0.0103 | 2.721 to 2.937 | 0.0075 to 0.0117 |
| Ni–Ni | 10 | 2.510 | 0.0062 | 0.0025 | 0.0057 | 2.367 to 2.595 | 0.0031 to 0.0078 |
| In–Ni | 8 | 2.776 | 0.0013 | 0.0033 | 0.0132 | 2.714 to 2.841 | 0.0091 to 0.0207 |
| In–In from 2.97 Å | 12 | 3.108 | 0.0101 | 0.0031 | 0.0161 | 2.974 to 3.274 | 0.0091 to 0.0221 |
| In–In from 3.76 Å | 4 | 3.759 | 0.0000 | 0.0049 | 0.0372 | 3.759 to 3.759 | 0.0180 to 0.0579 |

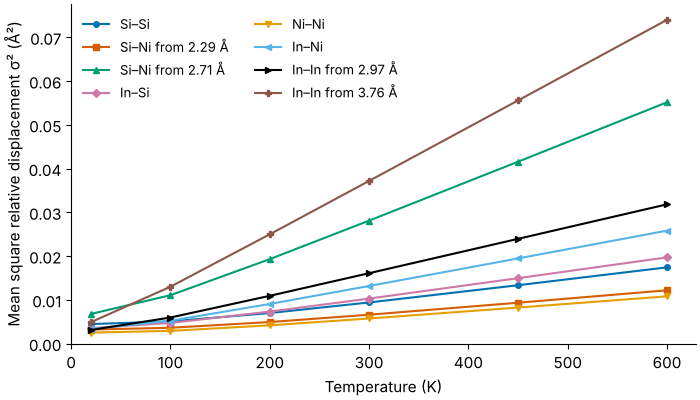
The mean σ² of each kind of near contact in S9. A stiff bond has a small value that rises slowly.

#### Pair distribution

Every pair within 13.5 Å adds a Gaussian of variance σ² at its distance. With ρᵢⱼ(r) the pairs of two elements per Å and per atom, each counted from both of its atoms, ρ the atoms per Å³ and w an element's weight, G(r) = Σ wᵢ·wⱼ·ρᵢⱼ(r)/(⟨w⟩²·r) − 4πr·ρ. Here ρ = 1/15.011. For X-rays w is taken as the atomic number, and for neutrons it is the natural element's scattering length in pymatgen's table. At 300 K, in 1/Å²:

| r (Å) | X-rays | neutrons |
| --- | --- | --- |
| 1.20 | −1.00 | −1.00 |
| 1.30 | −1.09 | −1.09 |
| 1.40 | −1.17 | −1.17 |
| 1.50 | −1.26 | −1.26 |
| 1.60 | −1.34 | −1.34 |
| 1.70 | −1.42 | −1.42 |
| 1.80 | −1.51 | −1.51 |
| 1.90 | −1.59 | −1.59 |
| 2.00 | −1.67 | −1.67 |
| 2.10 | −1.72 | −1.67 |
| 2.20 | −1.03 | −0.16 |
| 2.30 | 1.56 | 5.46 |
| 2.40 | 2.36 | 7.57 |
| 2.50 | 1.09 | 5.02 |
| 2.60 | 0.58 | 2.76 |
| 2.70 | 0.73 | 0.57 |
| 2.80 | 1.04 | −0.33 |
| 2.90 | 1.43 | −0.98 |
| 3.00 | 1.82 | −1.49 |
| 3.10 | 1.25 | −1.83 |
| 3.20 | 0.30 | −1.94 |
| 3.30 | −0.71 | −1.98 |
| 3.40 | −1.44 | −1.98 |
| 3.50 | −1.75 | −1.86 |
| 3.60 | −1.43 | −0.96 |
| 3.70 | −0.64 | 0.64 |
| 3.80 | −0.49 | 1.07 |
| 3.90 | −0.92 | 0.31 |
| 4.00 | −0.90 | 0.05 |
| 4.10 | −0.29 | 0.77 |
| 4.20 | 0.58 | 1.98 |
| 4.30 | 1.61 | 3.70 |
| 4.40 | 2.60 | 5.51 |
| 4.50 | 2.77 | 5.18 |
| 4.60 | 2.29 | 2.78 |
| 4.70 | 1.91 | 1.39 |
| 4.80 | 0.65 | −0.41 |
| 4.90 | −1.01 | −2.36 |
| 5.00 | −1.84 | −2.72 |
| 5.10 | −2.25 | −2.71 |
| 5.20 | −2.68 | −3.04 |
| 5.30 | −2.83 | −3.21 |
| 5.40 | −2.39 | −2.60 |
| 5.50 | −1.70 | −1.24 |
| 5.60 | −1.09 | 0.19 |
| 5.70 | −0.39 | 1.25 |
| 5.80 | 0.57 | 2.08 |
| 5.90 | 1.56 | 2.30 |
| 6.00 | 2.55 | 2.54 |
| 6.10 | 2.71 | 2.18 |
| 6.20 | 1.98 | 1.05 |
| 6.30 | 1.41 | 0.73 |
| 6.40 | 0.75 | 0.62 |
| 6.50 | 0.04 | 0.37 |
| 6.60 | −0.20 | 0.11 |
| 6.70 | 0.19 | 0.07 |
| 6.80 | 0.84 | 0.35 |
| 6.90 | 0.88 | 0.12 |
| 7.00 | −0.02 | −0.97 |
| 7.10 | −1.00 | −1.91 |
| 7.20 | −1.39 | −2.41 |
| 7.30 | −0.87 | −1.81 |
| 7.40 | −0.25 | −0.92 |
| 7.50 | −0.58 | −1.17 |
| 7.60 | −1.64 | −2.23 |
| 7.70 | −2.13 | −2.02 |
| 7.80 | −1.26 | 0.46 |
| 7.90 | 0.20 | 3.21 |
| 8.00 | 0.90 | 3.87 |

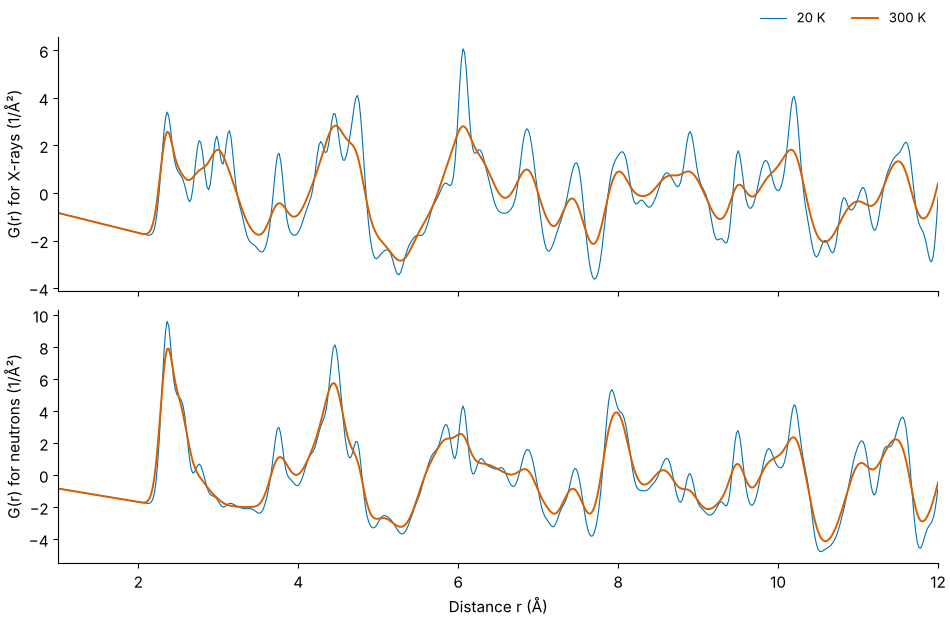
The reduced pair distribution function of S9 at 20 and 300 K, weighted for X-rays and for neutrons. The peaks' widths come from harmonic vibration alone, with no instrument's blur.

#### Kinetic energies and isotopes

An atom's kinetic energy K is half of its share of every mode's energy, and its mean force constant is its mass times its mean square angular frequency. K exceeds the classical 3kT/2 by an amount that, when hot, goes as the force constant over the mass, so among one element's sites the stiffest draws the heavy isotopes most. Modes too soft to count elsewhere are given their classical energy here. For a nominal isotope one unit heavier than the element's mean mass m, whether or not it has one, ln β = (K/kT − 3/2)/(m + 1), to first order in the mass. For the first site below at 300 K that is (45.112/25.852 − 1.5)/(28.09 + 1) = 8.42×10⁻³. Between two phases at equilibrium the difference of their 1000 ln β is the vibrational part of the fractionation, per thousand. In the heaviest elements the nucleus's size matters more.

| Element | Atoms | Nearest neighbour (Å) | K at 20 K (meV) | K at 300 K | K at 600 K | Force constant (N/m) | 1000 ln β at 300 K | At 600 K |
| --- | --- | --- | --- | --- | --- | --- | --- | --- |
| Si | 1 | 2.298 | 26.088 | 45.112 | 80.832 | 148 | 8.42 | 2.18 |
| Si | 1 | 2.307 | 26.021 | 45.043 | 80.794 | 146 | 8.33 | 2.15 |
| Si | 1 | 2.343 | 27.802 | 45.555 | 81.048 | 157 | 9.01 | 2.32 |
| Si | 1 | 2.357 | 27.053 | 45.211 | 80.867 | 149 | 8.56 | 2.20 |
| Si | 1 | 2.294 | 26.481 | 45.137 | 80.835 | 148 | 8.46 | 2.18 |
| Si | 1 | 2.298 | 26.847 | 45.219 | 80.875 | 149 | 8.57 | 2.21 |
| Ni | 1 | 2.316 | 18.060 | 41.918 | 79.156 | 150 | 2.04 | 0.52 |
| Ni | 1 | 2.331 | 18.431 | 42.048 | 79.223 | 156 | 2.12 | 0.54 |
| Ni | 1 | 2.298 | 20.154 | 42.863 | 79.654 | 197 | 2.65 | 0.68 |
| Ni | 1 | 2.307 | 19.829 | 42.773 | 79.608 | 193 | 2.59 | 0.66 |
| Ni | 1 | 2.298 | 15.248 | 41.194 | 78.786 | 115 | 1.57 | 0.40 |
| Ni | 1 | 2.294 | 15.092 | 41.014 | 78.691 | 106 | 1.45 | 0.37 |
| In | 1 | 2.721 | 8.663 | 39.549 | 77.944 | 71 | 0.26 | 0.06 |
| In | 1 | 2.796 | 8.115 | 39.445 | 77.891 | 61 | 0.22 | 0.06 |
| In | 1 | 2.744 | 9.367 | 39.623 | 77.981 | 78 | 0.28 | 0.07 |
| In | 1 | 2.714 | 9.394 | 39.634 | 77.986 | 78 | 0.29 | 0.07 |

### Limits

As a test, six supercells were drawn from the harmonic phonons' own distribution of displacements, with zero-point motion. This is the rms force that the harmonic constants miss in them, as a share of the whole, at the first of 100, 300 and 600 K where it passes 40%. The test's supercell is smaller than the phonons', and has harmonic constants of its own. A large share need not shift an element's mean frequency much.

| T (K) | All atoms of S9 | Si | Ni | In |
| --- | --- | --- | --- | --- |
| 600 | 40% | 37% | 38% | 48% |

The motion is harmonic, so the peaks are symmetric. These values have no error bar of their own. For In in S9 48% of the rms force isn't harmonic at 600 K, so that element's motion is rough from there. No separate long-range electric term is added to the phonons, so the splitting of longitudinal from transverse optical modes is missing at Γ and rough near it. Neutrons are strongly absorbed by natural In, and that absorption is left out.

## Optical properties of In2Ni3Si3 in polymorph S9

It is one ordered structure, in space group Cm.

#### Set-up

The cell has 16 atoms, and these vectors in Å, which fix the axes x, y and z and all fractional coordinates: a₁ = (3.7618, 0.0032, -0.0046); a₂ = (-0.0047, 4.7194, -0.0163); a₃ = (-1.8518, -1.1593, 13.5695). The ground state is that of r²SCAN+rVV10 in VASP, at 600 eV on a 9×7×3 mesh, with 184 valence electrons.

(This output is printed above, under “Charges and bonding of In2Ni3Si3 in polymorph S9”.)

Its density was then held while many empty bands were found on other meshes. ε₂ is the sum of the squared dipoles of all the vertical transitions at each energy, broadened by Gaussians of 0.2 eV, and ε₁ follows from it by the Kramers–Kronig relation. This treats electrons and holes as independent, so it has no excitons, no local fields and no transitions that need a phonon. These are the optical run's main settings.

```
ENCUT = 600
NBANDS = 175
ISMEAR = 0
SIGMA = 0.2
METAGGA = R2SCAN
LUSE_VDW = True
BPARAM = 11.95
CPARAM = 0.0093
ICHARG = 11
LOPTICS = True
OMEGAMAX = 120
NEDOS = 12001
CSHIFT = 0.01
```

#### Convergence

Bands cross the Fermi level, so there is no gap, and the free electrons screen light with a plasma energy ωp, which their velocities at the Fermi level set. The run has no spin. Magnetic order or a larger cell, which it doesn't allow, could open a gap. A run is complete up to its top band's lowest level, measured from the Fermi level, and VASP rounds the number of bands up to suit its processors.

On the 8×6×2 mesh VASP gives this tensor of ωp², in eV²:

```
 plasma frequency squared (from intraband transitions)
      37.613      -0.762      -0.204
      -0.762      10.698      -1.537
      -0.204      -1.537       6.515
```

On the 8×7×3 mesh VASP gives this tensor of ωp², in eV²:

```
 plasma frequency squared (from intraband transitions)
      36.061      -0.033       0.466
      -0.033      11.142      -1.770
       0.466      -1.770       6.799
```

On the 9×7×3 mesh VASP gives this tensor of ωp², in eV²:

```
 plasma frequency squared (from intraband transitions)
      39.425       0.101       0.527
       0.101      10.434      -0.897
       0.527      -0.897       6.724
```

| Mesh | Distinct points | Bands | Complete to (eV) | ωp² along x (eV²) | Along y | Along z |
| --- | --- | --- | --- | --- | --- | --- |
| 8×6×2 | 52 | 176 | 22.02 | 37.61 | 10.70 | 6.51 |
| 8×7×3 | 85 | 176 | 21.95 | 36.06 | 11.14 | 6.80 |
| 9×7×3 | 95 | 176 | 21.9 | 39.42 | 10.43 | 6.72 |

A metal's sums are rough, so the meshes are averaged. The free electrons add −ωp² / (ω (ω + iγ)) to the tensor, with an assumed damping γ of 0.1 eV. VASP's mean ωp² is 18.379 eV², whose root is 4.29 eV.

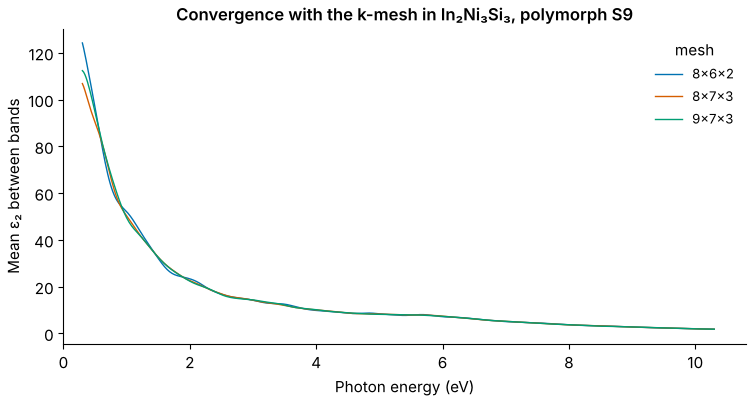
The mean ε₂ of transitions between bands on each k-mesh, as calculated, with no shift and no further smoothing.

#### The spectrum

 These are rows of VASP's imaginary part, every 0.1 eV and then every 0.5, on the 9×7×3 mesh, which has only the transitions between bands.

```
  frequency dependent IMAGINARY DIELECTRIC FUNCTION (independent particle, no local field effects) density-density
     E(ev)      X         Y         Z
    0.100000   94.128186   37.170598   71.331184
    0.200000  137.672844   66.112017  110.837628
    0.300000  134.509957   86.942013  115.794467
    0.400000  114.997284   99.128508  103.187182
    0.500000   96.448796   99.578076   87.834744
    0.600000   81.791918   91.543719   75.516808
    0.700000   69.784577   81.243818   67.136999
    0.800000   59.604529   70.053941   61.776148
    0.900000   51.482901   57.843332   58.112816
    1.000000   45.262596   47.080808   56.032010
    1.100000   40.036053   39.780981   55.927628
    1.200000   35.493615   35.143764   56.015058
    1.300000   32.049741   31.807591   53.387286
    1.400000   29.742054   29.548696   47.870399
    1.500000   27.818971   28.050663   41.852198
    1.600000   25.641228   26.632715   37.202111
    1.700000   23.221857   25.387504   33.947256
    1.800000   20.845642   24.880475   31.134006
    1.900000   18.824478   24.985473   27.968284
    2.000000   17.417810   24.913662   24.735722
    2.100000   16.641222   24.168159   22.439443
    2.200000   16.193363   22.995959   21.125331
    2.300000   15.571170   21.861892   19.881309
    2.400000   14.585154   20.677371   18.332241
    2.500000   13.676804   19.203687   16.910838
    2.600000   13.282249   17.781515   15.958608
    2.700000   13.252423   16.843174   15.321971
    2.800000   13.280091   16.348759   14.881865
    2.900000   13.250023   15.918490   14.741754
    3.000000   12.997193   15.290344   14.796927
    3.100000   12.395318   14.531051   14.856101
    3.200000   11.647891   13.812950   14.968610
    3.300000   11.068295   13.177128   15.131238
    3.400000   10.669869   12.480659   15.051024
    3.500000   10.280357   11.646029   14.477097
    3.600000    9.914307   10.910724   13.562759
    3.700000    9.670719   10.554293   12.723319
    3.800000    9.484997   10.475074   12.186056
    3.900000    9.229565   10.373442   11.810985
    4.000000    8.892936   10.194380   11.366760
    4.100000    8.582277   10.012598   10.814940
    4.200000    8.412132    9.780983   10.283250
    4.300000    8.369959    9.470267    9.877784
    4.400000    8.306008    9.177014    9.592465
    4.500000    8.127436    8.980309    9.372878
    4.600000    7.916957    8.837807    9.189424
    4.700000    7.761461    8.669094    9.027492
    4.800000    7.649083    8.508062    8.854436
    4.900000    7.604677    8.461489    8.625562
    5.000000    7.698093    8.526177    8.310810
    5.100000    7.895752    8.596198    7.933001
    5.200000    8.053332    8.629597    7.577075
    5.300000    8.076652    8.682997    7.326834
    5.400000    8.023446    8.775649    7.198136
    5.500000    7.968756    8.840847    7.124839
    5.600000    7.901389    8.807810    7.017725
    5.700000    7.867939    8.652376    6.847495
    5.800000    7.910345    8.421622    6.636815
    5.900000    7.909018    8.201279    6.418260
    6.000000    7.764174    8.014580    6.234936
    6.100000    7.503426    7.833436    6.105851
    6.200000    7.188418    7.649465    5.979949
    6.300000    6.875915    7.469612    5.794077
    6.400000    6.563595    7.281110    5.554968
    6.500000    6.227668    7.043107    5.322612
    6.600000    5.939715    6.724261    5.129858
    6.700000    5.791342    6.343006    4.959282
    6.800000    5.766719    5.968231    4.797767
    6.900000    5.753500    5.673205    4.646754
    7.000000    5.621399    5.490387    4.502549
    7.100000    5.350429    5.391363    4.370742
    7.200000    5.074500    5.299828    4.257040
    7.300000    4.925517    5.154830    4.148787
    7.400000    4.875023    4.950706    4.018534
    7.500000    4.783122    4.710199    3.862797
    7.600000    4.577827    4.455909    3.733735
    7.700000    4.330454    4.225332    3.673114
    7.800000    4.135281    4.046637    3.647548
    7.900000    3.998944    3.899945    3.605246
    8.000000    3.884023    3.761430    3.543929
    8.100000    3.770075    3.629748    3.482803
    8.200000    3.647927    3.496832    3.412788
    8.300000    3.507009    3.346640    3.309060
    8.400000    3.347907    3.183749    3.183726
    8.500000    3.207676    3.045490    3.088479
    8.600000    3.127002    2.957270    3.040942
    8.700000    3.083280    2.904296    3.001862
    8.800000    3.014771    2.868371    2.932402
    8.900000    2.899645    2.838262    2.832564
    9.000000    2.763349    2.798686    2.743952
    9.100000    2.635485    2.738305    2.703266
    9.200000    2.533422    2.650394    2.683702
    9.300000    2.462588    2.541755    2.627173
    9.400000    2.412436    2.439291    2.522218
    9.500000    2.366252    2.356394    2.405477
    9.600000    2.317848    2.277747    2.307145
    9.700000    2.260977    2.190331    2.226445
    9.800000    2.180168    2.100423    2.148937
    9.900000    2.073312    2.022641    2.075114
   10.000000    1.961688    1.960386    2.016667
   10.100000    1.871042    1.906831    1.968478
   10.200000    1.806003    1.859544    1.914033
   10.300000    1.749503    1.815825    1.849816
   10.500000    1.654078    1.710441    1.717583
   11.000000    1.519523    1.405272    1.493938
   11.500000    1.324788    1.319255    1.340053
   12.000000    1.234017    1.149588    1.213523
   12.500000    1.017287    0.993961    1.057288
   13.000000    0.933276    0.886551    0.938179
   13.500000    0.826629    0.779748    0.852764
   14.000000    0.742733    0.764301    0.777447
   14.500000    0.680163    0.671750    0.684152
   15.000000    0.643593    0.655728    0.666382
   15.500000    0.688553    0.695977    0.722567
   16.000000    0.654144    0.676450    0.704076
   16.500000    0.616400    0.599510    0.660209
   17.000000    0.580985    0.622068    0.637500
   17.500000    0.546596    0.577690    0.630866
   18.000000    0.517469    0.534254    0.571994
   18.500000    0.486907    0.533672    0.539734
   19.000000    0.478508    0.492800    0.514362
   19.500000    0.468836    0.483092    0.473011
   20.000000    0.462309    0.453305    0.462660
   20.500000    0.460029    0.458393    0.446252
   21.000000    0.443225    0.434190    0.455937
   21.500000    0.407168    0.419174    0.430545
```

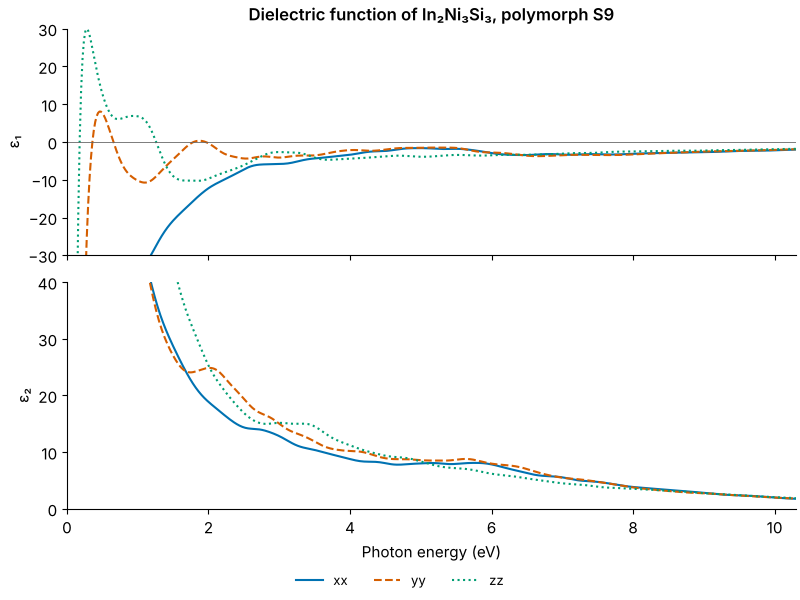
The real (top) and imaginary (bottom) diagonal parts of the dielectric tensor from independent transitions in r²SCAN+rVV10, with the free electrons' term. It is drawn from 0.1 eV, with the scales cut.

The table gives the tensor that results, in the axes above, each value as a mean over 0.02 eV. The complex index is n + ik = √ε, the absorption coefficient is α = 4πk/λ, and the reflectance face on is |(√ε − 1)/(√ε + 1)|². In the table n, k and α are those of the mean of the tensor's diagonal, and R is the mean over its three principal polarisations.

| Energy (eV) | ε₁ xx | ε₁ yy | ε₁ zz | ε₂ xx | ε₂ yy | ε₂ zz | n | k | α (1/µm) | R (%) |
| --- | --- | --- | --- | --- | --- | --- | --- | --- | --- | --- |
| 0.2 | -618.73 | -94.09 | 13.63 | 518.16 | 186.99 | 178.87 | 8.445 | 17.447 | 35.37 | 87.3 |
| 0.3 | -303.94 | -16.42 | 29.46 | 260.73 | 122.97 | 143.56 | 7.203 | 12.200 | 37.10 | 83.3 |
| 0.4 | -183.12 | 5.34 | 20.82 | 170.41 | 104.73 | 121.27 | 6.701 | 9.860 | 39.97 | 80.9 |
| 0.5 | -125.64 | 7.68 | 12.79 | 126.03 | 95.89 | 102.16 | 6.266 | 8.621 | 43.69 | 79.3 |
| 0.6 | -94.80 | 3.24 | 7.90 | 97.87 | 87.57 | 86.39 | 5.784 | 7.832 | 47.63 | 78.0 |
| 0.7 | -74.34 | -2.33 | 6.10 | 76.75 | 78.29 | 73.84 | 5.306 | 7.189 | 51.00 | 76.8 |
| 0.8 | -57.70 | -6.61 | 6.38 | 61.94 | 68.52 | 65.12 | 4.934 | 6.607 | 53.57 | 75.4 |
| 0.9 | -44.77 | -8.96 | 6.85 | 53.59 | 59.49 | 59.78 | 4.694 | 6.137 | 55.98 | 73.9 |
| 1.0 | -36.95 | -10.22 | 6.79 | 48.96 | 51.73 | 56.60 | 4.509 | 5.813 | 58.92 | 72.7 |
| 1.1 | -32.84 | -10.76 | 5.80 | 44.42 | 44.65 | 55.21 | 4.308 | 5.582 | 62.23 | 71.9 |
| 1.2 | -29.52 | -10.09 | 2.76 | 39.33 | 38.23 | 54.59 | 4.089 | 5.386 | 65.50 | 71.2 |
| 1.3 | -26.12 | -8.35 | -1.98 | 34.92 | 33.19 | 52.55 | 3.864 | 5.204 | 68.57 | 70.4 |
| 1.4 | -23.16 | -6.40 | -6.36 | 31.53 | 29.63 | 48.37 | 3.636 | 5.020 | 71.23 | 69.3 |
| 1.5 | -20.83 | -4.62 | -9.02 | 28.71 | 27.03 | 43.20 | 3.423 | 4.818 | 73.24 | 68.1 |
| 1.6 | -18.91 | -2.84 | -10.06 | 26.14 | 25.12 | 38.34 | 3.247 | 4.599 | 74.58 | 66.9 |
| 1.7 | -17.13 | -1.09 | -10.23 | 23.77 | 24.16 | 34.39 | 3.126 | 4.388 | 75.61 | 65.7 |
| 1.8 | -15.36 | 0.07 | -10.27 | 21.73 | 24.16 | 31.16 | 3.045 | 4.218 | 76.95 | 64.7 |
| 1.9 | -13.69 | 0.28 | -10.22 | 20.11 | 24.57 | 28.12 | 2.969 | 4.086 | 78.68 | 64.1 |
| 2.0 | -12.25 | -0.35 | -9.72 | 18.86 | 24.85 | 25.29 | 2.892 | 3.976 | 80.59 | 63.5 |
| 2.1 | -11.12 | -1.60 | -8.93 | 17.81 | 24.59 | 23.05 | 2.807 | 3.886 | 82.71 | 62.9 |
| 2.2 | -10.17 | -2.88 | -8.23 | 16.78 | 23.54 | 21.27 | 2.704 | 3.796 | 84.64 | 62.3 |
| 2.3 | -9.24 | -3.64 | -7.60 | 15.79 | 22.11 | 19.67 | 2.602 | 3.687 | 85.96 | 61.4 |
| 2.4 | -8.26 | -4.07 | -6.93 | 14.93 | 20.77 | 18.21 | 2.516 | 3.571 | 86.87 | 60.4 |
| 2.5 | -7.26 | -4.37 | -6.14 | 14.35 | 19.40 | 16.91 | 2.447 | 3.451 | 87.45 | 59.2 |
| 2.6 | -6.45 | -4.30 | -5.20 | 14.12 | 18.05 | 15.88 | 2.404 | 3.331 | 87.79 | 57.8 |
| 2.7 | -6.04 | -3.96 | -4.22 | 14.03 | 17.10 | 15.23 | 2.390 | 3.233 | 88.47 | 56.6 |
| 2.8 | -5.92 | -3.83 | -3.35 | 13.78 | 16.54 | 14.98 | 2.382 | 3.169 | 89.93 | 55.8 |
| 2.9 | -5.87 | -4.01 | -2.81 | 13.36 | 15.90 | 15.05 | 2.360 | 3.130 | 92.00 | 55.4 |
| 3.0 | -5.83 | -4.14 | -2.68 | 12.82 | 15.01 | 15.16 | 2.315 | 3.094 | 94.09 | 55.2 |
| 3.1 | -5.72 | -3.98 | -2.72 | 12.14 | 14.13 | 15.09 | 2.264 | 3.045 | 95.66 | 54.9 |
| 3.2 | -5.41 | -3.72 | -2.77 | 11.45 | 13.51 | 15.00 | 2.228 | 2.989 | 96.93 | 54.3 |
| 3.3 | -4.97 | -3.60 | -2.95 | 10.94 | 13.04 | 15.02 | 2.204 | 2.949 | 98.64 | 53.9 |
| 3.4 | -4.59 | -3.60 | -3.46 | 10.64 | 12.51 | 14.96 | 2.168 | 2.930 | 100.96 | 53.7 |
| 3.5 | -4.36 | -3.55 | -4.13 | 10.37 | 11.86 | 14.53 | 2.107 | 2.907 | 103.14 | 53.5 |
| 3.6 | -4.19 | -3.31 | -4.60 | 10.05 | 11.20 | 13.73 | 2.038 | 2.862 | 104.41 | 53.2 |
| 3.7 | -4.00 | -2.93 | -4.72 | 9.71 | 10.72 | 12.87 | 1.985 | 2.797 | 104.89 | 52.5 |
| 3.8 | -3.80 | -2.58 | -4.63 | 9.40 | 10.44 | 12.18 | 1.952 | 2.735 | 105.32 | 51.7 |
| 3.9 | -3.61 | -2.32 | -4.52 | 9.09 | 10.28 | 11.65 | 1.928 | 2.683 | 106.04 | 51.1 |
| 4.0 | -3.39 | -2.16 | -4.44 | 8.77 | 10.20 | 11.18 | 1.905 | 2.638 | 106.93 | 50.5 |
| 4.1 | -3.09 | -2.15 | -4.35 | 8.48 | 10.13 | 10.73 | 1.883 | 2.597 | 107.91 | 49.9 |
| 4.2 | -2.77 | -2.27 | -4.22 | 8.33 | 9.95 | 10.31 | 1.861 | 2.559 | 108.95 | 49.4 |
| 4.3 | -2.54 | -2.34 | -4.09 | 8.29 | 9.59 | 9.96 | 1.839 | 2.524 | 109.99 | 48.9 |
| 4.4 | -2.47 | -2.24 | -3.96 | 8.23 | 9.20 | 9.64 | 1.815 | 2.486 | 110.87 | 48.5 |
| 4.5 | -2.39 | -2.01 | -3.82 | 8.04 | 8.91 | 9.36 | 1.795 | 2.442 | 111.37 | 47.8 |
| 4.6 | -2.17 | -1.78 | -3.67 | 7.83 | 8.77 | 9.17 | 1.791 | 2.398 | 111.79 | 47.0 |
| 4.7 | -1.89 | -1.62 | -3.62 | 7.78 | 8.74 | 9.08 | 1.800 | 2.370 | 112.91 | 46.4 |
| 4.8 | -1.71 | -1.58 | -3.71 | 7.85 | 8.73 | 8.95 | 1.802 | 2.362 | 114.91 | 46.3 |
| 4.9 | -1.64 | -1.58 | -3.85 | 7.94 | 8.66 | 8.69 | 1.788 | 2.357 | 117.06 | 46.3 |
| 5.0 | -1.63 | -1.56 | -3.92 | 8.00 | 8.57 | 8.34 | 1.770 | 2.345 | 118.86 | 46.3 |
| 5.1 | -1.67 | -1.50 | -3.90 | 8.06 | 8.51 | 7.97 | 1.755 | 2.331 | 120.51 | 46.3 |
| 5.2 | -1.78 | -1.49 | -3.79 | 8.06 | 8.50 | 7.65 | 1.740 | 2.319 | 122.24 | 46.3 |
| 5.3 | -1.86 | -1.50 | -3.64 | 7.97 | 8.49 | 7.40 | 1.725 | 2.305 | 123.81 | 46.1 |
| 5.4 | -1.85 | -1.50 | -3.50 | 7.88 | 8.52 | 7.24 | 1.721 | 2.290 | 125.34 | 45.9 |
| 5.5 | -1.82 | -1.57 | -3.43 | 7.91 | 8.65 | 7.16 | 1.725 | 2.291 | 127.73 | 45.9 |
| 5.6 | -1.90 | -1.83 | -3.45 | 8.01 | 8.77 | 7.07 | 1.719 | 2.312 | 131.25 | 46.4 |
| 5.7 | -2.08 | -2.21 | -3.53 | 8.08 | 8.74 | 6.92 | 1.692 | 2.338 | 135.09 | 47.1 |
| 5.8 | -2.33 | -2.54 | -3.60 | 8.09 | 8.50 | 6.69 | 1.648 | 2.354 | 138.38 | 47.8 |
| 5.9 | -2.64 | -2.73 | -3.60 | 8.02 | 8.20 | 6.41 | 1.601 | 2.356 | 140.88 | 48.3 |
| 6.0 | -2.95 | -2.80 | -3.53 | 7.82 | 7.95 | 6.17 | 1.558 | 2.349 | 142.85 | 48.6 |
| 6.1 | -3.20 | -2.86 | -3.45 | 7.53 | 7.80 | 6.00 | 1.519 | 2.340 | 144.69 | 48.8 |
| 6.2 | -3.34 | -2.98 | -3.40 | 7.20 | 7.69 | 5.87 | 1.483 | 2.333 | 146.62 | 49.1 |
| 6.3 | -3.42 | -3.19 | -3.40 | 6.89 | 7.56 | 5.73 | 1.444 | 2.329 | 148.71 | 49.5 |
| 6.4 | -3.47 | -3.44 | -3.41 | 6.59 | 7.34 | 5.55 | 1.398 | 2.323 | 150.66 | 50.0 |
| 6.5 | -3.47 | -3.64 | -3.40 | 6.29 | 7.00 | 5.35 | 1.347 | 2.306 | 151.90 | 50.3 |
| 6.6 | -3.39 | -3.74 | -3.35 | 6.01 | 6.62 | 5.16 | 1.302 | 2.278 | 152.39 | 50.4 |
| 6.7 | -3.28 | -3.75 | -3.31 | 5.84 | 6.25 | 4.99 | 1.267 | 2.247 | 152.58 | 50.3 |
| 6.8 | -3.21 | -3.69 | -3.26 | 5.75 | 5.94 | 4.81 | 1.239 | 2.218 | 152.88 | 50.2 |
| 6.9 | -3.24 | -3.60 | -3.18 | 5.68 | 5.69 | 4.63 | 1.215 | 2.195 | 153.48 | 50.1 |
| 7.0 | -3.33 | -3.51 | -3.08 | 5.54 | 5.48 | 4.48 | 1.189 | 2.173 | 154.19 | 50.1 |
| 7.1 | -3.39 | -3.43 | -2.99 | 5.30 | 5.34 | 4.38 | 1.164 | 2.150 | 154.74 | 50.0 |
| 7.2 | -3.34 | -3.40 | -2.94 | 5.06 | 5.23 | 4.30 | 1.142 | 2.128 | 155.31 | 49.9 |
| 7.3 | -3.24 | -3.42 | -2.93 | 4.92 | 5.10 | 4.20 | 1.123 | 2.111 | 156.18 | 49.9 |
| 7.4 | -3.21 | -3.45 | -2.91 | 4.84 | 4.94 | 4.05 | 1.099 | 2.097 | 157.28 | 50.1 |
| 7.5 | -3.25 | -3.46 | -2.85 | 4.73 | 4.76 | 3.89 | 1.071 | 2.082 | 158.25 | 50.3 |
| 7.6 | -3.30 | -3.47 | -2.73 | 4.58 | 4.57 | 3.76 | 1.043 | 2.063 | 158.90 | 50.5 |
| 7.7 | -3.32 | -3.47 | -2.63 | 4.38 | 4.36 | 3.69 | 1.015 | 2.042 | 159.34 | 50.5 |
| 7.8 | -3.29 | -3.44 | -2.57 | 4.17 | 4.15 | 3.64 | 0.988 | 2.019 | 159.60 | 50.6 |
| 7.9 | -3.22 | -3.38 | -2.54 | 3.98 | 3.95 | 3.58 | 0.962 | 1.993 | 159.54 | 50.7 |
| 8.0 | -3.12 | -3.30 | -2.49 | 3.84 | 3.76 | 3.51 | 0.942 | 1.964 | 159.28 | 50.5 |
| 8.1 | -3.05 | -3.20 | -2.45 | 3.73 | 3.60 | 3.44 | 0.926 | 1.939 | 159.18 | 50.3 |
| 8.2 | -3.00 | -3.11 | -2.43 | 3.63 | 3.48 | 3.39 | 0.912 | 1.918 | 159.40 | 50.2 |
| 8.3 | -2.95 | -3.04 | -2.43 | 3.52 | 3.36 | 3.32 | 0.895 | 1.899 | 159.74 | 50.2 |
| 8.4 | -2.91 | -2.96 | -2.40 | 3.43 | 3.23 | 3.22 | 0.877 | 1.878 | 159.89 | 50.2 |
| 8.5 | -2.87 | -2.88 | -2.35 | 3.33 | 3.12 | 3.14 | 0.862 | 1.856 | 159.90 | 50.1 |
| 8.6 | -2.85 | -2.81 | -2.32 | 3.24 | 3.02 | 3.10 | 0.848 | 1.837 | 160.16 | 50.0 |
| 8.7 | -2.82 | -2.73 | -2.32 | 3.14 | 2.92 | 3.05 | 0.833 | 1.822 | 160.63 | 50.1 |
| 8.8 | -2.79 | -2.65 | -2.34 | 3.03 | 2.84 | 2.95 | 0.815 | 1.805 | 160.95 | 50.2 |
| 8.9 | -2.77 | -2.57 | -2.32 | 2.92 | 2.78 | 2.84 | 0.797 | 1.786 | 161.07 | 50.3 |
| 9.0 | -2.73 | -2.53 | -2.27 | 2.80 | 2.73 | 2.73 | 0.780 | 1.766 | 161.08 | 50.3 |
| 9.1 | -2.68 | -2.50 | -2.22 | 2.67 | 2.66 | 2.66 | 0.763 | 1.746 | 161.01 | 50.4 |
| 9.2 | -2.60 | -2.47 | -2.18 | 2.56 | 2.58 | 2.60 | 0.748 | 1.725 | 160.88 | 50.4 |
| 9.3 | -2.51 | -2.43 | -2.16 | 2.47 | 2.49 | 2.54 | 0.733 | 1.705 | 160.68 | 50.4 |
| 9.4 | -2.44 | -2.37 | -2.14 | 2.41 | 2.41 | 2.46 | 0.720 | 1.684 | 160.46 | 50.3 |
| 9.5 | -2.39 | -2.33 | -2.10 | 2.36 | 2.34 | 2.38 | 0.709 | 1.665 | 160.35 | 50.2 |
| 9.6 | -2.35 | -2.28 | -2.06 | 2.31 | 2.27 | 2.31 | 0.697 | 1.649 | 160.41 | 50.2 |
| 9.7 | -2.33 | -2.25 | -2.03 | 2.25 | 2.20 | 2.25 | 0.683 | 1.634 | 160.60 | 50.3 |
| 9.8 | -2.31 | -2.21 | -2.00 | 2.16 | 2.12 | 2.18 | 0.666 | 1.617 | 160.65 | 50.6 |
| 9.9 | -2.27 | -2.16 | -1.97 | 2.07 | 2.04 | 2.10 | 0.648 | 1.597 | 160.29 | 50.8 |
| 10.0 | -2.22 | -2.10 | -1.92 | 1.97 | 1.97 | 2.03 | 0.632 | 1.574 | 159.54 | 50.8 |
| 10.1 | -2.15 | -2.04 | -1.87 | 1.88 | 1.90 | 1.98 | 0.620 | 1.551 | 158.74 | 50.7 |
| 10.2 | -2.08 | -1.98 | -1.84 | 1.82 | 1.85 | 1.94 | 0.610 | 1.530 | 158.14 | 50.5 |
| 10.5 | -1.86 | -1.84 | -1.75 | 1.63 | 1.72 | 1.73 | 0.577 | 1.467 | 156.10 | 50.3 |
| 11.0 | -1.62 | -1.60 | -1.46 | 1.49 | 1.45 | 1.50 | 0.543 | 1.363 | 151.98 | 48.7 |
| 11.5 | -1.39 | -1.40 | -1.33 | 1.33 | 1.30 | 1.34 | 0.518 | 1.282 | 149.39 | 47.5 |
| 12.0 | -1.28 | -1.22 | -1.12 | 1.24 | 1.14 | 1.20 | 0.495 | 1.206 | 146.66 | 46.3 |
| 12.5 | -1.14 | -1.04 | -1.00 | 1.04 | 1.00 | 1.06 | 0.459 | 1.127 | 142.85 | 46.0 |
| 13.0 | -0.92 | -0.87 | -0.83 | 0.90 | 0.90 | 0.92 | 0.439 | 1.033 | 136.11 | 44.1 |
| 13.5 | -0.79 | -0.72 | -0.68 | 0.83 | 0.79 | 0.86 | 0.432 | 0.956 | 130.79 | 41.7 |
| 14.0 | -0.66 | -0.56 | -0.57 | 0.77 | 0.75 | 0.79 | 0.433 | 0.886 | 125.66 | 38.9 |
| 14.5 | -0.53 | -0.46 | -0.43 | 0.71 | 0.67 | 0.69 | 0.426 | 0.809 | 118.95 | 36.6 |
| 15.0 | -0.38 | -0.29 | -0.28 | 0.64 | 0.66 | 0.66 | 0.454 | 0.723 | 109.92 | 31.1 |
| 15.5 | -0.30 | -0.23 | -0.18 | 0.69 | 0.70 | 0.72 | 0.502 | 0.698 | 109.73 | 26.9 |
| 16.0 | -0.25 | -0.20 | -0.17 | 0.64 | 0.67 | 0.70 | 0.496 | 0.673 | 109.13 | 26.3 |
| 16.5 | -0.19 | -0.14 | -0.12 | 0.59 | 0.61 | 0.67 | 0.496 | 0.631 | 105.46 | 24.8 |
| 17.0 | -0.12 | -0.07 | -0.08 | 0.57 | 0.62 | 0.64 | 0.513 | 0.595 | 102.56 | 22.4 |
| 17.5 | -0.07 | -0.06 | -0.04 | 0.55 | 0.57 | 0.61 | 0.514 | 0.565 | 100.19 | 21.3 |
| 18.0 | -0.02 | 0.01 | -0.01 | 0.54 | 0.53 | 0.58 | 0.520 | 0.527 | 96.13 | 19.6 |
| 18.5 | 0.02 | 0.04 | 0.02 | 0.51 | 0.55 | 0.55 | 0.529 | 0.505 | 94.77 | 18.4 |
| 19.0 | 0.07 | 0.07 | 0.07 | 0.48 | 0.50 | 0.51 | 0.532 | 0.466 | 89.69 | 17.0 |
| 19.5 | 0.10 | 0.11 | 0.10 | 0.47 | 0.47 | 0.48 | 0.542 | 0.438 | 86.53 | 15.6 |
| 20.0 | 0.14 | 0.15 | 0.14 | 0.45 | 0.45 | 0.46 | 0.557 | 0.409 | 82.97 | 14.1 |
| 20.5 | 0.17 | 0.18 | 0.18 | 0.46 | 0.46 | 0.45 | 0.576 | 0.395 | 82.10 | 12.7 |
| 21.0 | 0.18 | 0.20 | 0.20 | 0.44 | 0.43 | 0.45 | 0.580 | 0.380 | 80.84 | 12.2 |
| 21.5 | 0.20 | 0.21 | 0.22 | 0.41 | 0.42 | 0.43 | 0.582 | 0.362 | 78.98 | 11.6 |

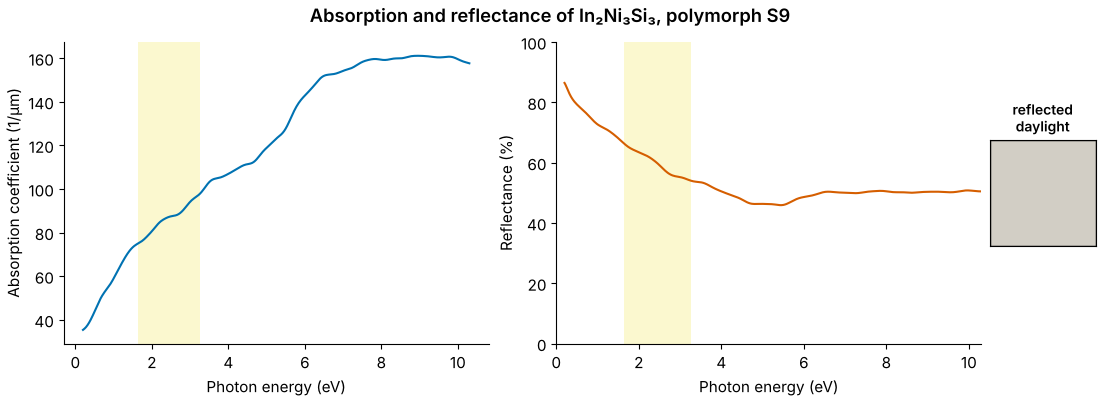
The absorption coefficient of the mean permittivity (left), and the reflectance face on as a mean over polarisations, smoothed by 0.05 eV (middle). Yellow marks the visible range. The square is the colour of reflected daylight.

Reflected daylight has the CIELAB coordinates L* 83, a* 0, b* 5, which is light grey.

#### Energy loss and films

A fast electron loses energy in proportion to −Im(1/ε), which peaks at a plasmon, where ε₁ passes through zero. A peak at which ε₁ stays far from zero comes from transitions between bands, and the main plasmon can lie above the range shown. Local fields, which are left out, move such peaks.

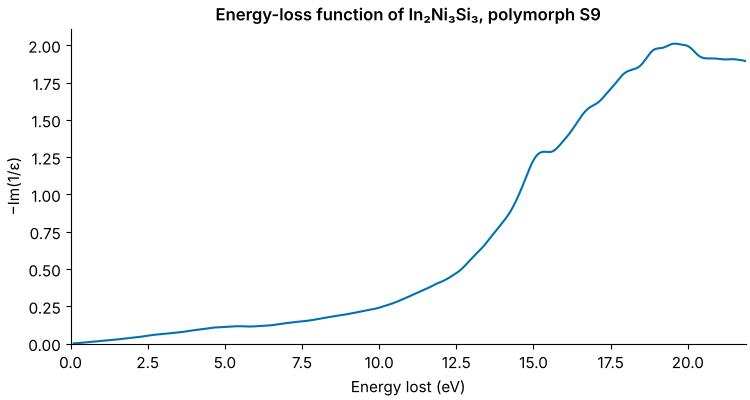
The loss function of the mean permittivity, as fast electrons would see it at small angles, smoothed by 0.1 eV.

A free-standing film of thickness d passes the share |(1 − r²) e^(iδ) / (1 − r² e^(2iδ))|² of the light, with r = (√ε − 1)/(√ε + 1) and δ = 2π √ε d/λ. The table gives it in %, for the mean permittivity.

| Wavelength (nm) | 5 nm | 20 nm | 50 nm |
| --- | --- | --- | --- |
| 193 | 39.8 | 4.4 | 0.1 |
| 248 | 41.7 | 6.8 | 0.2 |
| 355 | 40.8 | 7.2 | 0.4 |
| 405 | 41.0 | 7.7 | 0.5 |
| 486 | 41.6 | 8.1 | 0.6 |
| 589 | 39.1 | 7.4 | 0.7 |
| 656 | 39.0 | 7.5 | 0.7 |
| 1064 | 35.2 | 6.6 | 0.9 |
| 1550 | 35.6 | 6.8 | 1.1 |
| 2500 | 34.6 | 6.6 | 1.2 |

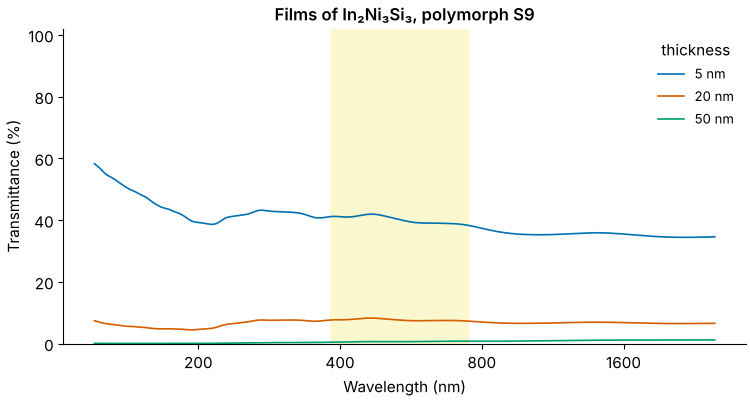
The transmittance of free-standing films of fine grains. Yellow marks the visible range.

#### Error bars

Each value was found again on each mesh alone. Its error bar is their standard deviation. The meshes are close to each other, so that covers only part of the sampling's error, and not the smearing, the functional or the assumed damping.

|  | Value | 8×6×2 | 8×7×3 | 9×7×3 | ± |
| --- | --- | --- | --- | --- | --- |
| Plasma edge along y, where ε₁ first rises through zero (eV) | 0.36 | 1.73 | 0.36 | 0.29 | 0.81 |
| Plasma edge along z, where ε₁ first rises through zero (eV) | 0.18 | 0.16 | 0.19 | 0.19 | 0.02 |
| Plasma energy of the free electrons, as a root mean square (eV) | 4.29 | 4.27 | 4.24 | 4.34 | 0.05 |
| Least principal plasma energy (eV) | 2.50 | 2.45 | 2.48 | 2.55 | 0.05 |
| Greatest principal plasma energy (eV) | 6.14 | 6.13 | 6.01 | 6.28 | 0.14 |
| Reflectance at 193 nm (%) | 50.1 | 50.1 | 50.0 | 50.1 | 0.1 |
| Reflectance at 450 nm (%) | 56.1 | 56.5 | 56.0 | 55.8 | 0.3 |
| Reflectance at 589 nm (%) | 62.9 | 63.0 | 62.8 | 62.8 | 0.1 |
| Reflectance at 1550 nm (%) | 75.4 | 75.2 | 75.3 | 75.6 | 0.2 |

#### Limits

The filling is smeared by 0.2 eV, which lowers the plasma energy of a band not much wider than that. The error bars don't cover it.

Along an axis with only two k-points symmetry can cancel the velocity, so VASP's plasma energy along it is probably too low, and a value near zero isn't a result.

n, k, α, the loss function and the films use the plain mean of ε, which is rough wherever ε₁ has unlike signs along the axes.

## Molecular dynamics of In2Ni3Si3, polymorph S9

Classical molecular dynamics in a learned interatomic potential, by velocity Verlet with stochastic rescaling of the velocities and of the cell, which sample the constant-temperature, constant-pressure ensemble. It asks whether the structure survives heat, where it melts, and how its atoms move. The nuclei are classical, which overstates the heat capacity and the expansion of light or stiffly bound atoms near room temperature, and understates their motion. The potential has no explicit electrons. The runs last tens of picoseconds in small boxes, so surviving them shows that nothing happens quickly, and says nothing of slow decomposition.

### The box

Relaxed again in the learned potential, the cell has 16 atoms, with a = 3.759, b = 4.745 and c = 13.635 Å, α = 94.2°, β = 97.9° and γ = 90.0°. Its volume is 15.011 Å³ per atom, 0.3% less than in r²SCAN+rVV10. This is the smallest cell with its shortest edges, and all directions below refer to it.

| Atom | Element | x | y | z |
| --- | --- | --- | --- | --- |
| 1 | Si | 0.0027 | 0.8007 | 0.0053 |
| 2 | Si | 0.0548 | 0.3241 | 0.1096 |
| 3 | Si | 0.6046 | 0.8146 | 0.2091 |
| 4 | Si | 0.4503 | 0.2477 | 0.9005 |
| 5 | Si | 0.9116 | 0.5245 | 0.8232 |
| 6 | Si | 0.1469 | 0.1200 | 0.2938 |
| 7 | Ni | 0.4454 | 0.7496 | 0.8907 |
| 8 | Ni | 0.6113 | 0.3135 | 0.2225 |
| 9 | Ni | 0.5283 | 0.0496 | 0.0566 |
| 10 | Ni | 0.5275 | 0.5482 | 0.0550 |
| 11 | Ni | 0.1433 | 0.6346 | 0.2866 |
| 12 | Ni | 0.9073 | 0.0397 | 0.8146 |
| 13 | In | 0.2391 | 0.9252 | 0.4782 |
| 14 | In | 0.8148 | 0.2703 | 0.6297 |
| 15 | In | 0.3443 | 0.7792 | 0.6886 |
| 16 | In | 0.7105 | 0.4542 | 0.4210 |

It was repeated 4×3×2 times, which gives 384 atoms and a box 14.2 Å wide at its narrowest. The time step was 3 fs, set by the lightest atom.

### Heating until it flows

Three independent runs began at 100 K and were heated at 20 K/ps at zero pressure, with the cell free to change size and shape. The first run's table has every element. Each row is a mean over 2 ps. An element's order is the projection of its 20 strongest Bragg amplitudes on those of the crystal at rest, Re Σ F(hkl) F₀(hkl)* / Σ |F₀(hkl)|². Vibration lowers it gently, and melting takes it to 0. Its move is the mean squared shift, in Å², of its atoms' mean positions since two rows before. The order counts as lost from where its mean over the atoms stays under 0.25, which sliding layers or turning groups can bring about too. The box flows from where every element's move stays over 1.5 Å².

| T (K) | Enthalpy (meV/atom) | V (Å³/atom) | Si order | Ni order | In order | Mean order | Si move | Ni move | In move |
| --- | --- | --- | --- | --- | --- | --- | --- | --- | --- |
| 120 | 0.0 | 15.092 | 0.99 | 0.99 | 0.98 | 0.99 | 0.00 | 0.00 | 0.00 |
| 160 | 10.3 | 15.140 | 0.98 | 0.98 | 0.97 | 0.98 | 0.00 | 0.00 | 0.00 |
| 199 | 20.7 | 15.157 | 0.98 | 0.98 | 0.96 | 0.97 | 0.00 | 0.00 | 0.00 |
| 239 | 31.1 | 15.191 | 0.98 | 0.97 | 0.96 | 0.97 | 0.00 | 0.00 | 0.00 |
| 279 | 43.0 | 15.229 | 0.97 | 0.96 | 0.95 | 0.96 | 0.00 | 0.00 | 0.00 |
| 319 | 52.1 | 15.281 | 0.97 | 0.96 | 0.94 | 0.96 | 0.00 | 0.00 | 0.01 |
| 358 | 64.1 | 15.288 | 0.96 | 0.95 | 0.93 | 0.95 | 0.00 | 0.00 | 0.01 |
| 398 | 72.8 | 15.341 | 0.96 | 0.95 | 0.92 | 0.95 | 0.00 | 0.00 | 0.01 |
| 438 | 83.9 | 15.424 | 0.95 | 0.94 | 0.92 | 0.94 | 0.00 | 0.00 | 0.00 |
| 478 | 97.7 | 15.480 | 0.95 | 0.93 | 0.89 | 0.93 | 0.00 | 0.00 | 0.01 |
| 518 | 107.1 | 15.505 | 0.91 | 0.89 | 0.88 | 0.89 | 0.02 | 0.02 | 0.02 |
| 557 | 118.9 | 15.641 | 0.50 | 0.48 | 0.64 | 0.52 | 0.40 | 0.40 | 0.30 |
| 597 | 129.8 | 15.761 | 0.26 | 0.23 | 0.43 | 0.29 | 0.50 | 0.51 | 0.49 |
| 637 | 145.8 | 15.801 | 0.12 | 0.10 | 0.27 | 0.15 | 0.12 | 0.12 | 0.27 |
| 677 | 155.4 | 15.881 | 0.04 | 0.01 | 0.14 | 0.06 | 0.19 | 0.19 | 0.32 |
| 716 | 158.3 | 15.897 | 0.09 | 0.06 | 0.16 | 0.09 | 0.12 | 0.12 | 0.12 |
| 756 | 173.1 | 15.907 | 0.08 | 0.05 | 0.18 | 0.10 | 0.12 | 0.12 | 0.09 |
| 796 | 188.7 | 16.073 | 0.16 | 0.13 | 0.26 | 0.18 | 0.13 | 0.13 | 0.14 |
| 836 | 210.1 | 16.142 | 0.12 | 0.09 | 0.19 | 0.13 | 0.05 | 0.05 | 0.08 |
| 876 | 216.3 | 16.116 | 0.08 | 0.04 | 0.17 | 0.09 | 0.15 | 0.16 | 0.12 |
| 915 | 229.6 | 16.155 | 0.18 | 0.14 | 0.21 | 0.17 | 0.01 | 0.01 | 0.45 |
| 955 | 242.0 | 16.236 | 0.17 | 0.13 | 0.19 | 0.16 | 0.08 | 0.11 | 0.74 |
| 995 | 246.7 | 16.200 | 0.17 | 0.13 | 0.21 | 0.16 | 0.02 | 0.05 | 0.46 |
| 1035 | 265.6 | 16.197 | 0.21 | 0.16 | 0.29 | 0.21 | 0.02 | 0.07 | 0.15 |
| 1074 | 276.3 | 16.337 | 0.23 | 0.20 | 0.25 | 0.22 | 0.04 | 0.09 | 0.16 |
| 1114 | 286.8 | 16.491 | 0.16 | 0.12 | 0.11 | 0.13 | 0.25 | 0.29 | 1.44 |
| 1154 | 311.1 | 16.623 | 0.16 | 0.12 | 0.10 | 0.13 | 0.05 | 0.10 | 3.44 |
| 1194 | 318.7 | 16.645 | 0.16 | 0.10 | 0.11 | 0.13 | 0.45 | 0.47 | 3.33 |
| 1234 | 326.4 | 16.660 | 0.17 | 0.10 | 0.12 | 0.13 | 0.27 | 0.31 | 5.53 |
| 1273 | 347.2 | 16.670 | 0.14 | 0.10 | 0.10 | 0.11 | 0.63 | 0.71 | 6.48 |
| 1313 | 357.7 | 16.711 | 0.12 | 0.09 | 0.11 | 0.11 | 0.15 | 0.20 | 6.03 |
| 1353 | 381.1 | 16.852 | 0.07 | 0.03 | 0.08 | 0.06 | 0.47 | 0.54 | 4.76 |
| 1393 | 388.9 | 16.803 | 0.15 | 0.10 | 0.09 | 0.12 | 0.29 | 0.41 | 4.86 |
| 1433 | 421.0 | 17.209 | 0.19 | 0.16 | 0.13 | 0.16 | 0.30 | 0.32 | 6.24 |
| 1472 | 431.8 | 17.200 | 0.12 | 0.08 | 0.08 | 0.09 | 1.08 | 1.10 | 7.06 |
| 1512 | 463.6 | 17.327 | -0.01 | -0.04 | 0.05 | 0.00 | 0.36 | 0.64 | 11.31 |
| 1552 | 500.9 | 17.163 | 0.10 | 0.06 | 0.06 | 0.07 | 1.53 | 2.03 | 13.12 |
| 1592 | 553.9 | 17.249 | 0.02 | 0.00 | 0.08 | 0.03 | 3.98 | 3.94 | 15.06 |
| 1631 | 590.5 | 17.396 | 0.00 | 0.01 | 0.05 | 0.02 | 6.81 | 6.94 | 11.64 |
| 1671 | 616.6 | 17.396 | 0.00 | 0.01 | 0.05 | 0.02 | 10.28 | 9.94 | 11.82 |
| 1711 | 637.7 | 17.498 | 0.01 | 0.01 | 0.02 | 0.01 | 10.36 | 11.07 | 12.63 |

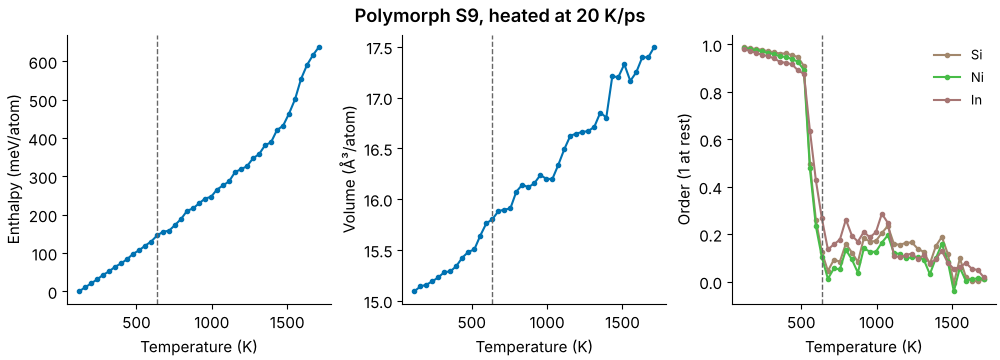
The enthalpy (from the first point), volume and each element's order as polymorph S9 is heated at 20 K/ps in the learned potential. The dashed line, at 637 K, is where the order's mean over the atoms falls under 0.25 for good.

Heated at 20 K/ps, the crystal lost its order at about 637 K, and all its atoms flowed from about 1552 K.

Another run, with the order's mean over the atoms, and the least move among the elements:

| T (K) | Enthalpy (meV/atom) | V (Å³/atom) | Mean order | Move |
| --- | --- | --- | --- | --- |
| 120 | 0.0 | 15.106 | 0.99 | 0.00 |
| 160 | 9.9 | 15.131 | 0.98 | 0.00 |
| 199 | 20.0 | 15.157 | 0.98 | 0.00 |
| 239 | 31.3 | 15.222 | 0.97 | 0.00 |
| 279 | 40.4 | 15.224 | 0.97 | 0.00 |
| 319 | 55.0 | 15.292 | 0.96 | 0.00 |
| 358 | 63.2 | 15.341 | 0.94 | 0.01 |
| 398 | 75.8 | 15.382 | 0.93 | 0.02 |
| 438 | 87.2 | 15.374 | 0.93 | 0.01 |
| 478 | 97.5 | 15.489 | 0.92 | 0.04 |
| 518 | 107.6 | 15.504 | 0.88 | 0.05 |
| 557 | 120.1 | 15.457 | 0.92 | 0.01 |
| 597 | 131.2 | 15.565 | 0.90 | 0.06 |
| 637 | 136.1 | 15.581 | 0.89 | 0.02 |
| 677 | 151.6 | 15.691 | 0.83 | 0.03 |
| 716 | 161.3 | 15.756 | 0.57 | 0.19 |
| 756 | 172.5 | 15.867 | 0.32 | 0.34 |
| 796 | 192.3 | 16.014 | 0.04 | 0.33 |
| 836 | 197.1 | 15.957 | 0.21 | 0.03 |
| 876 | 207.2 | 16.024 | 0.12 | 0.03 |
| 915 | 229.0 | 16.127 | 0.11 | 0.09 |
| 955 | 248.1 | 16.317 | 0.16 | 0.03 |
| 995 | 250.2 | 16.208 | 0.12 | 0.10 |
| 1035 | 253.4 | 16.164 | 0.17 | 0.10 |
| 1074 | 283.9 | 16.350 | 0.21 | 0.13 |
| 1114 | 281.8 | 16.438 | 0.17 | 0.01 |
| 1154 | 290.6 | 16.373 | 0.08 | 0.17 |
| 1194 | 315.3 | 16.449 | 0.22 | 0.02 |
| 1234 | 335.5 | 16.600 | 0.13 | 0.03 |
| 1273 | 343.1 | 16.714 | 0.19 | 0.03 |
| 1313 | 353.8 | 16.846 | 0.17 | 0.05 |
| 1353 | 402.7 | 16.945 | 0.15 | 0.53 |
| 1393 | 422.4 | 16.995 | 0.15 | 2.69 |
| 1433 | 445.7 | 17.138 | 0.08 | 1.00 |
| 1472 | 474.4 | 17.063 | 0.07 | 0.58 |
| 1512 | 528.7 | 17.178 | 0.05 | 2.33 |
| 1552 | 576.7 | 17.408 | 0.04 | 5.06 |
| 1592 | 577.8 | 17.395 | 0.04 | 6.61 |
| 1631 | 589.3 | 17.408 | 0.04 | 8.04 |
| 1671 | 608.2 | 17.571 | 0.03 | 10.46 |

Another run, with the order's mean over the atoms, and the least move among the elements:

| T (K) | Enthalpy (meV/atom) | V (Å³/atom) | Mean order | Move |
| --- | --- | --- | --- | --- |
| 120 | 0.0 | 15.089 | 0.99 | 0.00 |
| 160 | 10.2 | 15.136 | 0.98 | 0.00 |
| 199 | 21.8 | 15.164 | 0.98 | 0.00 |
| 239 | 33.4 | 15.212 | 0.97 | 0.00 |
| 279 | 41.9 | 15.221 | 0.97 | 0.00 |
| 319 | 53.8 | 15.285 | 0.96 | 0.00 |
| 358 | 62.9 | 15.335 | 0.95 | 0.00 |
| 398 | 73.3 | 15.310 | 0.95 | 0.00 |
| 438 | 89.6 | 15.412 | 0.93 | 0.00 |
| 478 | 97.8 | 15.442 | 0.90 | 0.02 |
| 518 | 102.8 | 15.484 | 0.91 | 0.03 |
| 557 | 114.9 | 15.532 | 0.91 | 0.00 |
| 597 | 127.3 | 15.618 | 0.77 | 0.18 |
| 637 | 142.5 | 15.719 | 0.33 | 0.45 |
| 677 | 146.9 | 15.832 | 0.03 | 0.61 |
| 716 | 166.4 | 15.949 | 0.17 | 0.07 |
| 756 | 170.6 | 15.914 | 0.19 | 0.06 |
| 796 | 193.6 | 15.934 | 0.00 | 0.16 |
| 836 | 199.4 | 16.014 | 0.25 | 0.03 |
| 876 | 213.4 | 16.135 | 0.05 | 0.01 |
| 915 | 226.8 | 16.170 | 0.11 | 0.03 |
| 955 | 238.6 | 16.148 | 0.20 | 0.17 |
| 995 | 247.9 | 16.113 | 0.19 | 0.09 |
| 1035 | 254.5 | 16.210 | 0.16 | 0.45 |
| 1074 | 280.1 | 16.318 | 0.17 | 0.10 |
| 1114 | 300.1 | 16.466 | 0.15 | 0.28 |
| 1154 | 305.3 | 16.451 | 0.13 | 0.05 |
| 1194 | 307.2 | 16.552 | 0.19 | 0.02 |
| 1234 | 322.1 | 16.597 | 0.15 | 0.03 |
| 1273 | 337.6 | 16.651 | 0.26 | 0.06 |
| 1313 | 357.1 | 16.782 | 0.14 | 0.02 |
| 1353 | 379.1 | 16.735 | 0.16 | 0.15 |
| 1393 | 389.5 | 16.972 | 0.05 | 1.20 |
| 1433 | 430.0 | 17.116 | 0.02 | 0.72 |
| 1472 | 436.7 | 17.157 | 0.01 | 0.26 |
| 1512 | 463.7 | 17.146 | -0.01 | 0.40 |
| 1552 | 540.8 | 17.195 | 0.01 | 1.90 |
| 1592 | 573.2 | 17.235 | 0.03 | 5.08 |
| 1631 | 588.5 | 17.147 | 0.03 | 7.25 |
| 1671 | 607.0 | 17.371 | 0.03 | 9.00 |
| 1711 | 620.0 | 17.411 | 0.04 | 10.70 |

Read in the same way, the runs give:

| Run | Order lost (K) | Flows (K) |
| --- | --- | --- |
| 1 | 637 | 1552 |
| 2 | 796 | 1512 |
| 3 | 1313 | 1552 |

Over 3 independent heating runs the order was lost at 915 ± 204 K. That error is the runs' scatter, and leaves out the potential's own. It is the standard error of the mean, or half the step between rows if that is larger.

It lost its order well before it flowed. So there is no melting point, and the heating gives only an upper bound on where this structure survives.

### Runs at fixed temperatures

Independent runs began from the crystal at rest. Each settled for 10 ps and was measured for 20 ps at zero pressure, and then ran for 20 ps in its mean cell with a weak thermostat, so that the vibrations are undisturbed. The temperatures were chosen from the runs above. The enthalpy is measured from the crystal at rest, and errors are from five blocks.

| T set (K) | T found (K) | Enthalpy (meV/atom) | V (Å³/atom) | a (Å) | b (Å) | c (Å) | α (°) | β (°) | γ (°) |
| --- | --- | --- | --- | --- | --- | --- | --- | --- | --- |
| 300 | 301 | 79.3 ± 0.8 | 15.262 ± 0.005 | 3.779 ± 0.002 | 4.758 ± 0.002 | 13.754 ± 0.007 | 94.11 ± 0.07 | 98.01 ± 0.17 | 90.00 ± 0.05 |
| 450 | 455 | 122.8 ± 1.2 | 15.567 ± 0.022 | 3.780 ± 0.003 | 4.744 ± 0.005 | 14.083 ± 0.031 | 94.22 ± 0.26 | 98.46 ± 0.17 | 89.98 ± 0.04 |
| 575 | 573 | 157.1 ± 1.5 | 15.774 ± 0.023 | 3.784 ± 0.002 | 4.738 ± 0.003 | 14.206 ± 0.026 | 91.33 ± 0.42 | 97.46 ± 0.28 | 90.03 ± 0.07 |
| 700 | 693 | 190.8 ± 0.8 | 15.906 ± 0.018 | 3.790 ± 0.003 | 4.748 ± 0.005 | 14.278 ± 0.034 | 91.40 ± 0.51 | 97.64 ± 0.22 | 90.04 ± 0.05 |
| 850 | 849 | 236.3 ± 0.5 | 16.096 ± 0.009 | 3.798 ± 0.003 | 4.755 ± 0.004 | 14.408 ± 0.014 | 90.34 ± 0.81 | 97.89 ± 0.35 | 90.07 ± 0.09 |

A run that is still changing shows a drift. These are successive tenths of each measured stretch, as the enthalpy in meV per atom and V in Å³ per atom.

| Tenth | 300 K | 450 K | 575 K | 700 K | 850 K |
| --- | --- | --- | --- | --- | --- |
| 1 | 81.9, 15.274 | 121.7, 15.464 | 154.5, 15.800 | 198.2, 15.975 | 236.1, 16.119 |
| 2 | 79.4, 15.255 | 121.2, 15.531 | 157.5, 15.809 | 186.3, 15.918 | 235.0, 16.131 |
| 3 | 77.5, 15.263 | 119.0, 15.553 | 158.6, 15.739 | 184.4, 15.925 | 235.1, 16.075 |
| 4 | 79.4, 15.296 | 118.5, 15.542 | 162.2, 15.731 | 193.4, 15.958 | 238.9, 16.131 |
| 5 | 80.3, 15.236 | 121.1, 15.494 | 152.1, 15.665 | 189.1, 15.858 | 238.3, 16.067 |
| 6 | 79.1, 15.272 | 128.3, 15.625 | 155.5, 15.752 | 188.7, 15.873 | 232.0, 16.094 |
| 7 | 80.0, 15.267 | 125.4, 15.572 | 154.9, 15.797 | 190.5, 15.812 | 239.1, 16.108 |
| 8 | 82.0, 15.261 | 123.7, 15.653 | 153.6, 15.774 | 193.3, 15.919 | 236.8, 16.092 |
| 9 | 76.6, 15.234 | 123.5, 15.610 | 161.9, 15.859 | 191.5, 15.917 | 235.1, 16.050 |
| 10 | 77.2, 15.262 | 125.9, 15.626 | 160.0, 15.817 | 192.4, 15.904 | 237.0, 16.096 |

Straight lines were put through the runs at 300 and 450 K. They take the two coldest runs, and further ones for as long as the framework stands, no element diffuses and the relaxed frame stays within 3 meV per atom of the coldest's (below). A line's slope is Σ (T − T̄) y / Σ (T − T̄)², where T is the temperature found and Σ (T − T̄)² = 11858 K². With y = ln V, the volume's expansion is 1.523/11858 = 128 ± 10 × 10⁻⁶/K. The same for a, b and c gives 2 ± 6, -19 ± 7 and 153 ± 15 × 10⁻⁶/K. With y the enthalpy in meV, the heat capacity is 3349/11858 = 0.2824 meV/K per atom, or 3.28 ± 0.11 k. The errors are from the blocks' errors, or from the points' scatter about the line where that is larger. These are means over that range with classical nuclei, and a classical harmonic crystal has exactly 3 k.

### Whether it survives

The last frame of each run was relaxed at 0 K, cell and all. A crystal that only vibrated returns to its starting energy, one that gathered defects ends above it, and an end below it is a lower structure or distortion that this box can hold. The framework counts as standing if the order's mean over the atoms is over 0.2 and some element's is over 0.3.

| T (K) | Si order | Ni order | In order | Mean order | Relaxed energy (meV/atom) | Relaxed V (Å³/atom) | Atoms off their sites |
| --- | --- | --- | --- | --- | --- | --- | --- |
| 300 | 0.97 | 0.96 | 0.95 | 0.96 | 0.0 | 15.011 | 0 |
| 450 | 0.54 | 0.52 | 0.68 | 0.57 | 0.0 | 15.011 | 0 |
| 575 | 0.07 | 0.04 | 0.18 | 0.09 | 3.6 | 15.209 | 144 Si, 144 Ni, 96 In |
| 700 | 0.06 | 0.03 | 0.17 | 0.08 | 3.6 | 15.209 | 144 Si, 144 Ni, 96 In |
| 850 | 0.15 | 0.11 | 0.22 | 0.15 | 3.6 | 15.216 | 144 Si, 144 Ni, 96 In |

The framework stood for 50 ps at 300 and 450 K. It lost most or all of its order at 575, 700 and 850 K, whether by melting, by groups that turn or slide, or by a change of structure. Relaxed at 0 K, the last frame from 300 and 450 K returned to the starting structure. That from 700 K ended 3.6 meV per atom above the starting structure, with 384 atoms more than 0.7 Å from any starting site of their element, and 575 and 850 K gave a higher state too. No element's own diffusion was resolved while the framework stood.

Lost order needn't be melting: an element whose atoms stay, or that keeps a reflection well above chance (2/√atoms), is still ordered, as when groups turn or layers or chains slide. Its size is the Bragg amplitude per atom, at most 1, over three frames from the last fifth of the run, and only reflections over chance or 0.5 at rest are searched.

| T (K) | element | atoms | beyond 2 Å | beyond 6 Å | its strongest reflection | at rest | at the end | chance can give |
| --- | --- | --- | --- | --- | --- | --- | --- | --- |
| 575 | Si | 144 | 0 | 0 | 2 0 -1 | 1.00 | 0.92 | 0.17 |
| 575 | Ni | 144 | 0 | 0 | 2 0 -1 | 1.00 | 0.91 | 0.17 |
| 575 | In | 96 | 0 | 0 | 0 0 1 | 0.78 | 0.76 | 0.20 |
| 700 | Si | 144 | 0 | 0 | 2 0 -1 | 1.00 | 0.91 | 0.17 |
| 700 | Ni | 144 | 0 | 0 | 2 0 -1 | 1.00 | 0.90 | 0.17 |
| 700 | In | 96 | 0 | 0 | 0 2 0 | 0.50 | 0.77 | 0.20 |
| 850 | Si | 144 | 0 | 0 | 2 0 -1 | 1.00 | 0.90 | 0.17 |
| 850 | Ni | 144 | 0 | 0 | 2 0 -1 | 1.00 | 0.89 | 0.17 |
| 850 | In | 96 | 0 | 0 | 0 0 1 | 0.78 | 0.75 | 0.20 |

### Thermal motion

The atoms' paths were followed over the last 40 ps of each run.

The mean squared displacement of Si, in Å²:

| Time (ps) | 300 K | 450 K | 575 K | 700 K | 850 K |
| --- | --- | --- | --- | --- | --- |
| 0.05 | 0.036 | 0.057 | 0.075 | 0.092 | 0.112 |
| 0.10 | 0.037 | 0.062 | 0.088 | 0.112 | 0.142 |
| 0.15 | 0.041 | 0.070 | 0.101 | 0.128 | 0.163 |
| 0.26 | 0.042 | 0.075 | 0.114 | 0.145 | 0.189 |
| 0.46 | 0.041 | 0.079 | 0.122 | 0.162 | 0.211 |
| 0.77 | 0.047 | 0.077 | 0.137 | 0.174 | 0.220 |
| 1.33 | 0.053 | 0.091 | 0.158 | 0.215 | 0.259 |
| 2.29 | 0.049 | 0.099 | 0.193 | 0.244 | 0.259 |
| 3.98 | 0.042 | 0.102 | 0.194 | 0.228 | 0.241 |
| 6.02 | 0.047 | 0.107 | 0.175 | 0.240 | 0.256 |
| 8.01 | 0.050 | 0.117 | 0.182 | 0.256 | 0.282 |
| 10.00 | 0.042 | 0.116 | 0.190 | 0.233 | 0.227 |
| 11.98 | 0.054 | 0.146 | 0.178 | 0.254 | 0.256 |
| 13.97 | 0.042 | 0.145 | 0.184 | 0.221 | 0.287 |
| 16.01 | 0.053 | 0.132 | 0.177 | 0.241 | 0.230 |

The mean squared displacement of Ni, in Å²:

| Time (ps) | 300 K | 450 K | 575 K | 700 K | 850 K |
| --- | --- | --- | --- | --- | --- |
| 0.05 | 0.024 | 0.039 | 0.051 | 0.062 | 0.075 |
| 0.10 | 0.050 | 0.080 | 0.107 | 0.133 | 0.164 |
| 0.15 | 0.056 | 0.092 | 0.128 | 0.161 | 0.202 |
| 0.26 | 0.049 | 0.083 | 0.123 | 0.160 | 0.208 |
| 0.46 | 0.048 | 0.087 | 0.132 | 0.175 | 0.227 |
| 0.77 | 0.053 | 0.087 | 0.149 | 0.191 | 0.240 |
| 1.33 | 0.059 | 0.099 | 0.171 | 0.231 | 0.280 |
| 2.29 | 0.055 | 0.109 | 0.203 | 0.257 | 0.278 |
| 3.98 | 0.048 | 0.109 | 0.204 | 0.240 | 0.260 |
| 6.02 | 0.054 | 0.117 | 0.188 | 0.252 | 0.281 |
| 8.01 | 0.055 | 0.125 | 0.189 | 0.269 | 0.307 |
| 10.00 | 0.048 | 0.125 | 0.202 | 0.245 | 0.250 |
| 11.98 | 0.061 | 0.160 | 0.192 | 0.270 | 0.284 |
| 13.97 | 0.048 | 0.152 | 0.193 | 0.235 | 0.308 |
| 16.01 | 0.057 | 0.141 | 0.182 | 0.256 | 0.258 |

The mean squared displacement of In, in Å²:

| Time (ps) | 300 K | 450 K | 575 K | 700 K | 850 K |
| --- | --- | --- | --- | --- | --- |
| 0.05 | 0.016 | 0.026 | 0.035 | 0.043 | 0.053 |
| 0.10 | 0.050 | 0.083 | 0.117 | 0.142 | 0.176 |
| 0.15 | 0.083 | 0.142 | 0.207 | 0.250 | 0.315 |
| 0.26 | 0.112 | 0.217 | 0.332 | 0.405 | 0.526 |
| 0.46 | 0.115 | 0.265 | 0.433 | 0.538 | 0.739 |
| 0.77 | 0.092 | 0.231 | 0.438 | 0.539 | 0.791 |
| 1.33 | 0.100 | 0.216 | 0.409 | 0.521 | 0.744 |
| 2.29 | 0.087 | 0.243 | 0.436 | 0.547 | 0.740 |
| 3.98 | 0.100 | 0.251 | 0.429 | 0.557 | 0.739 |
| 6.02 | 0.094 | 0.265 | 0.435 | 0.554 | 0.729 |
| 8.01 | 0.097 | 0.292 | 0.442 | 0.565 | 0.762 |
| 10.00 | 0.098 | 0.289 | 0.422 | 0.563 | 0.743 |
| 11.98 | 0.103 | 0.302 | 0.438 | 0.570 | 0.767 |
| 13.97 | 0.090 | 0.313 | 0.452 | 0.504 | 0.783 |
| 16.01 | 0.099 | 0.284 | 0.405 | 0.588 | 0.713 |

U is the variance of an atom's position along one direction, for the atoms that kept to one site, with their mean position over each picosecond within 1 Å of it, and B = 8π²U is the thermal factor that diffraction would measure. Their errors are from the scatter among copies of one site, and from how far the run was off its temperature, and are doubled, since the copies don't move independently. The counts and the furthest move compare an atom's mean position in the last picosecond with that in the first, so they leave out vibration and fast turning. D is a sixth of the slope of the mean squared displacement, between a tenth and four tenths of the run. It is resolved if it's over three times its error, from resampling the atoms, and ten atoms went beyond 2 Å, or if it's over twice its error and five went beyond 6 Å. The element then diffuses if two went beyond 6 Å, and otherwise D is an upper limit. Short of that, it changes place if any atom went beyond 2 Å, and strays if over a quarter of its atoms didn't keep to one site. Otherwise it vibrates, off its site if half its atoms ended over 0.5 Å from any. The box counts as shifted if a fifth of every element went beyond 2 Å, or lay off its sites once relaxed (half, if that changed the energy by over 1.5 meV per atom). U and B are then upper limits, and only an element that went half as far again as any other gets a D. A run that lost its order gets no D, which would not be this crystal's.

| T (K) | Element | Atoms | Kept one site | Median from a site (Å) | U (Å²) | B (Å²) | Over 2 Å | Over 6 Å | Furthest (Å) | D (cm²/s) | Verdict |
| --- | --- | --- | --- | --- | --- | --- | --- | --- | --- | --- | --- |
| 300 | Si | 144 | 144 | 0.05 | 0.0078 ± 0.0001 | 0.61 ± 0.01 | 0 | 0 | 0.1 | not resolved | vibrates |
| 300 | Ni | 144 | 144 | 0.05 | 0.0088 ± 0.0001 | 0.70 ± 0.01 | 0 | 0 | 0.1 | not resolved | vibrates |
| 300 | In | 96 | 96 | 0.05 | 0.0158 ± 0.0003 | 1.25 ± 0.03 | 0 | 0 | 0.1 | not resolved | vibrates |
| 450 | Si | 144 | 135 | 0.70 | 0.0192 ± 0.0006 | 1.52 ± 0.05 | 0 | 0 | 0.5 | not resolved | vibrates off its site |
| 450 | Ni | 144 | 128 | 0.73 | 0.0203 ± 0.0006 | 1.61 ± 0.05 | 0 | 0 | 0.5 | not resolved | vibrates off its site |
| 450 | In | 96 | 53 | 0.66 | 0.0393 ± 0.0016 | 3.10 ± 0.13 | 0 | 0 | 1.0 | not resolved | strays |
| 575 | Si | 144 | 0 | 0.94 | none | none | 0 | 0 | 0.3 | not given | order lost |
| 575 | Ni | 144 | 0 | 0.94 | none | none | 0 | 0 | 0.3 | not given | order lost |
| 575 | In | 96 | 0 | 1.02 | none | none | 0 | 0 | 0.8 | not given | order lost |
| 700 | Si | 144 | 0 | 1.17 | none | none | 0 | 0 | 0.3 | not given | order lost |
| 700 | Ni | 144 | 0 | 1.18 | none | none | 0 | 0 | 0.3 | not given | order lost |
| 700 | In | 96 | 0 | 1.27 | none | none | 0 | 0 | 0.8 | not given | order lost |
| 850 | Si | 144 | 0 | 0.99 | none | none | 0 | 0 | 0.5 | not given | order lost |
| 850 | Ni | 144 | 0 | 1.00 | none | none | 0 | 0 | 0.5 | not given | order lost |
| 850 | In | 96 | 0 | 1.13 | none | none | 0 | 0 | 1.1 | not given | order lost |

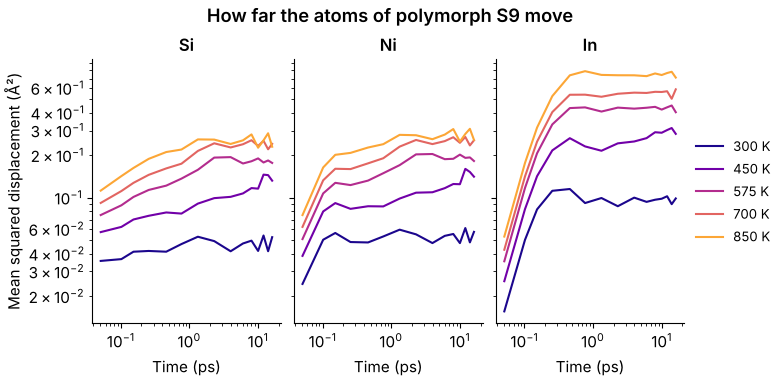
Each element's mean squared displacement against time in polymorph S9, with no defects put in. A level line is bounded motion, such as vibration or a group's turning, and one that keeps rising is hopping, diffusion or the sliding of layers or chains, or, in a run that lost its order, flow.

### Radial distributions

g(r) is the density of one element's atoms at a distance r from another's, over their mean density. It was gathered in the mean cell in steps of 0.05 Å, and is printed in steps of 0.1 Å from the first that isn't empty.

At 300 K:

| r (Å) | Si–Si | Si–Ni | Si–In | Ni–Ni | Ni–In | In–In |
| --- | --- | --- | --- | --- | --- | --- |
| 2.15 | 0 | 0.47 | 0 | 0 | 0 | 0 |
| 2.25 | 0 | 6.33 | 0 | 0.23 | 0 | 0 |
| 2.35 | 0.05 | 13.13 | 0 | 2.64 | 0 | 0 |
| 2.45 | 0.98 | 8.15 | 0 | 4.87 | 0.01 | 0 |
| 2.55 | 3.32 | 2.42 | 0.04 | 5.52 | 0.26 | 0 |
| 2.65 | 3.64 | 0.62 | 0.41 | 3.08 | 1.47 | 0.01 |
| 2.75 | 2.50 | 0.35 | 1.05 | 0.64 | 2.59 | 0.21 |
| 2.85 | 1.25 | 0.26 | 1.50 | 0.07 | 2.18 | 1.77 |
| 2.95 | 0.43 | 0.18 | 1.51 | 0 | 1.11 | 5.02 |
| 3.05 | 0.49 | 0.11 | 0.89 | 0 | 0.40 | 7.41 |
| 3.15 | 1.35 | 0.04 | 0.33 | 0 | 0.15 | 6.65 |
| 3.25 | 2.46 | 0.01 | 0.15 | 0.02 | 0.04 | 4.51 |
| 3.35 | 3.19 | 0.01 | 0.27 | 0.06 | 0 | 2.75 |
| 3.45 | 2.73 | 0.07 | 0.42 | 0.23 | 0 | 1.52 |
| 3.55 | 1.26 | 0.25 | 0.35 | 0.72 | 0 | 1.06 |
| 3.65 | 0.95 | 0.53 | 0.16 | 1.69 | 0 | 1.33 |
| 3.75 | 1.95 | 0.52 | 0.07 | 2.76 | 0 | 1.56 |
| 3.85 | 1.66 | 0.43 | 0.22 | 2.72 | 0 | 1.39 |
| 3.95 | 1.44 | 0.87 | 0.59 | 1.83 | 0.01 | 0.94 |
| 4.05 | 1.57 | 1.75 | 1.01 | 1.02 | 0.03 | 0.83 |
| 4.15 | 0.89 | 2.31 | 1.22 | 1.30 | 0.13 | 0.98 |
| 4.25 | 0.45 | 2.93 | 0.98 | 1.75 | 0.36 | 1.40 |
| 4.35 | 0.39 | 3.80 | 0.69 | 2.24 | 0.80 | 1.41 |
| 4.45 | 0.41 | 3.94 | 0.62 | 2.86 | 1.16 | 1.35 |
| 4.55 | 1.00 | 2.58 | 0.84 | 2.69 | 1.46 | 1.44 |
| 4.65 | 2.41 | 1.05 | 0.97 | 2.04 | 1.52 | 1.98 |
| 4.75 | 2.69 | 0.40 | 0.80 | 1.77 | 1.37 | 2.19 |
| 4.85 | 1.34 | 0.16 | 0.53 | 0.80 | 1.09 | 2.03 |
| 4.95 | 0.33 | 0.07 | 0.46 | 0.31 | 0.94 | 1.44 |
| 5.05 | 0.10 | 0.13 | 0.53 | 0.33 | 0.82 | 0.89 |
| 5.15 | 0.20 | 0.30 | 0.49 | 0.25 | 0.69 | 0.51 |
| 5.25 | 0.26 | 0.40 | 0.36 | 0.09 | 0.46 | 0.42 |
| 5.35 | 0.26 | 0.52 | 0.47 | 0.06 | 0.31 | 0.45 |
| 5.45 | 0.48 | 0.83 | 0.81 | 0.25 | 0.34 | 0.39 |
| 5.55 | 0.96 | 1.14 | 0.98 | 0.70 | 0.47 | 0.28 |
| 5.65 | 1.51 | 1.39 | 0.83 | 1.09 | 0.63 | 0.21 |
| 5.75 | 1.62 | 1.83 | 0.70 | 1.31 | 0.78 | 0.50 |
| 5.85 | 1.53 | 1.98 | 0.69 | 1.52 | 0.91 | 1.16 |
| 5.95 | 1.90 | 1.51 | 0.77 | 1.83 | 0.92 | 2.12 |

At 450 K:

| r (Å) | Si–Si | Si–Ni | Si–In | Ni–Ni | Ni–In | In–In |
| --- | --- | --- | --- | --- | --- | --- |
| 2.05 | 0 | 0.02 | 0 | 0 | 0 | 0 |
| 2.15 | 0 | 1.08 | 0 | 0.01 | 0 | 0 |
| 2.25 | 0 | 7.15 | 0 | 0.49 | 0 | 0 |
| 2.35 | 0.13 | 11.73 | 0 | 3.05 | 0 | 0 |
| 2.45 | 1.16 | 7.94 | 0 | 5.22 | 0.04 | 0 |
| 2.55 | 2.86 | 3.06 | 0.06 | 5.14 | 0.32 | 0 |
| 2.65 | 3.41 | 0.96 | 0.37 | 2.66 | 1.08 | 0.04 |
| 2.75 | 2.41 | 0.38 | 0.94 | 0.79 | 1.74 | 0.63 |
| 2.85 | 1.42 | 0.22 | 1.28 | 0.13 | 1.73 | 2.62 |
| 2.95 | 0.83 | 0.12 | 1.32 | 0.03 | 1.28 | 4.32 |
| 3.05 | 0.78 | 0.08 | 0.89 | 0.01 | 0.78 | 5.16 |
| 3.15 | 1.43 | 0.03 | 0.61 | 0.01 | 0.45 | 4.96 |
| 3.25 | 2.34 | 0.01 | 0.37 | 0.06 | 0.25 | 4.00 |
| 3.35 | 2.90 | 0.01 | 0.35 | 0.15 | 0.13 | 3.26 |
| 3.45 | 2.62 | 0.06 | 0.33 | 0.44 | 0.07 | 2.45 |
| 3.55 | 1.58 | 0.19 | 0.28 | 1.03 | 0.05 | 2.08 |
| 3.65 | 1.25 | 0.39 | 0.22 | 1.74 | 0.03 | 1.96 |
| 3.75 | 1.66 | 0.57 | 0.23 | 2.43 | 0.01 | 1.86 |
| 3.85 | 1.64 | 0.68 | 0.35 | 2.58 | 0.01 | 1.66 |
| 3.95 | 1.37 | 1.07 | 0.57 | 1.87 | 0.03 | 1.51 |
| 4.05 | 1.40 | 1.76 | 0.79 | 1.35 | 0.07 | 1.31 |
| 4.15 | 1.04 | 2.37 | 0.93 | 1.45 | 0.18 | 1.27 |
| 4.25 | 0.62 | 3.02 | 0.94 | 1.91 | 0.36 | 1.20 |
| 4.35 | 0.48 | 3.64 | 0.83 | 2.35 | 0.59 | 1.14 |
| 4.45 | 0.51 | 3.60 | 0.76 | 2.68 | 0.91 | 1.14 |
| 4.55 | 1.18 | 2.60 | 0.76 | 2.47 | 1.20 | 1.15 |
| 4.65 | 2.24 | 1.36 | 0.80 | 2.11 | 1.32 | 1.14 |
| 4.75 | 2.44 | 0.52 | 0.74 | 1.67 | 1.22 | 1.23 |
| 4.85 | 1.42 | 0.18 | 0.60 | 0.86 | 1.06 | 1.20 |
| 4.95 | 0.51 | 0.12 | 0.55 | 0.39 | 0.93 | 1.17 |
| 5.05 | 0.17 | 0.20 | 0.50 | 0.30 | 0.87 | 1.05 |
| 5.15 | 0.15 | 0.32 | 0.43 | 0.23 | 0.71 | 0.84 |
| 5.25 | 0.21 | 0.42 | 0.43 | 0.12 | 0.60 | 0.77 |
| 5.35 | 0.27 | 0.59 | 0.48 | 0.15 | 0.46 | 0.71 |
| 5.45 | 0.47 | 0.86 | 0.62 | 0.37 | 0.36 | 0.69 |
| 5.55 | 0.87 | 1.18 | 0.70 | 0.76 | 0.36 | 0.90 |
| 5.65 | 1.40 | 1.46 | 0.70 | 1.14 | 0.45 | 1.11 |
| 5.75 | 1.70 | 1.67 | 0.68 | 1.41 | 0.58 | 1.35 |
| 5.85 | 1.86 | 1.74 | 0.66 | 1.63 | 0.77 | 1.73 |
| 5.95 | 2.08 | 1.54 | 0.77 | 1.86 | 0.93 | 1.99 |

At 575 K:

| r (Å) | Si–Si | Si–Ni | Si–In | Ni–Ni | Ni–In | In–In |
| --- | --- | --- | --- | --- | --- | --- |
| 2.05 | 0 | 0.07 | 0 | 0 | 0 | 0 |
| 2.15 | 0 | 1.59 | 0 | 0.02 | 0 | 0 |
| 2.25 | 0.01 | 7.27 | 0 | 0.71 | 0 | 0 |
| 2.35 | 0.21 | 10.84 | 0 | 3.09 | 0.01 | 0 |
| 2.45 | 1.18 | 7.71 | 0.01 | 5.10 | 0.07 | 0 |
| 2.55 | 2.56 | 3.50 | 0.06 | 4.92 | 0.48 | 0 |
| 2.65 | 3.01 | 1.23 | 0.34 | 2.69 | 1.09 | 0.06 |
| 2.75 | 2.46 | 0.49 | 0.71 | 0.90 | 1.57 | 0.45 |
| 2.85 | 1.54 | 0.23 | 1.01 | 0.24 | 1.42 | 1.78 |
| 2.95 | 1.10 | 0.11 | 1.11 | 0.06 | 1.07 | 3.41 |
| 3.05 | 0.99 | 0.07 | 0.98 | 0.02 | 0.69 | 4.72 |
| 3.15 | 1.56 | 0.03 | 0.85 | 0.03 | 0.43 | 5.20 |
| 3.25 | 2.27 | 0.02 | 0.65 | 0.14 | 0.29 | 4.69 |
| 3.35 | 2.80 | 0.02 | 0.53 | 0.27 | 0.20 | 3.92 |
| 3.45 | 2.51 | 0.05 | 0.41 | 0.59 | 0.18 | 3.22 |
| 3.55 | 1.72 | 0.14 | 0.34 | 1.07 | 0.12 | 2.77 |
| 3.65 | 1.38 | 0.31 | 0.26 | 1.73 | 0.10 | 2.41 |
| 3.75 | 1.64 | 0.54 | 0.31 | 2.27 | 0.05 | 1.97 |
| 3.85 | 1.46 | 0.77 | 0.39 | 2.37 | 0.06 | 1.72 |
| 3.95 | 1.31 | 1.21 | 0.52 | 2.02 | 0.06 | 1.38 |
| 4.05 | 1.31 | 1.83 | 0.61 | 1.51 | 0.11 | 1.07 |
| 4.15 | 1.02 | 2.46 | 0.68 | 1.57 | 0.18 | 0.84 |
| 4.25 | 0.76 | 2.95 | 0.68 | 1.91 | 0.30 | 0.83 |
| 4.35 | 0.57 | 3.46 | 0.69 | 2.30 | 0.48 | 0.89 |
| 4.45 | 0.68 | 3.34 | 0.72 | 2.56 | 0.69 | 1.02 |
| 4.55 | 1.22 | 2.61 | 0.80 | 2.36 | 0.92 | 1.11 |
| 4.65 | 2.16 | 1.52 | 0.83 | 2.16 | 1.07 | 1.15 |
| 4.75 | 2.23 | 0.73 | 0.83 | 1.66 | 1.15 | 1.17 |
| 4.85 | 1.47 | 0.27 | 0.75 | 0.97 | 1.13 | 1.13 |
| 4.95 | 0.65 | 0.16 | 0.69 | 0.46 | 1.05 | 1.07 |
| 5.05 | 0.25 | 0.23 | 0.61 | 0.30 | 0.89 | 0.84 |
| 5.15 | 0.15 | 0.33 | 0.50 | 0.22 | 0.80 | 0.70 |
| 5.25 | 0.19 | 0.43 | 0.41 | 0.17 | 0.66 | 0.63 |
| 5.35 | 0.25 | 0.62 | 0.39 | 0.22 | 0.56 | 0.60 |
| 5.45 | 0.43 | 0.90 | 0.41 | 0.43 | 0.45 | 0.73 |
| 5.55 | 0.76 | 1.19 | 0.48 | 0.79 | 0.42 | 0.98 |
| 5.65 | 1.25 | 1.40 | 0.58 | 1.14 | 0.46 | 1.35 |
| 5.75 | 1.74 | 1.56 | 0.64 | 1.43 | 0.58 | 1.66 |
| 5.85 | 2.03 | 1.64 | 0.75 | 1.67 | 0.73 | 2.07 |
| 5.95 | 2.19 | 1.50 | 0.91 | 1.85 | 0.89 | 2.27 |

At 700 K:

| r (Å) | Si–Si | Si–Ni | Si–In | Ni–Ni | Ni–In | In–In |
| --- | --- | --- | --- | --- | --- | --- |
| 2.05 | 0 | 0.16 | 0 | 0 | 0 | 0 |
| 2.15 | 0 | 1.96 | 0 | 0.05 | 0 | 0 |
| 2.25 | 0.03 | 7.16 | 0 | 0.75 | 0 | 0 |
| 2.35 | 0.30 | 10.12 | 0 | 3.19 | 0.02 | 0 |
| 2.45 | 1.28 | 7.48 | 0.02 | 4.93 | 0.14 | 0 |
| 2.55 | 2.42 | 3.74 | 0.10 | 4.67 | 0.54 | 0.01 |
| 2.65 | 2.90 | 1.53 | 0.36 | 2.62 | 1.09 | 0.12 |
| 2.75 | 2.37 | 0.61 | 0.67 | 1.10 | 1.43 | 0.72 |
| 2.85 | 1.71 | 0.27 | 0.88 | 0.38 | 1.32 | 2.06 |
| 2.95 | 1.15 | 0.15 | 1.00 | 0.12 | 0.99 | 3.38 |
| 3.05 | 1.15 | 0.08 | 0.98 | 0.04 | 0.70 | 4.41 |
| 3.15 | 1.49 | 0.04 | 0.84 | 0.08 | 0.50 | 4.71 |
| 3.25 | 2.15 | 0.03 | 0.69 | 0.16 | 0.31 | 4.41 |
| 3.35 | 2.58 | 0.03 | 0.57 | 0.32 | 0.21 | 3.68 |
| 3.45 | 2.44 | 0.06 | 0.45 | 0.60 | 0.18 | 3.23 |
| 3.55 | 1.87 | 0.17 | 0.38 | 1.03 | 0.12 | 2.84 |
| 3.65 | 1.51 | 0.31 | 0.31 | 1.63 | 0.10 | 2.36 |
| 3.75 | 1.60 | 0.55 | 0.34 | 2.14 | 0.08 | 2.05 |
| 3.85 | 1.54 | 0.80 | 0.38 | 2.36 | 0.08 | 1.75 |
| 3.95 | 1.38 | 1.21 | 0.51 | 2.03 | 0.09 | 1.50 |
| 4.05 | 1.26 | 1.75 | 0.60 | 1.64 | 0.13 | 1.25 |
| 4.15 | 1.05 | 2.35 | 0.64 | 1.65 | 0.20 | 1.11 |
| 4.25 | 0.76 | 3.00 | 0.68 | 1.90 | 0.31 | 1.05 |
| 4.35 | 0.62 | 3.32 | 0.70 | 2.25 | 0.49 | 0.97 |
| 4.45 | 0.73 | 3.23 | 0.71 | 2.44 | 0.69 | 0.96 |
| 4.55 | 1.26 | 2.61 | 0.77 | 2.34 | 0.89 | 1.02 |
| 4.65 | 1.99 | 1.65 | 0.80 | 2.09 | 1.01 | 1.04 |
| 4.75 | 2.06 | 0.84 | 0.78 | 1.70 | 1.09 | 1.08 |
| 4.85 | 1.50 | 0.40 | 0.72 | 1.07 | 1.07 | 1.04 |
| 4.95 | 0.77 | 0.23 | 0.70 | 0.55 | 0.98 | 0.90 |
| 5.05 | 0.37 | 0.23 | 0.61 | 0.33 | 0.91 | 0.88 |
| 5.15 | 0.18 | 0.32 | 0.52 | 0.26 | 0.82 | 0.83 |
| 5.25 | 0.20 | 0.46 | 0.43 | 0.20 | 0.70 | 0.73 |
| 5.35 | 0.28 | 0.62 | 0.42 | 0.27 | 0.57 | 0.75 |
| 5.45 | 0.45 | 0.85 | 0.44 | 0.46 | 0.50 | 0.83 |
| 5.55 | 0.80 | 1.14 | 0.52 | 0.76 | 0.48 | 1.10 |
| 5.65 | 1.21 | 1.37 | 0.58 | 1.07 | 0.51 | 1.37 |
| 5.75 | 1.64 | 1.52 | 0.66 | 1.35 | 0.62 | 1.58 |
| 5.85 | 1.98 | 1.63 | 0.71 | 1.62 | 0.72 | 1.94 |
| 5.95 | 2.14 | 1.54 | 0.86 | 1.85 | 0.85 | 2.10 |

At 850 K:

| r (Å) | Si–Si | Si–Ni | Si–In | Ni–Ni | Ni–In | In–In |
| --- | --- | --- | --- | --- | --- | --- |
| 2.05 | 0 | 0.26 | 0 | 0 | 0 | 0 |
| 2.15 | 0 | 2.48 | 0 | 0.06 | 0 | 0 |
| 2.25 | 0.05 | 7.17 | 0 | 0.92 | 0 | 0 |
| 2.35 | 0.39 | 9.21 | 0 | 3.14 | 0.03 | 0 |
| 2.45 | 1.36 | 7.24 | 0.02 | 4.86 | 0.18 | 0 |
| 2.55 | 2.35 | 3.95 | 0.10 | 4.32 | 0.66 | 0.02 |
| 2.65 | 2.67 | 1.83 | 0.34 | 2.73 | 1.03 | 0.22 |
| 2.75 | 2.26 | 0.77 | 0.60 | 1.22 | 1.28 | 0.86 |
| 2.85 | 1.75 | 0.36 | 0.84 | 0.50 | 1.15 | 2.01 |
| 2.95 | 1.26 | 0.17 | 0.95 | 0.21 | 0.93 | 3.32 |
| 3.05 | 1.25 | 0.08 | 0.90 | 0.14 | 0.66 | 4.30 |
| 3.15 | 1.71 | 0.05 | 0.90 | 0.15 | 0.45 | 4.38 |
| 3.25 | 2.16 | 0.05 | 0.75 | 0.20 | 0.36 | 3.96 |
| 3.35 | 2.39 | 0.06 | 0.65 | 0.37 | 0.24 | 3.60 |
| 3.45 | 2.29 | 0.09 | 0.51 | 0.65 | 0.19 | 3.27 |
| 3.55 | 2.00 | 0.18 | 0.44 | 1.06 | 0.16 | 2.77 |
| 3.65 | 1.59 | 0.31 | 0.42 | 1.52 | 0.14 | 2.48 |
| 3.75 | 1.58 | 0.54 | 0.41 | 2.04 | 0.12 | 2.12 |
| 3.85 | 1.48 | 0.80 | 0.41 | 2.19 | 0.12 | 1.86 |
| 3.95 | 1.35 | 1.26 | 0.47 | 2.06 | 0.14 | 1.53 |
| 4.05 | 1.29 | 1.80 | 0.51 | 1.85 | 0.17 | 1.42 |
| 4.15 | 0.99 | 2.41 | 0.54 | 1.81 | 0.23 | 1.23 |
| 4.25 | 0.85 | 2.89 | 0.58 | 1.93 | 0.35 | 1.02 |
| 4.35 | 0.72 | 3.16 | 0.64 | 2.24 | 0.48 | 1.02 |
| 4.45 | 0.86 | 3.04 | 0.68 | 2.30 | 0.62 | 0.97 |
| 4.55 | 1.28 | 2.51 | 0.72 | 2.20 | 0.80 | 1.01 |
| 4.65 | 1.78 | 1.76 | 0.76 | 1.99 | 0.88 | 0.99 |
| 4.75 | 1.90 | 1.03 | 0.79 | 1.70 | 0.98 | 0.93 |
| 4.85 | 1.53 | 0.53 | 0.75 | 1.19 | 0.99 | 0.97 |
| 4.95 | 0.91 | 0.33 | 0.69 | 0.68 | 0.94 | 1.00 |
| 5.05 | 0.47 | 0.29 | 0.63 | 0.42 | 0.88 | 0.91 |
| 5.15 | 0.24 | 0.36 | 0.54 | 0.29 | 0.80 | 0.87 |
| 5.25 | 0.22 | 0.48 | 0.49 | 0.25 | 0.75 | 0.86 |
| 5.35 | 0.31 | 0.65 | 0.47 | 0.33 | 0.66 | 0.85 |
| 5.45 | 0.47 | 0.88 | 0.47 | 0.48 | 0.60 | 0.97 |
| 5.55 | 0.81 | 1.10 | 0.51 | 0.76 | 0.60 | 1.15 |
| 5.65 | 1.17 | 1.33 | 0.58 | 1.08 | 0.60 | 1.35 |
| 5.75 | 1.56 | 1.46 | 0.64 | 1.35 | 0.65 | 1.56 |
| 5.85 | 1.88 | 1.51 | 0.74 | 1.59 | 0.74 | 1.76 |
| 5.95 | 2.15 | 1.52 | 0.84 | 1.75 | 0.82 | 1.86 |

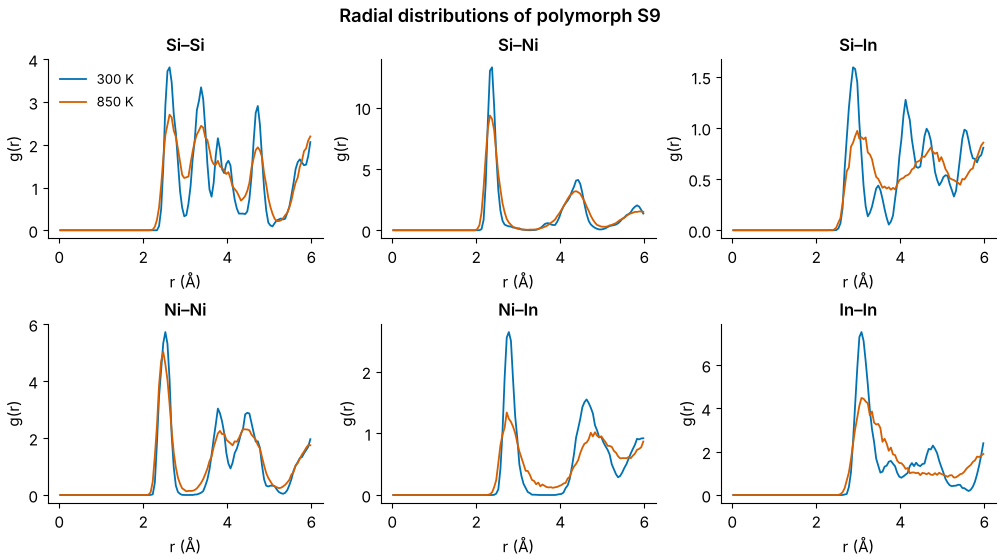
The radial distribution of each pair of elements in polymorph S9, at 300 and 850 K.

The number of neighbours is the integral of 4πr²ρ g(r) out to the minimum after the first peak, on the finer steps. A peak under 0.8 doesn't count, and a pair is left out unless g(r), smoothed, then falls to under 1 and under 0.6 of the peak within the range gathered.

| T (K) | Pair | Peak (Å) | Height | Minimum (Å) | Of the second round the first | Of the first round the second |
| --- | --- | --- | --- | --- | --- | --- |
| 300 | Si–Si | 2.62 | 3.8 | 3.00 | 2.66 | 2.66 |
| 450 | Si–Si | 2.62 | 3.5 | 3.05 | 2.74 | 2.74 |
| 300 | Si–Ni | 2.38 | 13.3 | 3.30 | 5.67 | 5.67 |
| 450 | Si–Ni | 2.33 | 11.8 | 3.30 | 5.67 | 5.67 |
| 575 | Si–Ni | 2.38 | 10.9 | 3.30 | 5.67 | 5.67 |
| 700 | Si–Ni | 2.38 | 10.2 | 3.30 | 5.67 | 5.67 |
| 850 | Si–Ni | 2.33 | 9.4 | 3.25 | 5.66 | 5.66 |
| 300 | Si–In | 2.88 | 1.6 | 3.75 | 1.33 | 2.00 |
| 450 | Si–In | 2.93 | 1.3 | 3.70 | 1.30 | 1.96 |
| 575 | Si–In | 2.98 | 1.1 | 3.70 | 1.37 | 2.06 |
| 700 | Si–In | 3.03 | 1.0 | 3.70 | 1.38 | 2.07 |
| 850 | Si–In | 2.98 | 1.0 | 3.80 | 1.52 | 2.29 |
| 300 | Ni–Ni | 2.53 | 5.7 | 3.10 | 3.33 | 3.33 |
| 450 | Ni–Ni | 2.48 | 5.7 | 3.10 | 3.33 | 3.33 |
| 575 | Ni–Ni | 2.53 | 5.5 | 3.10 | 3.34 | 3.34 |
| 700 | Ni–Ni | 2.48 | 5.3 | 3.10 | 3.34 | 3.34 |
| 850 | Ni–Ni | 2.48 | 5.0 | 3.10 | 3.37 | 3.37 |
| 300 | Ni–In | 2.78 | 2.6 | 3.65 | 1.33 | 2.00 |
| 450 | Ni–In | 2.78 | 1.9 | 3.85 | 1.33 | 2.00 |
| 575 | Ni–In | 2.78 | 1.6 | 3.80 | 1.31 | 1.96 |
| 700 | Ni–In | 2.73 | 1.4 | 3.85 | 1.30 | 1.96 |
| 850 | Ni–In | 2.73 | 1.3 | 3.85 | 1.28 | 1.92 |
| 300 | In–In | 3.08 | 7.5 | 4.05 | 7.94 | 7.94 |
| 450 | In–In | 3.08 | 5.3 | 5.40 | 14.70 | 14.70 |
| 575 | In–In | 3.12 | 5.3 | 5.35 | 13.80 | 13.80 |
| 700 | In–In | 3.12 | 4.7 | 5.30 | 13.57 | 13.57 |
| 850 | In–In | 3.08 | 4.5 | 5.30 | 13.45 | 13.45 |

### Vibrational spectra

Each element's spectrum is the power of the Fourier transform of its velocities, in overlapping windows of 4 ps, with the frequencies corrected for the time step. For comparison the 1152 harmonic modes of the same box were found at 0 K by finite displacements, up to 13.4 THz, and none is imaginary beyond 0.3i THz. The difference between the two is from expansion and anharmonic motion.

The spectrum of Si in 1/THz, smoothed by a Gaussian of σ = 0.15 THz, up to 15.4 THz and without the empty rows:

| THz | Harmonic | 300 K | 450 K | 575 K | 700 K | 850 K |
| --- | --- | --- | --- | --- | --- | --- |
| 0.12 | 0.003 | 0.001 | 0.001 | 0.001 | 0.002 | 0.002 |
| 0.38 | 0.002 | 0.002 | 0.001 | 0.002 | 0.002 | 0.002 |
| 0.62 | 0.002 | 0.002 | 0.002 | 0.002 | 0.002 | 0.003 |
| 0.88 | 0.001 | 0.003 | 0.003 | 0.004 | 0.004 | 0.005 |
| 1.12 | 0.003 | 0.006 | 0.006 | 0.007 | 0.007 | 0.007 |
| 1.38 | 0.007 | 0.009 | 0.009 | 0.008 | 0.009 | 0.010 |
| 1.62 | 0.011 | 0.012 | 0.011 | 0.011 | 0.012 | 0.014 |
| 1.88 | 0.013 | 0.014 | 0.013 | 0.015 | 0.016 | 0.018 |
| 2.12 | 0.014 | 0.018 | 0.016 | 0.020 | 0.020 | 0.024 |
| 2.38 | 0.021 | 0.023 | 0.021 | 0.024 | 0.025 | 0.029 |
| 2.62 | 0.023 | 0.028 | 0.028 | 0.030 | 0.032 | 0.034 |
| 2.88 | 0.030 | 0.035 | 0.035 | 0.038 | 0.039 | 0.040 |
| 3.12 | 0.039 | 0.041 | 0.041 | 0.044 | 0.044 | 0.045 |
| 3.38 | 0.042 | 0.043 | 0.044 | 0.044 | 0.044 | 0.044 |
| 3.62 | 0.044 | 0.043 | 0.043 | 0.040 | 0.042 | 0.041 |
| 3.88 | 0.038 | 0.038 | 0.037 | 0.036 | 0.039 | 0.043 |
| 4.12 | 0.031 | 0.035 | 0.035 | 0.038 | 0.042 | 0.047 |
| 4.38 | 0.029 | 0.040 | 0.040 | 0.044 | 0.050 | 0.055 |
| 4.62 | 0.037 | 0.047 | 0.047 | 0.051 | 0.058 | 0.063 |
| 4.88 | 0.050 | 0.048 | 0.053 | 0.056 | 0.063 | 0.071 |
| 5.12 | 0.044 | 0.046 | 0.053 | 0.060 | 0.070 | 0.081 |
| 5.38 | 0.026 | 0.054 | 0.059 | 0.072 | 0.083 | 0.090 |
| 5.62 | 0.040 | 0.077 | 0.079 | 0.091 | 0.095 | 0.098 |
| 5.88 | 0.082 | 0.098 | 0.093 | 0.103 | 0.101 | 0.104 |
| 6.12 | 0.095 | 0.108 | 0.099 | 0.108 | 0.106 | 0.105 |
| 6.38 | 0.126 | 0.109 | 0.107 | 0.111 | 0.109 | 0.107 |
| 6.62 | 0.103 | 0.107 | 0.109 | 0.114 | 0.109 | 0.110 |
| 6.88 | 0.108 | 0.107 | 0.108 | 0.112 | 0.111 | 0.114 |
| 7.12 | 0.118 | 0.104 | 0.111 | 0.112 | 0.114 | 0.117 |
| 7.38 | 0.090 | 0.102 | 0.116 | 0.117 | 0.119 | 0.121 |
| 7.62 | 0.112 | 0.109 | 0.124 | 0.126 | 0.126 | 0.124 |
| 7.88 | 0.085 | 0.122 | 0.132 | 0.131 | 0.131 | 0.124 |
| 8.12 | 0.122 | 0.130 | 0.135 | 0.129 | 0.130 | 0.123 |
| 8.38 | 0.153 | 0.131 | 0.131 | 0.126 | 0.127 | 0.124 |
| 8.62 | 0.143 | 0.129 | 0.126 | 0.129 | 0.131 | 0.132 |
| 8.88 | 0.154 | 0.124 | 0.132 | 0.137 | 0.136 | 0.137 |
| 9.12 | 0.108 | 0.129 | 0.140 | 0.139 | 0.136 | 0.132 |
| 9.38 | 0.121 | 0.138 | 0.141 | 0.137 | 0.130 | 0.123 |
| 9.62 | 0.158 | 0.141 | 0.140 | 0.129 | 0.117 | 0.116 |
| 9.88 | 0.140 | 0.135 | 0.125 | 0.115 | 0.110 | 0.114 |
| 10.12 | 0.165 | 0.117 | 0.108 | 0.114 | 0.114 | 0.116 |
| 10.38 | 0.109 | 0.110 | 0.117 | 0.124 | 0.125 | 0.117 |
| 10.62 | 0.057 | 0.155 | 0.153 | 0.136 | 0.131 | 0.113 |
| 10.88 | 0.160 | 0.205 | 0.173 | 0.134 | 0.120 | 0.103 |
| 11.12 | 0.361 | 0.176 | 0.144 | 0.111 | 0.099 | 0.088 |
| 11.38 | 0.186 | 0.106 | 0.097 | 0.084 | 0.077 | 0.072 |
| 11.62 | 0.046 | 0.066 | 0.066 | 0.066 | 0.064 | 0.061 |
| 11.88 | 0.043 | 0.057 | 0.054 | 0.057 | 0.056 | 0.055 |
| 12.12 | 0.056 | 0.059 | 0.052 | 0.053 | 0.051 | 0.052 |
| 12.38 | 0.109 | 0.059 | 0.053 | 0.053 | 0.049 | 0.049 |
| 12.62 | 0.079 | 0.052 | 0.050 | 0.048 | 0.046 | 0.045 |
| 12.88 | 0.036 | 0.042 | 0.041 | 0.040 | 0.039 | 0.037 |
| 13.12 | 0.013 | 0.028 | 0.030 | 0.030 | 0.030 | 0.029 |
| 13.38 | 0.006 | 0.016 | 0.020 | 0.023 | 0.022 | 0.022 |
| 13.62 | 0.002 | 0.010 | 0.014 | 0.016 | 0.017 | 0.017 |
| 13.88 | 0.000 | 0.007 | 0.010 | 0.012 | 0.013 | 0.014 |
| 14.12 | 0.000 | 0.005 | 0.008 | 0.009 | 0.011 | 0.012 |
| 14.38 | 0.000 | 0.004 | 0.006 | 0.008 | 0.009 | 0.010 |
| 14.62 | 0.000 | 0.004 | 0.005 | 0.006 | 0.008 | 0.009 |
| 14.88 | 0.000 | 0.003 | 0.005 | 0.006 | 0.007 | 0.008 |
| 15.12 | 0.000 | 0.003 | 0.004 | 0.005 | 0.006 | 0.007 |
| 15.38 | 0.000 | 0.002 | 0.004 | 0.005 | 0.005 | 0.006 |

The spectrum of Ni in 1/THz, smoothed by a Gaussian of σ = 0.15 THz, up to 15.4 THz and without the empty rows:

| THz | Harmonic | 300 K | 450 K | 575 K | 700 K | 850 K |
| --- | --- | --- | --- | --- | --- | --- |
| 0.12 | 0.005 | 0.003 | 0.002 | 0.003 | 0.005 | 0.004 |
| 0.38 | 0.004 | 0.004 | 0.003 | 0.004 | 0.005 | 0.005 |
| 0.62 | 0.004 | 0.004 | 0.004 | 0.006 | 0.006 | 0.008 |
| 0.88 | 0.003 | 0.007 | 0.008 | 0.012 | 0.012 | 0.014 |
| 1.12 | 0.009 | 0.016 | 0.017 | 0.018 | 0.020 | 0.022 |
| 1.38 | 0.021 | 0.026 | 0.026 | 0.026 | 0.028 | 0.034 |
| 1.62 | 0.040 | 0.041 | 0.037 | 0.039 | 0.043 | 0.049 |
| 1.88 | 0.062 | 0.058 | 0.054 | 0.061 | 0.062 | 0.068 |
| 2.12 | 0.069 | 0.077 | 0.075 | 0.078 | 0.080 | 0.090 |
| 2.38 | 0.070 | 0.096 | 0.091 | 0.093 | 0.098 | 0.109 |
| 2.62 | 0.083 | 0.113 | 0.111 | 0.114 | 0.121 | 0.130 |
| 2.88 | 0.114 | 0.133 | 0.137 | 0.144 | 0.148 | 0.154 |
| 3.12 | 0.145 | 0.155 | 0.160 | 0.174 | 0.170 | 0.174 |
| 3.38 | 0.180 | 0.179 | 0.185 | 0.190 | 0.183 | 0.179 |
| 3.62 | 0.204 | 0.192 | 0.192 | 0.180 | 0.173 | 0.167 |
| 3.88 | 0.183 | 0.173 | 0.168 | 0.160 | 0.153 | 0.157 |
| 4.12 | 0.164 | 0.161 | 0.151 | 0.154 | 0.151 | 0.155 |
| 4.38 | 0.161 | 0.173 | 0.156 | 0.159 | 0.160 | 0.154 |
| 4.62 | 0.167 | 0.173 | 0.159 | 0.156 | 0.158 | 0.148 |
| 4.88 | 0.169 | 0.155 | 0.154 | 0.141 | 0.141 | 0.139 |
| 5.12 | 0.152 | 0.133 | 0.132 | 0.121 | 0.129 | 0.133 |
| 5.38 | 0.106 | 0.129 | 0.119 | 0.119 | 0.132 | 0.130 |
| 5.62 | 0.120 | 0.142 | 0.132 | 0.131 | 0.134 | 0.127 |
| 5.88 | 0.165 | 0.136 | 0.131 | 0.131 | 0.126 | 0.124 |
| 6.12 | 0.129 | 0.122 | 0.117 | 0.122 | 0.122 | 0.121 |
| 6.38 | 0.118 | 0.115 | 0.114 | 0.119 | 0.121 | 0.118 |
| 6.62 | 0.110 | 0.111 | 0.114 | 0.118 | 0.114 | 0.115 |
| 6.88 | 0.103 | 0.112 | 0.114 | 0.114 | 0.110 | 0.107 |
| 7.12 | 0.127 | 0.109 | 0.115 | 0.104 | 0.105 | 0.097 |
| 7.38 | 0.098 | 0.103 | 0.106 | 0.092 | 0.092 | 0.085 |
| 7.62 | 0.124 | 0.086 | 0.085 | 0.081 | 0.077 | 0.072 |
| 7.88 | 0.069 | 0.064 | 0.070 | 0.072 | 0.067 | 0.063 |
| 8.12 | 0.045 | 0.055 | 0.064 | 0.062 | 0.058 | 0.056 |
| 8.38 | 0.061 | 0.051 | 0.056 | 0.052 | 0.052 | 0.051 |
| 8.62 | 0.052 | 0.046 | 0.048 | 0.047 | 0.050 | 0.051 |
| 8.88 | 0.051 | 0.041 | 0.046 | 0.047 | 0.050 | 0.052 |
| 9.12 | 0.035 | 0.041 | 0.046 | 0.046 | 0.049 | 0.051 |
| 9.38 | 0.038 | 0.040 | 0.048 | 0.046 | 0.046 | 0.048 |
| 9.62 | 0.038 | 0.042 | 0.049 | 0.047 | 0.043 | 0.045 |
| 9.88 | 0.049 | 0.040 | 0.042 | 0.044 | 0.041 | 0.043 |
| 10.12 | 0.041 | 0.038 | 0.036 | 0.043 | 0.042 | 0.041 |
| 10.38 | 0.034 | 0.038 | 0.038 | 0.043 | 0.043 | 0.039 |
| 10.62 | 0.037 | 0.039 | 0.043 | 0.041 | 0.039 | 0.035 |
| 10.88 | 0.033 | 0.040 | 0.042 | 0.037 | 0.034 | 0.031 |
| 11.12 | 0.059 | 0.034 | 0.034 | 0.031 | 0.031 | 0.027 |
| 11.38 | 0.031 | 0.025 | 0.026 | 0.026 | 0.027 | 0.023 |
| 11.62 | 0.010 | 0.018 | 0.020 | 0.021 | 0.021 | 0.019 |
| 11.88 | 0.016 | 0.015 | 0.016 | 0.016 | 0.016 | 0.016 |
| 12.12 | 0.013 | 0.014 | 0.014 | 0.015 | 0.013 | 0.015 |
| 12.38 | 0.022 | 0.015 | 0.014 | 0.015 | 0.013 | 0.014 |
| 12.62 | 0.016 | 0.015 | 0.014 | 0.014 | 0.013 | 0.013 |
| 12.88 | 0.019 | 0.013 | 0.013 | 0.012 | 0.011 | 0.011 |
| 13.12 | 0.009 | 0.010 | 0.010 | 0.010 | 0.009 | 0.009 |
| 13.38 | 0.006 | 0.006 | 0.007 | 0.008 | 0.007 | 0.007 |
| 13.62 | 0.002 | 0.003 | 0.004 | 0.006 | 0.005 | 0.005 |
| 13.88 | 0.000 | 0.002 | 0.003 | 0.004 | 0.004 | 0.004 |
| 14.12 | 0.000 | 0.001 | 0.002 | 0.003 | 0.003 | 0.004 |
| 14.38 | 0.000 | 0.001 | 0.002 | 0.002 | 0.003 | 0.003 |
| 14.62 | 0.000 | 0.001 | 0.002 | 0.002 | 0.002 | 0.003 |
| 14.88 | 0.000 | 0.001 | 0.001 | 0.002 | 0.002 | 0.002 |
| 15.12 | 0.000 | 0.001 | 0.001 | 0.002 | 0.002 | 0.002 |
| 15.38 | 0.000 | 0.001 | 0.001 | 0.001 | 0.002 | 0.002 |

The spectrum of In in 1/THz, smoothed by a Gaussian of σ = 0.15 THz, up to 15.4 THz and without the empty rows:

| THz | Harmonic | 300 K | 450 K | 575 K | 700 K | 850 K |
| --- | --- | --- | --- | --- | --- | --- |
| 0.12 | 0.010 | 0.004 | 0.012 | 0.020 | 0.022 | 0.028 |
| 0.38 | 0.005 | 0.012 | 0.042 | 0.071 | 0.067 | 0.094 |
| 0.62 | 0.025 | 0.061 | 0.117 | 0.164 | 0.158 | 0.198 |
| 0.88 | 0.128 | 0.151 | 0.202 | 0.251 | 0.259 | 0.285 |
| 1.12 | 0.203 | 0.202 | 0.267 | 0.294 | 0.318 | 0.330 |
| 1.38 | 0.205 | 0.232 | 0.326 | 0.316 | 0.332 | 0.334 |
| 1.62 | 0.250 | 0.303 | 0.342 | 0.319 | 0.325 | 0.316 |
| 1.88 | 0.357 | 0.308 | 0.297 | 0.312 | 0.309 | 0.303 |
| 2.12 | 0.248 | 0.268 | 0.257 | 0.308 | 0.294 | 0.295 |
| 2.38 | 0.260 | 0.281 | 0.254 | 0.301 | 0.278 | 0.281 |
| 2.62 | 0.293 | 0.282 | 0.264 | 0.288 | 0.269 | 0.261 |
| 2.88 | 0.297 | 0.280 | 0.276 | 0.264 | 0.257 | 0.236 |
| 3.12 | 0.294 | 0.273 | 0.270 | 0.230 | 0.231 | 0.206 |
| 3.38 | 0.245 | 0.243 | 0.237 | 0.198 | 0.199 | 0.177 |
| 3.62 | 0.228 | 0.240 | 0.187 | 0.166 | 0.162 | 0.147 |
| 3.88 | 0.225 | 0.241 | 0.145 | 0.130 | 0.122 | 0.116 |
| 4.12 | 0.268 | 0.200 | 0.127 | 0.092 | 0.090 | 0.084 |
| 4.38 | 0.204 | 0.132 | 0.106 | 0.060 | 0.066 | 0.060 |
| 4.62 | 0.101 | 0.072 | 0.069 | 0.040 | 0.047 | 0.046 |
| 4.88 | 0.027 | 0.039 | 0.039 | 0.029 | 0.034 | 0.035 |
| 5.12 | 0.014 | 0.026 | 0.026 | 0.023 | 0.026 | 0.027 |
| 5.38 | 0.011 | 0.021 | 0.020 | 0.019 | 0.021 | 0.022 |
| 5.62 | 0.011 | 0.019 | 0.017 | 0.016 | 0.018 | 0.018 |
| 5.88 | 0.012 | 0.017 | 0.014 | 0.013 | 0.015 | 0.015 |
| 6.12 | 0.010 | 0.015 | 0.013 | 0.011 | 0.012 | 0.012 |
| 6.38 | 0.011 | 0.013 | 0.012 | 0.010 | 0.010 | 0.010 |
| 6.62 | 0.009 | 0.011 | 0.010 | 0.008 | 0.008 | 0.009 |
| 6.88 | 0.009 | 0.009 | 0.008 | 0.006 | 0.007 | 0.007 |
| 7.12 | 0.008 | 0.008 | 0.007 | 0.005 | 0.006 | 0.006 |
| 7.38 | 0.006 | 0.006 | 0.005 | 0.004 | 0.004 | 0.005 |
| 7.62 | 0.005 | 0.004 | 0.004 | 0.003 | 0.004 | 0.004 |
| 7.88 | 0.002 | 0.003 | 0.003 | 0.003 | 0.003 | 0.003 |
| 8.12 | 0.001 | 0.002 | 0.002 | 0.002 | 0.002 | 0.003 |
| 8.38 | 0.001 | 0.002 | 0.002 | 0.002 | 0.002 | 0.002 |
| 8.62 | 0.001 | 0.001 | 0.001 | 0.001 | 0.002 | 0.002 |
| 8.88 | 0.001 | 0.001 | 0.001 | 0.001 | 0.001 | 0.002 |
| 9.12 | 0.000 | 0.001 | 0.001 | 0.001 | 0.001 | 0.001 |
| 9.38 | 0.001 | 0.001 | 0.001 | 0.001 | 0.001 | 0.001 |
| 9.62 | 0.001 | 0.001 | 0.001 | 0.001 | 0.001 | 0.001 |
| 9.88 | 0.001 | 0.001 | 0.001 | 0.001 | 0.001 | 0.001 |
| 10.12 | 0.001 | 0.001 | 0.001 | 0.001 | 0.001 | 0.001 |
| 10.38 | 0.000 | 0.001 | 0.001 | 0.001 | 0.001 | 0.001 |
| 10.62 | 0.000 | 0.001 | 0.001 | 0.001 | 0.001 | 0.001 |
| 10.88 | 0.001 | 0.001 | 0.001 | 0.000 | 0.000 | 0.000 |
| 11.12 | 0.002 | 0.001 | 0.000 | 0.000 | 0.000 | 0.000 |
| 11.38 | 0.001 | 0.000 | 0.000 | 0.000 | 0.000 | 0.000 |

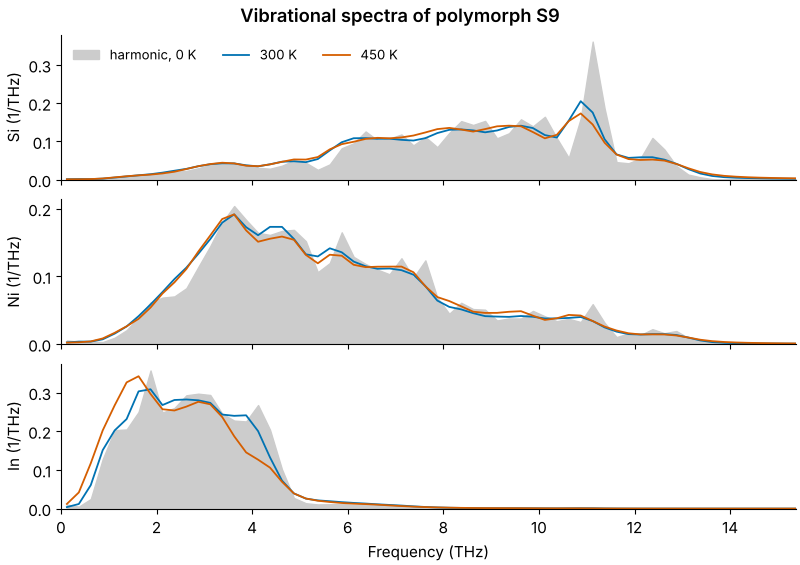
Each element's vibrational spectrum in polymorph S9, from its velocities at 300 and 450 K, over the harmonic spectrum of the same box at 0 K (grey). Each curve has an area of 1.

Each element's mean frequency is the first moment of its spectrum before smoothing, from 0.2 THz to a quarter above the highest harmonic mode. Broad tails count in it, so it can rise while the peaks fall. The table has it in THz, with the error from the scatter between parts of the run, and its change from the harmonic one.

| Element | Harmonic | 300 K | 450 K | 575 K | 700 K | 850 K |
| --- | --- | --- | --- | --- | --- | --- |
| Si | 8.61 | 8.43 ± 0.03 (−2.1%) | 8.39 ± 0.03 (−2.5%) | 8.27 ± 0.02 (−3.9%) | 8.19 ± 0.01 (−4.9%) | 8.09 ± 0.02 (−6.0%) |
| Ni | 5.73 | 5.61 ± 0.02 (−2.1%) | 5.70 ± 0.03 (−0.5%) | 5.67 ± 0.02 (−1.0%) | 5.63 ± 0.03 (−1.6%) | 5.57 ± 0.01 (−2.8%) |
| In | 2.83 | 2.77 ± 0.01 (−2.0%) | 2.54 ± 0.01 (−10.1%) | 2.36 ± 0.03 (−16.3%) | 2.37 ± 0.01 (−16.0%) | 2.31 ± 0.02 (−18.4%) |
